# Simulated properties of In3Ag3N4O16, polymorph S10 (part 2 of 2)

The nominal charges in In3Ag3N4O16 are In +3, Ag +1, N +5 and O -2. A structure search gave the polymorphs and their orderings their names. “The learned potential” is the interatomic potential of that search. PET-MAD and PET-OMat are open learned potentials, and are named wherever they're used. These logs supplement a report on the compound, whose other calculations supply the inputs that aren't derived here.

S10, an ordered state, as relaxed in r²SCAN+rVV10 with no U, in fractional coordinates:
P1; a 3.384, b 9.406, c 10.392, α 93.2, β 99.3, γ 99.5
In 0.549 0.738 0.571
In 0.946 0.453 0.643
In 0.247 0.096 0.619
Ag 0.811 0.541 0.277
Ag 0.543 0.643 0.929
Ag 0.023 0.079 0.111
N 0.550 0.829 0.241
N 0.993 0.389 0.011
N 0.171 0.918 0.854
N 0.317 0.273 0.380
O 0.109 0.364 0.907
O 0.822 0.237 0.645
O 0.458 0.291 0.278
O 0.668 0.956 0.587
O 0.535 0.960 0.241
O 0.170 0.148 0.404
O 0.057 0.520 0.063
O 0.811 0.293 0.069
O 0.295 0.048 0.837
O 0.036 0.888 0.957
O 0.532 0.565 0.714
O 0.698 0.766 0.155
O 0.320 0.382 0.458
O 0.967 0.625 0.509
O 0.182 0.817 0.772
O 0.415 0.756 0.328
In has 4 or 6 O at 2.01–2.32 Å; Ag has 5 or 6 O at 2.29–2.68 Å (uncounted ones from 2.77); N has 3 O at 1.23–1.29 Å.
By those neighbours, the In polyhedra share corners and edges with one another and form sheets; the Ag polyhedra share corners and edges with one another and form sheets; no two N share an anion. All the bonds between cations and anions together form a three-dimensional network.

A calculation below may use another cell or other axes, or relax the structure again.

## Adsorption of small molecules on In₃Ag₃N₄O₁₆, polymorph S10

### Set-up

The slabs are cut from polymorph S10, as DFT relaxed it. Its indices are those of the surface energies.

The adsorption energy is E = E_both − E_slab − E_molecule, which is negative where the molecule binds. It bears on how the crystal takes to air, and on its use as a sensor or a catalyst.

The face is (001), on its best cut. It is the upper side of the (001) slab, whose other side differs and isn't searched. It is in a slab of 104 atoms whose surface cell is 6.77 by 9.41 Å at 99.5°, with one molecule in it. The sites are searched in PET-MAD, an open machine-learned potential trained on r²SCAN, with the D3 dispersion correction added. In each try the molecule is turned at random, lowered at a random place until it touches, and relaxed together with 19 of the slab's atoms. Those over 4 Å under the top are held. Water is also started split, as OH and H. A molecule counts as split if its own bonds have changed. After each try the molecule is taken away and the face relaxed again. If that lies over 0.05 eV under the clean face, the molecule has also set off a change of the face, and E_slab is the changed face's energy. A try doesn't count if it gains over 6 eV, if it only swaps an H with the slab, or if the molecule or a piece of it ends over 4.5 Å from the slab.

### The search

PET-MAD returned −652.1758 eV for the clean slab, and the following for the molecules alone.

| Molecule | Energy (eV) | Bonds (Å) |
| --- | --- | --- |
| H₂O | −15.3019 | O–H 0.96, O–H 0.96 |
| CO₂ | −24.7570 | C–O 1.16, C–O 1.16 |
| CO | −16.0395 | O–C 1.13 |
| NH₃ | −20.7768 | N–H 1.01, N–H 1.01, N–H 1.01 |

#### H₂O

The contacts are the shortest distance from each of the molecule's elements to the slab, and name the molecule's atom first. The height is its mean above the face's outermost atom.

| Started | Ended | Energy (eV) | E_slab (eV) | Adsorption energy (eV) | Its bonds (Å) | Closest contacts (Å) | Height (Å) | Face's largest move (Å) | Counts |
| --- | --- | --- | --- | --- | --- | --- | --- | --- | --- |
| split | whole | −668.4280 | −652.2317 | −0.894 | O–H 0.97, O–H 0.98 | H–O 1.83, O–Ag 2.36 | −0.51 | 2.60 | yes |
| whole | whole | −668.2957 | −652.1758 | −0.818 | O–H 0.97, O–H 0.97 | H–O 1.90, O–Ag 2.30 | −0.26 | 0.72 | yes |
| whole | whole | −668.2819 | −652.1758 | −0.804 | O–H 0.97, O–H 0.97 | H–O 1.89, O–Ag 2.29 | 0.14 | 1.16 | yes |
| whole | whole | −668.2659 | −652.1758 | −0.788 | O–H 0.97, O–H 0.97 | H–O 1.98, O–Ag 2.29 | −0.60 | 1.11 | yes |
| split | whole | −668.2646 | −652.1758 | −0.787 | O–H 0.97, O–H 0.97 | H–O 2.02, O–Ag 2.30 | −0.52 | 0.82 | yes |
| whole | whole | −668.2645 | −652.1758 | −0.787 | O–H 0.97, O–H 0.97 | H–O 2.02, O–Ag 2.30 | −0.51 | 0.79 | yes |
| whole | whole | −668.2523 | −652.1758 | −0.775 | O–H 0.96, O–H 0.97 | H–O 2.04, O–Ag 2.31 | −0.25 | 0.64 | yes |
| whole | whole | −668.2458 | −652.1758 | −0.768 | O–H 0.96, O–H 0.97 | H–O 1.89, O–Ag 2.33 | 0.06 | 0.92 | yes |
| split | whole | −668.2276 | −652.1758 | −0.750 | O–H 0.96, O–H 0.97 | H–O 1.93, O–Ag 2.32 | −0.14 | 1.03 | yes |
| whole | whole | −668.2267 | −652.1758 | −0.749 | O–H 0.97, O–H 0.97 | H–O 1.93, O–Ag 2.28 | 0.24 | 0.65 | yes |
| whole | whole | −668.2236 | −652.1758 | −0.746 | O–H 0.96, O–H 0.97 | H–O 1.97, O–Ag 2.30 | −0.26 | 1.19 | yes |
| split | whole | −668.1789 | −652.1758 | −0.701 | O–H 0.97, O–H 0.98 | H–O 1.75, O–Ag 2.25 | −0.26 | 1.03 | yes |
| split | whole | −668.1740 | −652.1758 | −0.696 | O–H 0.96, O–H 0.97 | H–O 1.79, O–Ag 2.33 | −0.13 | 0.96 | yes |
| split | whole | −668.1519 | −652.1758 | −0.674 | O–H 0.97, O–H 0.98 | H–O 1.86, O–Ag 2.28 | −0.25 | 1.55 | yes |
| whole | whole | −668.1508 | −652.1758 | −0.673 | O–H 0.96, O–H 0.97 | H–O 1.82, O–Ag 2.31 | 0.21 | 0.93 | yes |
| whole | whole | −668.1500 | −652.1758 | −0.672 | O–H 0.96, O–H 0.98 | H–O 1.78, O–Ag 2.35 | 0.19 | 1.04 | yes |
| whole | whole | −667.7384 | −652.1758 | −0.261 | O–H 0.96, O–H 0.96 | H–O 2.10, O–O 2.99 | 2.18 | 0.44 | yes |
| whole | whole | −667.7311 | −652.1758 | −0.253 | O–H 0.96, O–H 0.96 | H–O 2.09, O–O 2.94 | 1.67 | 0.33 | yes |
| whole | whole | −667.7142 | −652.1758 | −0.236 | O–H 0.96, O–H 0.96 | H–O 2.69, O–O 3.48 | 2.18 | 0.24 | yes |
| whole | whole | −667.7041 | −652.1758 | −0.226 | O–H 0.96, O–H 0.97 | H–O 2.04, O–O 2.98 | 2.50 | 0.40 | yes |
| split | split | −667.5497 | −652.1758 | −0.072 | O–H 1.01 | H–O 0.96, O–N 1.37 | −1.33 | 3.70 | yes, though still falling |
| split | split | −667.2172 | −652.1758 | 0.261 | O–H 0.96 | H–O 1.00, O–Ag 2.09 | −1.27 | 2.21 | yes |
| split | split | −666.8707 | −652.1758 | 0.607 | O–H 0.96 | H–O 0.97, O–Ag 2.16 | −0.62 | 2.31 | yes |
| split | split | −666.4778 | −652.1758 | 1.000 | O–H 0.96 | H–O 1.00, O–Ag 2.03 | −0.27 | 1.32 | yes |
| split | split | −666.0058 | −652.1758 | 1.472 | O–H 0.96 | H–O 1.02, O–Ag 2.03 | −0.85 | 1.56 | yes |
| split | split | −665.9467 | −652.1758 | 1.531 | O–H 0.96 | H–O 0.97, O–Ag 2.00 | −0.46 | 1.75 | yes |
| split | split | −665.3632 | −652.1758 | 2.115 | O–H 0.97 | H–O 0.99, O–O 1.41 | 0.44 | 2.91 | yes, though still falling |
| split | split | −665.2034 | −652.1758 | 2.274 | O–H 0.99 | H–O 0.96, O–O 1.39 | 0.47 | 1.37 | yes |

#### CO₂

| Started | Ended | Energy (eV) | E_slab (eV) | Adsorption energy (eV) | Its bonds (Å) | Closest contacts (Å) | Height (Å) | Face's largest move (Å) | Counts |
| --- | --- | --- | --- | --- | --- | --- | --- | --- | --- |
| whole | whole | −677.3880 | −652.1758 | −0.455 | C–O 1.15, C–O 1.16 | O–Ag 2.56, C–O 2.97 | 0.81 | 0.54 | yes |
| whole | whole | −677.3791 | −652.1758 | −0.446 | C–O 1.16, C–O 1.16 | O–Ag 2.63, C–O 2.80 | 1.03 | 0.92 | yes |
| whole | whole | −677.3769 | −652.1758 | −0.444 | C–O 1.15, C–O 1.17 | O–Ag 2.66, C–O 2.96 | 1.34 | 0.42 | yes |
| whole | whole | −677.3716 | −652.1758 | −0.439 | C–O 1.15, C–O 1.17 | O–Ag 2.57, C–O 3.02 | 1.02 | 0.36 | yes |
| whole | whole | −677.3700 | −652.1758 | −0.437 | C–O 1.16, C–O 1.16 | O–Ag 2.65, C–O 2.96 | 0.47 | 0.54 | yes |
| whole | whole | −677.3349 | −652.1758 | −0.402 | C–O 1.16, C–O 1.16 | O–Ag 2.68, C–O 2.89 | 1.60 | 0.59 | yes |
| whole | whole | −677.3287 | −652.1758 | −0.396 | C–O 1.16, C–O 1.16 | O–Ag 2.62, C–O 2.89 | 1.13 | 0.19 | yes |
| whole | whole | −677.3282 | −652.1758 | −0.395 | C–O 1.16, C–O 1.16 | O–Ag 2.61, C–O 2.91 | 0.90 | 0.42 | yes |
| whole | whole | −677.2971 | −652.1758 | −0.364 | C–O 1.16, C–O 1.16 | O–O 2.88, C–O 2.90 | 1.58 | 0.20 | yes |
| whole | whole | −677.2812 | −652.1758 | −0.348 | C–O 1.16, C–O 1.17 | C–O 2.73, O–O 2.76 | 1.45 | 0.43 | yes |
| whole | whole | −677.1861 | −652.1758 | −0.253 | C–O 1.16, C–O 1.16 | O–O 2.96, C–O 3.04 | 2.78 | 0.53 | yes |
| whole | whole | −677.1832 | −652.1758 | −0.250 | C–O 1.16, C–O 1.16 | C–O 3.01, O–O 3.06 | 2.60 | 0.46 | yes |
| whole | whole | −677.1816 | −652.1758 | −0.249 | C–O 1.16, C–O 1.16 | O–O 3.14, C–O 3.20 | 2.48 | 0.51 | yes |
| whole | whole | −677.1670 | −652.1758 | −0.234 | C–O 1.16, C–O 1.16 | O–O 2.96, C–O 3.22 | 2.73 | 0.31 | yes |

#### CO

| Started | Ended | Energy (eV) | E_slab (eV) | Adsorption energy (eV) | Its bonds (Å) | Closest contacts (Å) | Height (Å) | Face's largest move (Å) | Counts |
| --- | --- | --- | --- | --- | --- | --- | --- | --- | --- |
| whole | whole | −669.0191 | −652.1758 | −0.804 | O–C 1.12 | C–Ag 2.04, O–Ag 3.16 | −0.02 | 0.85 | yes |
| whole | whole | −669.0126 | −652.1758 | −0.797 | O–C 1.12 | C–Ag 2.06, O–O 3.10 | 0.06 | 0.83 | yes |
| whole | whole | −669.0044 | −652.1758 | −0.789 | O–C 1.12 | C–Ag 2.09, O–O 3.19 | 0.25 | 0.62 | yes |
| whole | whole | −668.9476 | −652.1758 | −0.732 | O–C 1.12 | C–Ag 2.07, O–O 3.12 | 0.20 | 0.83 | yes |
| whole | whole | −668.8989 | −652.1758 | −0.684 | O–C 1.12 | C–Ag 2.10, O–Ag 3.21 | 0.77 | 0.61 | yes |
| whole | whole | −668.8890 | −652.1758 | −0.674 | O–C 1.12 | C–Ag 2.10, O–Ag 3.20 | 1.00 | 0.68 | yes |
| whole | whole | −668.4677 | −652.1758 | −0.252 | O–C 1.13 | O–O 3.01, C–O 3.10 | 1.25 | 0.46 | yes |
| whole | whole | −668.4628 | −652.1758 | −0.248 | O–C 1.13 | O–Ag 2.98, C–O 3.21 | 1.20 | 0.40 | yes |
| whole | whole | −668.4298 | −652.1758 | −0.215 | O–C 1.13 | O–O 3.06, C–O 3.13 | 1.54 | 0.41 | yes |
| whole | whole | −668.3923 | −652.1758 | −0.177 | O–C 1.12 | O–O 3.06, C–O 3.35 | 2.03 | 0.46 | yes |
| whole | whole | −668.3873 | −652.1758 | −0.172 | O–C 1.12 | O–O 3.03, C–O 3.25 | 2.14 | 0.41 | yes |
| whole | whole | −668.3723 | −652.1758 | −0.157 | O–C 1.12 | C–O 3.18, O–O 3.28 | 2.27 | 0.19 | yes |
| whole | whole | −668.3636 | −652.1758 | −0.148 | O–C 1.12 | C–O 3.16, O–O 3.29 | 2.63 | 0.39 | yes |
| whole | whole | −668.3454 | −652.1758 | −0.130 | O–C 1.12 | C–O 3.16, O–O 3.24 | 2.64 | 0.11 | yes |

#### NH₃

| Started | Ended | Energy (eV) | E_slab (eV) | Adsorption energy (eV) | Its bonds (Å) | Closest contacts (Å) | Height (Å) | Face's largest move (Å) | Counts |
| --- | --- | --- | --- | --- | --- | --- | --- | --- | --- |
| whole | whole | −674.2847 | −652.1758 | −1.332 | N–H 1.01, N–H 1.01, N–H 1.01 | N–Ag 2.17, H–O 2.28 | −0.46 | 1.69 | yes |
| whole | whole | −674.2060 | −652.1758 | −1.253 | N–H 1.01, N–H 1.01, N–H 1.01 | N–Ag 2.19, H–O 2.21 | −0.07 | 1.32 | yes, though still falling |
| whole | whole | −674.1232 | −652.1758 | −1.171 | N–H 1.01, N–H 1.01, N–H 1.01 | H–O 2.11, N–Ag 2.16 | −0.03 | 1.14 | yes |
| whole | whole | −674.1223 | −652.1758 | −1.170 | N–H 1.01, N–H 1.01, N–H 1.01 | H–O 2.10, N–Ag 2.16 | −0.03 | 1.11 | yes |
| whole | whole | −674.1079 | −652.1758 | −1.155 | N–H 1.01, N–H 1.01, N–H 1.02 | H–O 2.06, N–Ag 2.22 | −0.04 | 0.68 | yes |
| whole | whole | −674.1011 | −652.1758 | −1.148 | N–H 1.01, N–H 1.01, N–H 1.01 | H–O 2.07, N–Ag 2.15 | −0.04 | 0.93 | yes |
| whole | whole | −674.0893 | −652.1758 | −1.137 | N–H 1.01, N–H 1.01, N–H 1.02 | H–O 2.05, N–Ag 2.18 | 0.16 | 1.05 | yes |
| whole | whole | −674.0826 | −652.1758 | −1.130 | N–H 1.01, N–H 1.01, N–H 1.01 | H–O 2.09, N–Ag 2.23 | −0.06 | 0.72 | yes |
| whole | whole | −674.0755 | −652.1758 | −1.123 | N–H 1.01, N–H 1.01, N–H 1.01 | H–O 2.08, N–Ag 2.20 | −0.29 | 0.98 | yes |
| whole | whole | −674.0723 | −652.1758 | −1.120 | N–H 1.01, N–H 1.01, N–H 1.01 | N–Ag 2.20, H–O 2.40 | −0.34 | 0.97 | yes |
| whole | whole | −673.2240 | −652.1758 | −0.271 | N–H 1.01, N–H 1.01, N–H 1.01 | H–O 3.07, N–O 3.59 | 2.11 | 0.42 | yes |
| whole | whole | −673.1977 | −652.1758 | −0.245 | N–H 1.01, N–H 1.01, N–H 1.01 | H–O 2.71, N–O 3.56 | 2.28 | 0.49 | yes |
| whole | whole | −673.1887 | −652.1758 | −0.236 | N–H 1.01, N–H 1.01, N–H 1.01 | H–O 2.97, N–O 3.90 | 3.29 | 0.15 | yes |
| whole | whole | −673.1875 | −652.1758 | −0.235 | N–H 1.01, N–H 1.01, N–H 1.01 | H–O 3.64, N–O 4.24 | 2.71 | 0.36 | yes |

For the most strongly bound try, NH₃, E = −674.2847 − (−652.1758) − (−20.7768) = −1.332 eV. The whole search took 13 minutes on a machine with 60 CPU cores.

### The check in DFT

These lowest tries are run as they are in r²SCAN+rVV10, with a dipole correction, a 600 eV cutoff and a 2×2×1 mesh. Forces remain, since DFT relaxes nothing here and the held atoms never moved. For the clean slab VASP printed:

```
       N       E                     dE             d eps       ncg     rms          rms(c)
DAV:   1    -0.132714864255E+04   -0.13271E+04   -0.76872E+01  7856   0.129E+02    0.103E+02
DAV:   2    -0.423928423554E+05   -0.41066E+05   -0.26804E+05  6888   0.201E+03    0.261E+03
DAV:   3    -0.458338097565E+05   -0.34410E+04   -0.77300E+04  8224   0.183E+03    0.763E+02
DAV:   4    -0.910613998708E+03    0.44923E+05   -0.35808E+04  7776   0.173E+03    0.443E+02
DAV:   5     0.380291400793E+03    0.12909E+04   -0.11918E+04  8088   0.626E+02    0.375E+02
DAV:   6    -0.144176610195E+04   -0.18221E+04   -0.11153E+04  7528   0.542E+02    0.274E+02
DAV:   7     0.296143981910E+03    0.17379E+04   -0.64507E+03  8136   0.432E+02    0.155E+02
DAV:   8    -0.115300080415E+04   -0.14491E+04   -0.74607E+03  8248   0.461E+02    0.148E+02
DAV:   9    -0.806824952806E+03    0.34618E+03   -0.48235E+03  8056   0.342E+02    0.622E+01
DAV:  10    -0.105928009593E+04   -0.25246E+03   -0.20383E+03  8184   0.208E+02    0.468E+01
DAV:  11    -0.112361386335E+04   -0.64334E+02   -0.59537E+02  8176   0.103E+02    0.438E+01
DAV:  12    -0.113137169908E+04   -0.77578E+01   -0.23423E+02  8272   0.581E+01    0.388E+01
DAV:  13    -0.112293002663E+04    0.84417E+01   -0.97151E+01  8088   0.448E+01    0.380E+01
DAV:  14    -0.112615775071E+04   -0.32277E+01   -0.49933E+01  8192   0.321E+01    0.352E+01
DAV:  15    -0.112155969151E+04    0.45981E+01   -0.23744E+01  8208   0.219E+01    0.325E+01
DAV:  16    -0.111483693754E+04    0.67228E+01   -0.11115E+01  8152   0.147E+01    0.281E+01
DAV:  17    -0.111064053289E+04    0.41964E+01   -0.10042E+01  7944   0.136E+01    0.267E+01
DAV:  18    -0.110108876523E+04    0.95518E+01   -0.69137E+00  7808   0.144E+01    0.209E+01
DAV:  19    -0.109863472325E+04    0.24540E+01   -0.37099E+00  8160   0.792E+00    0.195E+01
DAV:  20    -0.109449795441E+04    0.41368E+01   -0.24190E+00  7984   0.884E+00    0.182E+01
DAV:  21    -0.108934115742E+04    0.51568E+01   -0.46900E+00  7984   0.140E+01    0.155E+01
DAV:  22    -0.108577007582E+04    0.35711E+01   -0.29668E+00  8176   0.120E+01    0.124E+01
DAV:  23    -0.108470673455E+04    0.10633E+01   -0.22366E+00  8160   0.912E+00    0.131E+01
DAV:  24    -0.108287343983E+04    0.18333E+01   -0.16392E+00  7984   0.109E+01    0.122E+01
DAV:  25    -0.108238704084E+04    0.48640E+00   -0.14280E+00  8288   0.668E+00    0.119E+01
DAV:  26    -0.108155124467E+04    0.83580E+00   -0.56967E-01  8168   0.522E+00    0.109E+01
DAV:  27    -0.108027563374E+04    0.12756E+01   -0.11629E+00  8152   0.411E+00    0.742E+00
DAV:  28    -0.107938515019E+04    0.89048E+00   -0.68855E-01  7864   0.356E+00    0.665E+00
DAV:  29    -0.107923854462E+04    0.14661E+00   -0.20077E-01  8144   0.266E+00    0.666E+00
DAV:  30    -0.107834688161E+04    0.89166E+00   -0.24177E+00  7984   0.578E+00    0.635E+00
DAV:  31    -0.107785552557E+04    0.49136E+00   -0.28446E-01  8144   0.437E+00    0.587E+00
DAV:  32    -0.107733962934E+04    0.51590E+00   -0.24130E-01  8064   0.619E+00    0.517E+00
DAV:  33    -0.107681528026E+04    0.52435E+00   -0.49675E-01  8008   0.897E+00    0.426E+00
DAV:  34    -0.107670211191E+04    0.11317E+00   -0.69375E-01  8272   0.406E+00    0.429E+00
DAV:  35    -0.107668699285E+04    0.15119E-01   -0.18696E-01  8056   0.245E+00    0.431E+00
DAV:  36    -0.107664693076E+04    0.40062E-01   -0.39065E-02  7864   0.218E+00    0.424E+00
DAV:  37    -0.107656203701E+04    0.84894E-01   -0.43765E-02  7832   0.470E+00    0.410E+00
DAV:  38    -0.107647941306E+04    0.82624E-01   -0.17621E-01  7928   0.521E+00    0.400E+00
DAV:  39    -0.107645906682E+04    0.20346E-01   -0.20137E-01  8120   0.224E+00    0.399E+00
DAV:  40    -0.107646140489E+04   -0.23381E-02   -0.39059E-02  7808   0.981E-01    0.397E+00
DAV:  41    -0.107646388504E+04   -0.24802E-02   -0.77277E-03  6688   0.480E-01    0.398E+00
DAV:  42    -0.107646268099E+04    0.12040E-02   -0.23963E-03  5824   0.310E-01    0.398E+00
DAV:  43    -0.107645778022E+04    0.49008E-02   -0.10117E-03  6040   0.329E-01    0.395E+00
DAV:  44    -0.107635532994E+04    0.10245E+00   -0.42932E-02  7472   0.479E+00    0.373E+00
DAV:  45    -0.107627638479E+04    0.78945E-01   -0.56225E-02  7928   0.441E+00    0.366E+00
DAV:  46    -0.107629252407E+04   -0.16139E-01   -0.77082E-02  8160   0.979E-01    0.351E+00
DAV:  47    -0.108155167735E+04   -0.52592E+01   -0.95967E-01  7392   0.362E+01    0.204E+01
DAV:  48    -0.107991304395E+04    0.16386E+01   -0.24262E+00  7840   0.510E+00    0.152E+01
DAV:  49    -0.107922656881E+04    0.68648E+00   -0.21330E-01  8168   0.256E+00    0.136E+01
DAV:  50    -0.107884025094E+04    0.38632E+00   -0.79195E-02  7832   0.138E+00    0.133E+01
DAV:  51    -0.107885478456E+04   -0.14534E-01   -0.16645E-02  7768   0.692E-01    0.133E+01
DAV:  52    -0.107669200842E+04    0.21628E+01   -0.86443E-01  7712   0.115E+01    0.103E+01
DAV:  53    -0.107648482878E+04    0.20718E+00   -0.12240E+00  8232   0.436E+00    0.411E+00
DAV:  54    -0.107630819801E+04    0.17663E+00   -0.16539E-01  7960   0.708E+00    0.314E+00
DAV:  55    -0.107635049009E+04   -0.42292E-01   -0.23061E-01  8096   0.798E+00    0.293E+00
DAV:  56    -0.107659799126E+04   -0.24750E+00   -0.31127E-01  8024   0.126E+01    0.324E+00
DAV:  57    -0.107809213267E+04   -0.14941E+01   -0.76567E-01  8144   0.156E+01    0.927E+00
DAV:  58    -0.107817534994E+04   -0.83217E-01   -0.16528E+00  8168   0.391E+00    0.949E+00
DAV:  59    -0.107818050531E+04   -0.51554E-02   -0.19294E-01  8200   0.190E+00    0.957E+00
DAV:  60    -0.107827584647E+04   -0.95341E-01   -0.51165E-02  7280   0.861E-01    0.961E+00
DAV:  61    -0.107822018730E+04    0.55659E-01   -0.14673E-02  6656   0.627E-01    0.961E+00
DAV:  62    -0.107812531077E+04    0.94877E-01   -0.42272E-02  7440   0.207E+00    0.942E+00
DAV:  63    -0.107845560293E+04   -0.33029E+00   -0.45854E-02  7568   0.182E+00    0.926E+00
DAV:  64    -0.107859868854E+04   -0.14309E+00   -0.51420E-02  7776   0.227E+00    0.916E+00
DAV:  65    -0.107859742473E+04    0.12638E-02   -0.52476E-02  8080   0.166E+00    0.903E+00
DAV:  66    -0.107861503911E+04   -0.17614E-01   -0.32611E-02  7848   0.136E+00    0.890E+00
DAV:  67    -0.107968284836E+04   -0.10678E+01   -0.48619E-01  7760   0.296E+00    0.149E+01
DAV:  68    -0.107953279372E+04    0.15005E+00   -0.70441E-02  7272   0.829E-01    0.150E+01
DAV:  69    -0.107951566347E+04    0.17130E-01   -0.10065E-02  7384   0.417E-01    0.150E+01
DAV:  70    -0.107920402189E+04    0.31164E+00   -0.99833E-04  5352   0.669E-01    0.140E+01
DAV:  71    -0.107925758969E+04   -0.53568E-01   -0.21727E-03  6680   0.199E-01    0.141E+01
DAV:  72    -0.107839629273E+04    0.86130E+00   -0.12099E-02  7696   0.235E+00    0.895E+00
DAV:  73    -0.107862629020E+04   -0.23000E+00   -0.64675E-02  7264   0.158E+00    0.979E+00
DAV:  74    -0.107852133287E+04    0.10496E+00   -0.23047E-02  8080   0.820E-01    0.960E+00
DAV:  75    -0.107843101648E+04    0.90316E-01   -0.10924E-02  7232   0.780E-01    0.921E+00
DAV:  76    -0.107837913385E+04    0.51883E-01   -0.10008E-02  8008   0.468E-01    0.892E+00
DAV:  77    -0.107708476674E+04    0.12944E+01   -0.11732E+00  7544   0.587E+00    0.361E+00
DAV:  78    -0.107704898737E+04    0.35779E-01   -0.84248E-02  7512   0.201E+00    0.350E+00
DAV:  79    -0.107692398394E+04    0.12500E+00   -0.38675E-02  7520   0.234E+00    0.317E+00
DAV:  80    -0.107684228887E+04    0.81695E-01   -0.46694E-02  7808   0.336E+00    0.303E+00
DAV:  81    -0.107682935517E+04    0.12934E-01   -0.60972E-02  8136   0.214E+00    0.283E+00
DAV:  82    -0.107647664011E+04    0.35272E+00   -0.10850E-01  7728   0.936E+00    0.235E+00
DAV:  83    -0.107651566617E+04   -0.39026E-01   -0.26603E-01  8216   0.285E+00    0.229E+00
DAV:  84    -0.107650638254E+04    0.92836E-02   -0.51261E-02  8088   0.196E+00    0.222E+00
DAV:  85    -0.107651029915E+04   -0.39166E-02   -0.19220E-02  8168   0.827E-01    0.217E+00
DAV:  86    -0.107648029172E+04    0.30007E-01   -0.51689E-03  7280   0.124E+00    0.212E+00
DAV:  87    -0.107639774885E+04    0.82543E-01   -0.80173E-02  7800   0.467E+00    0.224E+00
DAV:  88    -0.107641656939E+04   -0.18821E-01   -0.10642E-01  8216   0.163E+00    0.243E+00
DAV:  89    -0.107642101573E+04   -0.44463E-02   -0.22297E-02  8120   0.834E-01    0.249E+00
DAV:  90    -0.107641696533E+04    0.40504E-02   -0.62042E-03  7312   0.561E-01    0.257E+00
DAV:  91    -0.107641156526E+04    0.54001E-02   -0.29685E-03  6760   0.360E-01    0.261E+00
DAV:  92    -0.107641207947E+04   -0.51421E-03   -0.89479E-03  7896   0.117E+00    0.279E+00
DAV:  93    -0.107640353464E+04    0.85448E-02   -0.88869E-03  7336   0.134E+00    0.294E+00
DAV:  94    -0.107641511273E+04   -0.11578E-01   -0.15824E-02  8104   0.597E-01    0.304E+00
DAV:  95    -0.107640745508E+04    0.76577E-02   -0.36702E-03  6752   0.489E-01    0.299E+00
DAV:  96    -0.107638460610E+04    0.22849E-01   -0.57638E-04  4656   0.673E-01    0.289E+00
DAV:  97    -0.107605050285E+04    0.33410E+00   -0.16118E-01  7968   0.128E+01    0.203E+00
DAV:  98    -0.107609404885E+04   -0.43546E-01   -0.38547E-01  8112   0.328E+00    0.202E+00
DAV:  99    -0.107607843215E+04    0.15617E-01   -0.10358E-01  8200   0.217E+00    0.195E+00
DAV: 100    -0.107607335893E+04    0.50732E-02   -0.25647E-02  7272   0.100E+00    0.187E+00
DAV: 101    -0.107605697878E+04    0.16380E-01   -0.20527E-02  7704   0.224E+00    0.170E+00
DAV: 102    -0.107605866691E+04   -0.16881E-02   -0.49676E-02  7944   0.177E+00    0.140E+00
DAV: 103    -0.107607966574E+04   -0.20999E-01   -0.12634E-02  7688   0.136E+00    0.142E+00
DAV: 104    -0.107610474687E+04   -0.25081E-01   -0.12538E-02  7272   0.147E+00    0.146E+00
DAV: 105    -0.107612159577E+04   -0.16849E-01   -0.23320E-02  7656   0.749E-01    0.151E+00
DAV: 106    -0.107613171259E+04   -0.10117E-01   -0.73783E-03  7000   0.606E-01    0.154E+00
DAV: 107    -0.107613924914E+04   -0.75366E-02   -0.32464E-03  6632   0.515E-01    0.156E+00
DAV: 108    -0.107619047539E+04   -0.51226E-01   -0.26192E-03  5600   0.236E+00    0.166E+00
DAV: 109    -0.107624652174E+04   -0.56046E-01   -0.17941E-02  7624   0.213E+00    0.179E+00
DAV: 110    -0.107626409647E+04   -0.17575E-01   -0.29921E-02  7432   0.663E-01    0.183E+00
DAV: 111    -0.107627507392E+04   -0.10977E-01   -0.52222E-03  6720   0.435E-01    0.186E+00
DAV: 112    -0.107600735824E+04    0.26772E+00   -0.11575E-01  7800   0.111E+01    0.118E+00
DAV: 113    -0.107610118728E+04   -0.93829E-01   -0.35186E-01  8152   0.661E+00    0.927E-01
DAV: 114    -0.107606369379E+04    0.37493E-01   -0.83951E-02  7984   0.299E+00    0.744E-01
DAV: 115    -0.107604241973E+04    0.21274E-01   -0.31893E-02  7648   0.194E+00    0.700E-01
DAV: 116    -0.107604535409E+04   -0.29344E-02   -0.29781E-02  8056   0.109E+00    0.687E-01
DAV: 117    -0.107601411288E+04    0.31241E-01   -0.12362E-02  7456   0.368E+00    0.513E-01
DAV: 118    -0.107602501214E+04   -0.10899E-01   -0.33327E-02  7888   0.137E+00    0.683E-01
DAV: 119    -0.107602168920E+04    0.33229E-02   -0.11681E-02  7288   0.749E-01    0.628E-01
DAV: 120    -0.107602352316E+04   -0.18340E-02   -0.29612E-03  6216   0.535E-01    0.590E-01
DAV: 121    -0.107602008934E+04    0.34338E-02   -0.25913E-03  6192   0.563E-01    0.457E-01
DAV: 122    -0.107602701992E+04   -0.69306E-02   -0.28822E-03  6176   0.115E+00    0.471E-01
DAV: 123    -0.107602251327E+04    0.45066E-02   -0.28670E-03  6976   0.509E-01    0.377E-01
DAV: 124    -0.107602516058E+04   -0.26473E-02   -0.34272E-04  4024   0.936E-01    0.855E-01
DAV: 125    -0.107602014307E+04    0.50175E-02   -0.15292E-03  5568   0.744E-01    0.331E-01
DAV: 126    -0.107602006293E+04    0.80141E-04   -0.10768E-03  5456   0.458E-01    0.218E-01
DAV: 127    -0.107602059402E+04   -0.53109E-03   -0.16177E-03  6032   0.215E-01    0.216E-01
DAV: 128    -0.107602067446E+04   -0.80436E-04   -0.28257E-04  3768   0.134E-01
   1 F= -.10760207E+04 E0= -.10760174E+04  d E =-.656735E-02

  FREE ENERGIE OF THE ION-ELECTRON SYSTEM (eV)
  ---------------------------------------------------
  free  energy   TOTEN  =     -1076.02067446 eV

  energy  without entropy=    -1076.01410711  energy(sigma->0) =    -1076.01739079

 dipolmoment           0.000000      0.000000      0.626931 electrons x Angstroem
```

With H₂O:

```
       N       E                     dE             d eps       ncg     rms          rms(c)
DAV:   1     0.254534436662E+05    0.25453E+05   -0.30223E+05  7665   0.506E+03
DAV:   2     0.103369823061E+05   -0.15116E+05   -0.13652E+05  6540   0.197E+03
DAV:   3     0.288985843916E+04   -0.74471E+04   -0.68778E+04  7170   0.876E+02
DAV:   4     0.294671422817E+02   -0.28604E+04   -0.26258E+04  7725   0.620E+02
DAV:   5    -0.105697636516E+04   -0.10864E+04   -0.10255E+04  7920   0.539E+02
DAV:   6    -0.140318649781E+04   -0.34621E+03   -0.33307E+03  8235   0.340E+02    0.912E+01
DAV:   7    -0.112168261059E+04    0.28150E+03   -0.81857E+02  8205   0.124E+02    0.663E+01
DAV:   8    -0.111438327168E+04    0.72993E+01   -0.21939E+02  8400   0.884E+01    0.566E+01
DAV:   9    -0.108739319649E+04    0.26990E+02   -0.15179E+02  8130   0.583E+01    0.385E+01
DAV:  10    -0.109042053168E+04   -0.30273E+01   -0.70041E+01  8400   0.446E+01    0.373E+01
DAV:  11    -0.109231423840E+04   -0.18937E+01   -0.18839E+01  8205   0.211E+01    0.363E+01
DAV:  12    -0.109194370176E+04    0.37054E+00   -0.38058E+00  8085   0.123E+01    0.312E+01
DAV:  13    -0.109233765801E+04   -0.39396E+00   -0.10705E+01  7905   0.264E+01    0.941E+00
DAV:  14    -0.109243928927E+04   -0.10163E+00   -0.35797E+00  7995   0.166E+01    0.104E+01
DAV:  15    -0.109250148942E+04   -0.62200E-01   -0.11121E+00  8190   0.483E+00    0.101E+01
DAV:  16    -0.109226338648E+04    0.23810E+00   -0.30499E-01  8295   0.468E+00    0.771E+00
DAV:  17    -0.109211568473E+04    0.14770E+00   -0.51709E-01  7995   0.397E+00    0.507E+00
DAV:  18    -0.109208653225E+04    0.29152E-01   -0.15003E-01  8400   0.252E+00    0.315E+00
DAV:  19    -0.109209086502E+04   -0.43328E-02   -0.85358E-02  8250   0.131E+00    0.312E+00
DAV:  20    -0.109208841030E+04    0.24547E-02   -0.20219E-02  7530   0.805E-01    0.300E+00
DAV:  21    -0.109208970925E+04   -0.12989E-02   -0.78845E-03  7500   0.429E-01    0.306E+00
DAV:  22    -0.109210278950E+04   -0.13080E-01   -0.41938E-02  7005   0.669E-01    0.325E+00
DAV:  23    -0.109210322356E+04   -0.43405E-03   -0.61363E-03  7350   0.301E-01    0.323E+00
DAV:  24    -0.109210327956E+04   -0.56006E-04   -0.12569E-03  5790   0.209E-01    0.322E+00
DAV:  25    -0.109212018751E+04   -0.16908E-01   -0.57966E-02  6915   0.199E+00    0.316E+00
DAV:  26    -0.109214387578E+04   -0.23688E-01   -0.61979E-02  8055   0.999E-01    0.325E+00
DAV:  27    -0.109214268650E+04    0.11893E-02   -0.60138E-03  7770   0.364E-01    0.324E+00
DAV:  28    -0.109213697645E+04    0.57101E-02   -0.11991E-03  6060   0.244E-01    0.315E+00
DAV:  29    -0.109208873008E+04    0.48246E-01   -0.22512E-01  7605   0.166E+00    0.198E+00
DAV:  30    -0.109209410294E+04   -0.53729E-02   -0.17071E-02  7785   0.428E-01    0.180E+00
DAV:  31    -0.109209464469E+04   -0.54175E-03   -0.18702E-03  6510   0.204E-01    0.181E+00
DAV:  32    -0.109209321728E+04    0.14274E-02   -0.40283E-04  3990   0.198E-01    0.177E+00
DAV:  33    -0.109208917146E+04    0.40458E-02   -0.36961E-03  7440   0.555E-01    0.153E+00
DAV:  34    -0.109208732764E+04    0.18438E-02   -0.37215E-03  7095   0.429E-01    0.131E+00
DAV:  35    -0.109208577444E+04    0.15532E-02   -0.16086E-03  6075   0.308E-01    0.118E+00
DAV:  36    -0.109208350064E+04    0.22738E-02   -0.81871E-03  7785   0.905E-01    0.696E-01
DAV:  37    -0.109208286276E+04    0.63788E-03   -0.78452E-03  7455   0.370E-01    0.431E-01
DAV:  38    -0.109208257195E+04    0.29081E-03   -0.14597E-03  6060   0.253E-01    0.423E-01
DAV:  39    -0.109208254804E+04    0.23915E-04   -0.12603E-04  3225   0.123E-01
   1 F= -.10920825E+04 E0= -.10920807E+04  d E =-.369817E-02

  FREE ENERGIE OF THE ION-ELECTRON SYSTEM (eV)
  ---------------------------------------------------
  free  energy   TOTEN  =     -1092.08254804 eV

  energy  without entropy=    -1092.07884987  energy(sigma->0) =    -1092.08069895

 dipolmoment           0.000000      0.000000      0.647953 electrons x Angstroem

 POSITION                                       TOTAL-FORCE (eV/Angst)
 -----------------------------------------------------------------------------------
      2.52834      1.82351     28.48209         0.018753     -0.040430      0.029711
      1.08250      2.38688     28.62836         0.004825     -0.015512      0.054056
      1.76616      6.32488      8.82917         0.049624      0.010685      0.045382
      5.32167      6.17580      7.88961         0.005333      0.024400     -0.082178
      1.76655      1.41651     10.29917        -0.081781     -0.065851      0.094217
      5.09947      1.31138     10.26631        -0.075829     -0.037850      0.107451
      2.82437      6.90221     15.24249        -0.200719      0.162623      0.503637
     -0.55983      6.90221     15.24249        -0.199946      0.616350      0.570276
      2.77864      1.85428     16.84002        -0.188514      0.000594      0.297336
      6.16284      1.85428     16.84002        -0.198762      0.016060      0.311727
      3.59910      5.73330     19.18900        -0.216741     -0.136972      0.308932
      0.21489      5.73330     19.18900        -0.273832     -0.208947      0.377700
      3.43817      0.45297     20.61531        -0.158756      0.062222      0.341259
      0.05397      0.45297     20.61531        -0.198425      0.216362      0.396202
      4.44576      6.02834     25.53814        -0.040890      0.112603      0.026966
      1.16434      6.04303     25.52252         0.009000      0.048484      0.067089
      5.21953      1.82039     28.27977         0.089140     -0.108927     -0.030205
      1.31237      0.37514     26.40323        -0.008427      0.049284     -0.049729
      2.39883      5.65602      7.98996         0.061788     -0.071422      0.000791
      5.88989      5.13097      7.50973         0.136055     -0.166690     -0.032144
      1.62273      7.54492      8.73263         0.013337      0.057911      0.022454
      5.14628      7.12343      7.10067        -0.001198      0.014618     -0.085780
      2.40701      1.69999      9.28194         0.074163      0.012681     -0.049704
      5.58579      1.56096      9.14937         0.024376     -0.041280     -0.066620
      1.25163      5.69988      9.83359        -0.082393     -0.011865     -0.018226
      4.91741      6.27191      9.08619        -0.106080     -0.017743      0.260740
      4.84983      0.11942     10.57937        -0.026274      0.026426     -0.115538
      1.42293      0.23665     10.53407        -0.005612      0.035734     -0.060390
      4.84925      2.25396     11.06374         0.036845      0.026302      0.023134
      1.44756      2.35148     11.11593         0.005242     -0.003639     -0.014531
      3.23293      4.56150     11.72725        -0.016376      0.020322     -0.118317
     -0.28987      4.52394     11.75798         0.004703      0.006928     -0.055689
      1.51678      7.50447     12.47825        -0.013906     -0.005751     -0.049668
      4.89476      7.52414     12.42783         0.010860     -0.027400     -0.036426
      3.06626      0.79283     13.03362        -0.003392      0.007169     -0.052593
      6.44188      0.77684     13.06495         0.017088      0.020136     -0.043867
      4.82771      3.74226     13.81125        -0.063460     -0.347740      0.226056
      1.44351      3.74226     13.81125         0.060549      0.185734     -0.371126
      3.15800      6.03141     14.40007         0.142976     -0.199105     -0.253094
     -0.22620      6.03141     14.40007         0.061461     -0.278359     -0.481001
      3.07114      8.11715     15.06708         0.040377      0.067731     -0.190689
     -0.31307      8.11715     15.06708         0.026345     -0.100419     -0.303619
      3.38431      1.71233     15.77498         0.098980     -0.000252     -0.264011
      0.00010      1.71233     15.77498         0.087784     -0.006547     -0.261047
      2.24431      6.53019     16.28802         0.137399      0.023435     -0.347240
      5.62852      6.53019     16.28802         0.077680     -0.048524     -0.191831
      2.70693      3.02373     17.37861         0.027705     -0.058801     -0.135914
      6.09113      3.02373     17.37861         0.017455     -0.061160     -0.136982
      5.59877      0.91467     17.43225         0.082754      0.088070     -0.151974
      2.21456      0.91467     17.43225         0.078188      0.090642     -0.148681
      4.33861      5.23158     18.31622         0.093720     -0.041286     -0.206959
      0.95441      5.23158     18.31622         0.130965     -0.038844     -0.236494
      3.34560      6.95528     19.19184         0.026554      0.067897     -0.083586
     -0.03861      6.95528     19.19184         0.031547      0.099287     -0.096429
      4.05867      0.71181     19.57053         0.096478      0.012371     -0.301507
      0.67446      0.71181     19.57053         0.125183     -0.019385     -0.252787
      3.10901      4.98618     20.08387         0.112409      0.160912     -0.261241
     -0.27519      4.98618     20.08387         0.116266      0.186157     -0.301406
      4.93044      8.55775     20.85915        -0.117977     -0.014514     -0.056488
      1.54624      8.55775     20.85915         0.045805     -0.014381      0.023143
      6.53295      1.40151     21.40672        -0.040499     -0.226475     -0.183818
      3.14874      1.40151     21.40672         0.140849     -0.152308     -0.055441
      4.87734      3.60724     21.92850         0.018895     -0.007212     -0.241699
      1.49313      3.60724     21.92850        -0.017397     -0.128373     -0.132472
      3.19295      6.61680     22.74143         0.011852      0.013276     -0.241257
     -0.19947      6.59867     22.72778         0.041155     -0.036559     -0.185268
      3.19220      9.16831     23.49975        -0.067330      0.164860      0.036458
     -0.20181      9.16159     23.31043        -0.028417     -0.082189     -0.270511
     -0.22920      2.86710     24.03002        -0.144208      0.100373     -0.368692
      3.16274      2.91027     24.02005         0.199871      0.069436     -0.098331
      4.89417      5.13875     24.77372         0.080523     -0.209907     -0.216059
      1.45179      5.15866     24.66502         0.020336     -0.175953     -0.237825
      4.67982      7.25837     25.26897        -0.009301      0.190676     -0.073797
      1.39798      7.26160     25.25704         0.035164      0.213951     -0.091611
      5.06660      2.87288     27.56688        -0.030785      0.230971     -0.175071
      2.31650      0.85189     25.75145         0.122593      0.022889     -0.127856
      3.78701      5.74693     26.53065        -0.071759     -0.039730      0.083532
      0.67789      5.73305     26.60105        -0.060457     -0.049203      0.098881
      6.20231      1.69799     29.00007         0.085541      0.017276      0.022500
     -0.08444      8.85507     27.29996         0.018446     -0.066984      0.028839
      0.16871      0.81962     26.06078        -0.163439      0.032809     -0.028953
      4.34370      0.92437     28.20074        -0.163047     -0.108882     -0.002828
      1.99053      2.62058     28.35397        -0.010756      0.083916     -0.124054
      3.83716      8.46351      8.36143        -0.044381      0.147168     -0.003457
      3.26138      3.97530      9.42053         0.002410     -0.041761      0.083757
     -0.59869      4.02244      9.51279        -0.001915      0.013628      0.040058
      4.38524      4.28281     16.00497        -0.034518     -0.067270      0.334851
      1.00104      4.28281     16.00497        -0.004632     -0.028441      0.194818
      1.64268      8.17146     17.86707        -0.010110      0.033708      0.227185
      5.02688      8.17146     17.86707         0.006380      0.033569      0.218266
      4.86839      3.03349     19.56110        -0.002794      0.001436      0.214534
      1.48418      3.03349     19.56110        -0.025328     -0.000557      0.250557
      0.09997      3.39771     26.24405         0.029402     -0.047338      0.142554
      2.97752      3.29606     26.31487         0.068421     -0.046563      0.139004
      3.05038      9.00148     26.16268        -0.028941      0.029315      0.122745
      1.46336      5.50417     12.19925        -0.024371     -0.000615      0.129504
      4.86043      5.52432     12.59896        -0.000026     -0.021952      0.092381
      3.20084      8.78235     12.83451         0.013932      0.002937      0.089355
     -0.17489      8.79397     12.75235         0.001233     -0.008617      0.136801
      3.12134      2.80558     13.05506         0.038593      0.007175      0.188050
     -0.23159      2.78350     13.07915        -0.014799     -0.017372      0.199409
      3.17967      4.60038     22.56230        -0.002014      0.176797      0.399642
     -0.19531      4.58675     22.59126        -0.029164      0.161807      0.404310
      4.88550      7.88100     23.05708         0.145823     -0.273846      0.437870
      1.48801      7.87936     23.07868        -0.161165     -0.223865      0.123273
      4.84431      1.91420     23.30816         0.090599      0.184231     -0.056866
      1.47808      1.89740     23.38034         0.019113     -0.210770      0.384182
 -----------------------------------------------------------------------------------
    total drift:                               -0.009082      0.040143      0.060456
```

For H₂O alone:

```
  FREE ENERGIE OF THE ION-ELECTRON SYSTEM (eV)
  ---------------------------------------------------
  free  energy   TOTEN  =       -15.06444121 eV

  energy  without entropy=      -15.06444121  energy(sigma->0) =      -15.06444121
```

So E = −1092.0807 − (−1076.0174) − (−15.0644) = −0.999 eV, against PET-MAD's −0.950. Both include the face's own change, which gains 0.056 eV in PET-MAD. Without that, DFT's value is −0.943 eV. The largest force on the molecule's atoms is 0.15 eV/Å.

With CO₂:

```
       N       E                     dE             d eps       ncg     rms          rms(c)
DAV:   1     0.255236388983E+05    0.25524E+05   -0.30225E+05  7875   0.496E+03
DAV:   2     0.102840946827E+05   -0.15240E+05   -0.13619E+05  6645   0.191E+03
DAV:   3     0.279836552679E+04   -0.74857E+04   -0.68607E+04  7305   0.846E+02
DAV:   4    -0.638702018052E+02   -0.28622E+04   -0.26192E+04  7950   0.605E+02
DAV:   5    -0.108432306177E+04   -0.10205E+04   -0.95832E+03  8070   0.520E+02
DAV:   6    -0.142312590361E+04   -0.33880E+03   -0.32611E+03  8535   0.326E+02    0.929E+01
DAV:   7    -0.113568723699E+04    0.28744E+03   -0.76091E+02  8445   0.120E+02    0.662E+01
DAV:   8    -0.112532058765E+04    0.10367E+02   -0.19695E+02  8640   0.828E+01    0.562E+01
DAV:   9    -0.109893390019E+04    0.26387E+02   -0.12867E+02  8430   0.524E+01    0.395E+01
DAV:  10    -0.110014846665E+04   -0.12146E+01   -0.64352E+01  8640   0.415E+01    0.375E+01
DAV:  11    -0.110181262717E+04   -0.16642E+01   -0.16406E+01  8355   0.201E+01    0.367E+01
DAV:  12    -0.110146459057E+04    0.34804E+00   -0.33968E+00  8310   0.113E+01    0.302E+01
DAV:  13    -0.110180859178E+04   -0.34400E+00   -0.90111E+00  8175   0.229E+01    0.880E+00
DAV:  14    -0.110190499820E+04   -0.96406E-01   -0.28074E+00  8310   0.146E+01    0.920E+00
DAV:  15    -0.110188593842E+04    0.19060E-01   -0.82415E-01  8475   0.423E+00    0.830E+00
DAV:  16    -0.110163704221E+04    0.24890E+00   -0.29161E-01  8475   0.460E+00    0.559E+00
DAV:  17    -0.110154578590E+04    0.91256E-01   -0.35916E-01  8580   0.321E+00    0.380E+00
DAV:  18    -0.110155813992E+04   -0.12354E-01   -0.13416E-01  8610   0.198E+00    0.377E+00
DAV:  19    -0.110155887869E+04   -0.73877E-03   -0.16232E-02  8085   0.536E-01    0.371E+00
DAV:  20    -0.110156213460E+04   -0.32559E-02   -0.41898E-03  6510   0.532E-01    0.370E+00
DAV:  21    -0.110155842219E+04    0.37124E-02   -0.40959E-02  7695   0.171E+00    0.323E+00
DAV:  22    -0.110161322797E+04   -0.54806E-01   -0.24307E-01  8235   0.319E+00    0.308E+00
DAV:  23    -0.110162211485E+04   -0.88869E-02   -0.83891E-02  8640   0.142E+00    0.324E+00
DAV:  24    -0.110164537454E+04   -0.23260E-01   -0.23145E-02  7665   0.646E-01    0.356E+00
DAV:  25    -0.110162043760E+04    0.24937E-01   -0.11683E-02  7650   0.904E-01    0.346E+00
DAV:  26    -0.110223082413E+04   -0.61039E+00   -0.10062E+00  7620   0.732E+00    0.739E+00
DAV:  27    -0.110233727233E+04   -0.10645E+00   -0.44338E-01  8610   0.203E+00    0.836E+00
DAV:  28    -0.110219269072E+04    0.14458E+00   -0.43909E-02  8250   0.142E+00    0.769E+00
DAV:  29    -0.110211772640E+04    0.74964E-01   -0.21769E-02  8220   0.726E-01    0.723E+00
DAV:  30    -0.110205483837E+04    0.62888E-01   -0.17524E-02  8070   0.745E-01    0.675E+00
DAV:  31    -0.110180241750E+04    0.25242E+00   -0.23088E-01  8100   0.295E+00    0.488E+00
DAV:  32    -0.110168805421E+04    0.11436E+00   -0.24428E-01  8565   0.231E+00    0.343E+00
DAV:  33    -0.110165377306E+04    0.34281E-01   -0.64973E-02  8550   0.124E+00    0.299E+00
DAV:  34    -0.110161580306E+04    0.37970E-01   -0.23354E-01  8100   0.284E+00    0.284E+00
DAV:  35    -0.110163874817E+04   -0.22945E-01   -0.22247E-01  8535   0.225E+00    0.372E+00
DAV:  36    -0.110164920543E+04   -0.10457E-01   -0.40214E-02  8430   0.114E+00    0.376E+00
DAV:  37    -0.110164576781E+04    0.34376E-02   -0.52675E-03  7380   0.340E-01    0.379E+00
DAV:  38    -0.110166219475E+04   -0.16427E-01   -0.35336E-03  7305   0.348E-01    0.397E+00
DAV:  39    -0.110171319068E+04   -0.50996E-01   -0.44079E-02  7605   0.138E+00    0.463E+00
DAV:  40    -0.110165373410E+04    0.59457E-01   -0.23493E-02  7845   0.102E+00    0.404E+00
DAV:  41    -0.110167534137E+04   -0.21607E-01   -0.19097E-02  7920   0.172E+00    0.383E+00
DAV:  42    -0.110165704506E+04    0.18296E-01   -0.25898E-02  7980   0.872E-01    0.333E+00
DAV:  43    -0.110161926166E+04    0.37783E-01   -0.25484E-02  7890   0.905E-01    0.270E+00
DAV:  44    -0.110160981509E+04    0.94466E-02   -0.15291E-02  7980   0.510E-01    0.235E+00
DAV:  45    -0.110158962152E+04    0.20194E-01   -0.27312E-02  7935   0.927E-01    0.163E+00
DAV:  46    -0.110158856359E+04    0.10579E-02   -0.15275E-02  8115   0.632E-01    0.127E+00
DAV:  47    -0.110159107561E+04   -0.25120E-02   -0.51847E-03  7845   0.408E-01    0.110E+00
DAV:  48    -0.110159285127E+04   -0.17757E-02   -0.33796E-03  7800   0.304E-01    0.945E-01
DAV:  49    -0.110158998153E+04    0.28697E-02   -0.99299E-03  7515   0.568E-01    0.744E-01
DAV:  50    -0.110159395480E+04   -0.39733E-02   -0.35754E-02  8325   0.104E+00    0.982E-01
DAV:  51    -0.110160006097E+04   -0.61062E-02   -0.15650E-02  8085   0.545E-01    0.129E+00
DAV:  52    -0.110165283544E+04   -0.52774E-01   -0.71656E-02  7755   0.161E+00    0.244E+00
DAV:  53    -0.110164249831E+04    0.10337E-01   -0.16144E-02  8460   0.701E-01    0.232E+00
DAV:  54    -0.110163613104E+04    0.63673E-02   -0.12661E-03  6495   0.212E-01    0.226E+00
DAV:  55    -0.110161983239E+04    0.16299E-01   -0.25019E-03  7125   0.438E-01    0.207E+00
DAV:  56    -0.110160450479E+04    0.15328E-01   -0.50180E-03  7695   0.467E-01    0.180E+00
DAV:  57    -0.110160105371E+04    0.34511E-02   -0.15137E-03  6075   0.246E-01    0.173E+00
DAV:  58    -0.110159791715E+04    0.31366E-02   -0.54095E-04  4875   0.165E-01    0.170E+00
DAV:  59    -0.110158671269E+04    0.11204E-01   -0.17037E-03  6555   0.386E-01    0.153E+00
DAV:  60    -0.110158095842E+04    0.57543E-02   -0.16004E-03  5700   0.266E-01    0.145E+00
DAV:  61    -0.110158048961E+04    0.46882E-03   -0.10916E-03  5850   0.159E-01    0.144E+00
DAV:  62    -0.110155414353E+04    0.26346E-01   -0.87191E-02  7905   0.195E+00    0.457E-01
DAV:  63    -0.110155613048E+04   -0.19870E-02   -0.22192E-02  8505   0.566E-01    0.448E-01
DAV:  64    -0.110155664708E+04   -0.51660E-03   -0.16547E-03  6090   0.168E-01    0.457E-01
DAV:  65    -0.110155646034E+04    0.18673E-03   -0.14608E-04  3645   0.116E-01    0.456E-01
DAV:  66    -0.110155669943E+04   -0.23909E-03   -0.53700E-05  3090   0.903E-02    0.455E-01
DAV:  67    -0.110155591696E+04    0.78247E-03   -0.11472E-04  3285   0.133E-01    0.440E-01
DAV:  68    -0.110155780939E+04   -0.18924E-02   -0.21616E-04  3735   0.207E-01    0.434E-01
DAV:  69    -0.110155920822E+04   -0.13988E-02   -0.30725E-04  3930   0.144E-01    0.437E-01
DAV:  70    -0.110155826082E+04    0.94740E-03   -0.69740E-05  3000   0.148E-01    0.436E-01
DAV:  71    -0.110155234248E+04    0.59183E-02   -0.22191E-05  3120   0.402E-01    0.423E-01
DAV:  72    -0.110155260445E+04   -0.26198E-03   -0.81878E-04  4665   0.196E-01    0.439E-01
DAV:  73    -0.110154938489E+04    0.32196E-02   -0.71275E-05  3210   0.260E-01    0.430E-01
DAV:  74    -0.110154561035E+04    0.37745E-02   -0.19085E-04  3885   0.298E-01    0.399E-01
DAV:  75    -0.110154252467E+04    0.30857E-02   -0.36083E-04  3990   0.567E-01    0.357E-01
DAV:  76    -0.110154373627E+04   -0.12116E-02   -0.70860E-04  4890   0.501E-01    0.327E-01
DAV:  77    -0.110156947052E+04   -0.25734E-01   -0.14599E-01  5670   0.117E+00    0.145E+00
DAV:  78    -0.110155101070E+04    0.18460E-01   -0.61503E-03  6225   0.437E-01    0.125E+00
DAV:  79    -0.110154995231E+04    0.10584E-02   -0.15038E-03  6675   0.135E-01    0.119E+00
DAV:  80    -0.110155195241E+04   -0.20001E-02   -0.43391E-05  3240   0.961E-02    0.127E+00
DAV:  81    -0.110155213346E+04   -0.18104E-03   -0.41172E-05  3165   0.607E-02    0.129E+00
DAV:  82    -0.110154917024E+04    0.29632E-02   -0.32356E-05  3015   0.874E-02    0.116E+00
DAV:  83    -0.110154510664E+04    0.40636E-02   -0.33429E-05  3000   0.121E-01    0.846E-01
DAV:  84    -0.110154328913E+04    0.18175E-02   -0.11440E-04  3660   0.128E-01    0.562E-01
DAV:  85    -0.110154201626E+04    0.12729E-02   -0.13814E-04  3825   0.180E-01    0.238E-01
DAV:  86    -0.110154235895E+04   -0.34269E-03   -0.57814E-04  5310   0.123E-01    0.210E-01
DAV:  87    -0.110154249930E+04   -0.14035E-03   -0.92995E-05  3375   0.959E-02    0.226E-01
DAV:  88    -0.110154255361E+04   -0.54302E-04   -0.52203E-05  3060   0.759E-02
   1 F= -.11015426E+04 E0= -.11015387E+04  d E =-.775899E-02

  FREE ENERGIE OF THE ION-ELECTRON SYSTEM (eV)
  ---------------------------------------------------
  free  energy   TOTEN  =     -1101.54255361 eV

  energy  without entropy=    -1101.53479462  energy(sigma->0) =    -1101.53867411

 dipolmoment           0.000000      0.000000      0.559837 electrons x Angstroem

 POSITION                                       TOTAL-FORCE (eV/Angst)
 -----------------------------------------------------------------------------------
      1.42238      7.52684     29.30974        -0.155939     -0.014566      0.220066
      1.76616      6.32488      8.82917         0.050279      0.006025      0.032993
      5.32167      6.17580      7.88961         0.003409      0.022343     -0.084767
      1.76655      1.41651     10.29917        -0.087160     -0.062338      0.070084
      5.09947      1.31138     10.26631        -0.076711     -0.033980      0.080718
      2.82437      6.90221     15.24249        -0.144944      0.168359      0.431875
     -0.55983      6.90221     15.24249        -0.140281      0.619502      0.496694
      2.77864      1.85428     16.84002        -0.131170     -0.005230      0.213680
      6.16284      1.85428     16.84002        -0.141250      0.010235      0.227627
      3.59910      5.73330     19.18900        -0.147475     -0.106401      0.210978
      0.21489      5.73330     19.18900        -0.207237     -0.180373      0.281802
      3.43817      0.45297     20.61531        -0.111180      0.085424      0.258900
      0.05397      0.45297     20.61531        -0.138427      0.232757      0.305510
      4.43415      6.02669     25.50961         0.009785      0.106474      0.011440
      1.01846      6.04644     25.51385         0.019337      0.092685      0.068903
      4.85158      1.74494     27.76478        -0.081273      0.039924     -0.044769
      1.67644      0.97029     27.10376        -0.145310     -0.005194      0.072828
      2.39883      5.65602      7.98996         0.066205     -0.072014     -0.000608
      5.88989      5.13097      7.50973         0.136852     -0.171188     -0.039306
      1.62273      7.54492      8.73263         0.018987      0.061951      0.020032
      5.14628      7.12343      7.10067        -0.003869      0.020491     -0.096342
      2.40701      1.69999      9.28194         0.084860      0.014877     -0.050898
      5.58579      1.56096      9.14937         0.031374     -0.043081     -0.070483
      1.25163      5.69988      9.83359        -0.085073     -0.019882     -0.025631
      4.91741      6.27191      9.08619        -0.107260     -0.015831      0.255932
      4.84983      0.11942     10.57937        -0.022082      0.019469     -0.124180
      1.42293      0.23665     10.53407        -0.002582      0.034252     -0.065001
      4.84925      2.25396     11.06374         0.042198      0.029514      0.020151
      1.44756      2.35148     11.11593         0.008250      0.001350     -0.017023
      3.23293      4.56150     11.72725        -0.009287     -0.001447     -0.125752
     -0.28987      4.52394     11.75798         0.000437     -0.016180     -0.063275
      1.51678      7.50447     12.47825        -0.011827      0.001317     -0.029825
      4.89476      7.52414     12.42783         0.008412     -0.022846     -0.020060
      3.06626      0.79283     13.03362        -0.002794      0.005318     -0.029700
      6.44188      0.77684     13.06495         0.015790      0.018073     -0.021524
      4.82771      3.74226     13.81125        -0.066070     -0.322003      0.299661
      1.44351      3.74226     13.81125         0.053371      0.205941     -0.296766
      3.15800      6.03141     14.40007         0.118442     -0.169898     -0.191119
     -0.22620      6.03141     14.40007         0.047243     -0.247860     -0.418095
      3.07114      8.11715     15.06708         0.025759      0.041693     -0.146185
     -0.31307      8.11715     15.06708         0.011687     -0.124380     -0.262036
      3.38431      1.71233     15.77498         0.066000      0.002395     -0.193345
      0.00010      1.71233     15.77498         0.054406     -0.004571     -0.188854
      2.24431      6.53019     16.28802         0.098437      0.012206     -0.287813
      5.62852      6.53019     16.28802         0.036913     -0.059702     -0.131838
      2.70693      3.02373     17.37861         0.021108     -0.038702     -0.096871
      6.09113      3.02373     17.37861         0.010512     -0.041530     -0.097917
      5.59877      0.91467     17.43225         0.059295      0.065128     -0.116025
      2.21456      0.91467     17.43225         0.055463      0.066663     -0.113034
      4.33861      5.23158     18.31622         0.065938     -0.035964     -0.159532
      0.95441      5.23158     18.31622         0.105590     -0.033273     -0.191400
      3.34560      6.95528     19.19184         0.017215      0.062033     -0.063008
     -0.03861      6.95528     19.19184         0.022299      0.096812     -0.076888
      4.05867      0.71181     19.57053         0.077255      0.000808     -0.247690
      0.67446      0.71181     19.57053         0.095483     -0.027613     -0.201395
      3.10901      4.98618     20.08387         0.083260      0.118509     -0.186624
     -0.27519      4.98618     20.08387         0.087745      0.144528     -0.232882
      4.93044      8.55775     20.85915        -0.114624     -0.052018     -0.016831
      1.54624      8.55775     20.85915         0.021285     -0.044880      0.061151
      6.53295      1.40151     21.40672        -0.039796     -0.194175     -0.139868
      3.14874      1.40151     21.40672         0.112250     -0.134650     -0.029229
      4.87734      3.60724     21.92850         0.054757      0.029794     -0.184819
      1.49313      3.60724     21.92850        -0.054350     -0.117174     -0.080236
      3.19295      6.61680     22.74143        -0.039912     -0.011497     -0.119827
     -0.19947      6.59867     22.72778        -0.000065     -0.001047     -0.177520
      3.19220      9.16831     23.49975        -0.044101      0.050339     -0.074521
     -0.20181      9.16159     23.31043         0.006938      0.185010      0.020066
     -0.22920      2.86710     24.03002        -0.007671     -0.121395     -0.147511
      3.16274      2.91027     24.02005         0.072969     -0.022662     -0.191139
      4.85608      5.13541     24.73781         0.092200     -0.214982     -0.199905
      1.40515      5.17365     24.68931         0.042139     -0.209781     -0.236272
      4.71389      7.24785     25.27844        -0.030266      0.147853     -0.121461
      1.22869      7.27497     25.26489         0.115637      0.165683     -0.054295
      5.38226      1.35254     26.65068         0.115530     -0.080419     -0.214934
      2.38189      0.91686     26.04117         0.215379     -0.011838     -0.282582
      3.74702      5.75027     26.49337        -0.110032     -0.099890      0.068208
      0.45577      5.72914     26.55616        -0.119198     -0.102890      0.070221
      4.87368      2.97412     27.99820         0.046193      0.163403      0.043373
      1.45831      2.13051     27.59580        -0.025857      0.196167      0.009845
     -0.31677      9.25035     27.63114        -0.004653     -0.133740      0.031001
      4.32914      0.92907     28.50402        -0.103343     -0.086237      0.035070
      2.11280      7.22786     28.42205         0.247324     -0.017705     -0.326323
      0.74807      7.78464     30.21008        -0.087723      0.092373      0.077021
      3.83716      8.46351      8.36143        -0.042908      0.145591     -0.013564
      3.26138      3.97530      9.42053        -0.008686     -0.038482      0.076758
     -0.59869      4.02244      9.51279        -0.002099      0.017437      0.033447
      4.38524      4.28281     16.00497        -0.028291     -0.066666      0.291928
      1.00104      4.28281     16.00497         0.001209     -0.026906      0.152117
      1.64268      8.17146     17.86707        -0.009814      0.024994      0.189844
      5.02688      8.17146     17.86707         0.009443      0.024710      0.178996
      4.86839      3.03349     19.56110        -0.001525      0.001707      0.167159
      1.48418      3.03349     19.56110        -0.021999      0.002815      0.199185
     -0.19835      3.43731     26.27716         0.031611      0.052321      0.133857
      2.89695      3.46718     26.28857        -0.004456      0.034260      0.106256
      2.91146      8.56465     26.38384        -0.072104     -0.022763      0.100012
      1.46336      5.50417     12.19925        -0.023998     -0.006233      0.081750
      4.86043      5.52432     12.59896         0.000275     -0.034467      0.031394
      3.20084      8.78235     12.83451         0.013536      0.007598      0.041932
     -0.17489      8.79397     12.75235         0.000088     -0.001977      0.089276
      3.12134      2.80558     13.05506         0.035319      0.017356      0.142255
     -0.23159      2.78350     13.07915        -0.011559     -0.005276      0.149974
      3.17967      4.60038     22.56230        -0.002304      0.079981      0.290087
     -0.19531      4.58675     22.59126         0.000184      0.116847      0.266008
      4.88550      7.88100     23.05708         0.022233     -0.151335      0.347902
      1.48801      7.87936     23.07868        -0.031128     -0.125418      0.155098
      4.84431      1.91420     23.30816        -0.041263      0.004715      0.134298
      1.47808      1.89740     23.38034         0.136831      0.044542      0.063939
 -----------------------------------------------------------------------------------
    total drift:                                0.042612      0.008984      0.672755
```

For CO₂ alone:

```
  FREE ENERGIE OF THE ION-ELECTRON SYSTEM (eV)
  ---------------------------------------------------
  free  energy   TOTEN  =       -25.19075556 eV

  energy  without entropy=      -25.19075556  energy(sigma->0) =      -25.19075556
```

So E = −1101.5387 − (−1076.0174) − (−25.1908) = −0.331 eV, against PET-MAD's −0.455. The largest force on the molecule's atoms is 0.41 eV/Å.

With H₂O, split:

```
       N       E                     dE             d eps       ncg     rms          rms(c)
DAV:   1    -0.115773016967E+04   -0.11577E+04   -0.33433E+02  7620   0.749E+01    0.654E+01
DAV:   2    -0.126238309934E+05   -0.11466E+05   -0.36937E+04  7590   0.714E+02    0.483E+02
DAV:   3    -0.170644345843E+04    0.10917E+05   -0.21543E+04  8370   0.959E+02    0.204E+02
DAV:   4     0.723249465021E+03    0.24297E+04   -0.97198E+03  8190   0.690E+02    0.136E+02
DAV:   5    -0.809270980473E+03   -0.15325E+04   -0.12549E+04  8325   0.573E+02    0.628E+01
DAV:   6    -0.107140665595E+04   -0.26214E+03   -0.36443E+03  8280   0.417E+02    0.404E+01
DAV:   7    -0.109551298122E+04   -0.24106E+02   -0.71803E+02  8325   0.133E+02    0.285E+01
DAV:   8    -0.110586279388E+04   -0.10350E+02   -0.18498E+02  8400   0.632E+01    0.227E+01
DAV:   9    -0.110485687809E+04    0.10059E+01   -0.48758E+01  8340   0.350E+01    0.183E+01
DAV:  10    -0.110439347443E+04    0.46340E+00   -0.61481E+01  8250   0.270E+01    0.246E+01
DAV:  11    -0.110559506536E+04   -0.12016E+01   -0.14142E+01  8325   0.135E+01    0.272E+01
DAV:  12    -0.110610934571E+04   -0.51428E+00   -0.48660E+00  8400   0.581E+00    0.281E+01
DAV:  13    -0.110674471428E+04   -0.63537E+00   -0.21910E+00  8100   0.304E+00    0.298E+01
DAV:  14    -0.110752460699E+04   -0.77989E+00   -0.92440E-01  7890   0.192E+00    0.300E+01
DAV:  15    -0.110768041722E+04   -0.15581E+00   -0.36829E-01  7980   0.113E+00    0.302E+01
DAV:  16    -0.110776048070E+04   -0.80063E-01   -0.15468E-01  7830   0.670E-01    0.302E+01
DAV:  17    -0.110764924464E+04    0.11124E+00   -0.10174E-01  7035   0.638E-01    0.301E+01
DAV:  18    -0.110778774733E+04   -0.13850E+00   -0.45156E-02  7080   0.429E-01    0.301E+01
DAV:  19    -0.110780216046E+04   -0.14413E-01   -0.15250E-02  7035   0.225E-01    0.301E+01
DAV:  20    -0.110787720883E+04   -0.75048E-01   -0.88662E-03  4530   0.211E-01    0.301E+01
DAV:  21    -0.110787739928E+04   -0.19045E-03   -0.35060E-03  4170   0.130E-01    0.301E+01
DAV:  22    -0.110787760208E+04   -0.20280E-03   -0.14299E-03  3630   0.935E-02    0.301E+01
DAV:  23    -0.110782666066E+04    0.50941E-01   -0.33989E-03  4875   0.717E-01    0.301E+01
DAV:  24    -0.110696545893E+04    0.86120E+00   -0.24798E+00  7605   0.428E+00    0.288E+01
DAV:  25    -0.110659122112E+04    0.37424E+00   -0.14476E-01  6945   0.134E+00    0.292E+01
DAV:  26    -0.110642199614E+04    0.16922E+00   -0.16834E-01  7980   0.137E+00    0.287E+01
DAV:  27    -0.110515489137E+04    0.12671E+01   -0.13212E+00  7950   0.340E+00    0.306E+01
DAV:  28    -0.110420383675E+04    0.95105E+00   -0.34037E+00  7890   0.317E+00    0.261E+01
DAV:  29    -0.110365983430E+04    0.54400E+00   -0.31444E-01  7995   0.175E+00    0.268E+01
DAV:  30    -0.110419946591E+04   -0.53963E+00   -0.15520E-01  7995   0.361E+00    0.272E+01
DAV:  31    -0.110439971553E+04   -0.20025E+00   -0.15427E+01  7830   0.103E+01    0.270E+01
DAV:  32    -0.110423521961E+04    0.16450E+00   -0.16767E+00  7950   0.287E+00    0.237E+01
DAV:  33    -0.110363020143E+04    0.60502E+00   -0.16602E-01  8250   0.221E+00    0.229E+01
DAV:  34    -0.110382870620E+04   -0.19850E+00   -0.51773E-02  8265   0.978E-01    0.231E+01
DAV:  35    -0.110294562937E+04    0.88308E+00   -0.81283E-01  7920   0.393E+00    0.215E+01
DAV:  36    -0.110278895717E+04    0.15667E+00   -0.24450E-01  8280   0.240E+00    0.217E+01
DAV:  37    -0.110083925045E+04    0.19497E+01   -0.62117E+00  7575   0.878E+00    0.160E+01
DAV:  38    -0.109900304540E+04    0.18362E+01   -0.23222E+00  8025   0.899E+00    0.169E+01
DAV:  39    -0.109613286657E+04    0.28702E+01   -0.43652E+01  8100   0.218E+01    0.121E+01
DAV:  40    -0.109580480970E+04    0.32806E+00   -0.29876E+00  7875   0.127E+01    0.118E+01
DAV:  41    -0.109602693914E+04   -0.22213E+00   -0.19674E+00  8145   0.695E+00    0.122E+01
DAV:  42    -0.109616542888E+04   -0.13849E+00   -0.41208E-01  8370   0.327E+00    0.123E+01
DAV:  43    -0.109617366866E+04   -0.82398E-02   -0.75013E-02  8295   0.132E+00    0.122E+01
DAV:  44    -0.109613795273E+04    0.35716E-01   -0.19084E-02  7995   0.910E-01    0.121E+01
DAV:  45    -0.109575382843E+04    0.38412E+00   -0.10069E-01  7335   0.605E+00    0.112E+01
DAV:  46    -0.109528879683E+04    0.46503E+00   -0.93373E-01  7710   0.135E+01    0.982E+00
DAV:  47    -0.109316254021E+04    0.21263E+01   -0.73199E+00  7530   0.359E+01    0.903E+00
DAV:  48    -0.109537768483E+04   -0.22151E+01   -0.14532E+01  7980   0.320E+01    0.195E+01
DAV:  49    -0.109515211848E+04    0.22557E+00   -0.37245E+00  8265   0.766E+00    0.169E+01
DAV:  50    -0.109496569084E+04    0.18643E+00   -0.57997E-01  8250   0.382E+00    0.167E+01
DAV:  51    -0.109485747902E+04    0.10821E+00   -0.60527E-01  7650   0.531E+00    0.174E+01
DAV:  52    -0.109460447330E+04    0.25301E+00   -0.34732E+00  8025   0.116E+01    0.144E+01
DAV:  53    -0.109478390015E+04   -0.17943E+00   -0.16395E+00  8250   0.638E+00    0.163E+01
DAV:  54    -0.109424873353E+04    0.53517E+00   -0.11182E+00  8265   0.615E+00    0.125E+01
DAV:  55    -0.109337098386E+04    0.87775E+00   -0.37547E+00  8055   0.581E+00    0.931E+00
DAV:  56    -0.109319061472E+04    0.18037E+00   -0.16345E+00  8190   0.506E+00    0.769E+00
DAV:  57    -0.109400722312E+04   -0.81661E+00   -0.65182E+00  8175   0.693E+00    0.123E+01
DAV:  58    -0.109415849586E+04   -0.15127E+00   -0.58476E-01  8070   0.285E+00    0.125E+01
DAV:  59    -0.109539103972E+04   -0.12325E+01   -0.34895E+00  8325   0.261E+00    0.184E+01
DAV:  60    -0.109578673622E+04   -0.39570E+00   -0.29528E-01  7920   0.434E+00    0.183E+01
DAV:  61    -0.109650278863E+04   -0.71605E+00   -0.52055E-01  8265   0.432E+00    0.168E+01
DAV:  62    -0.109539684761E+04    0.11059E+01   -0.16383E+00  7785   0.116E+01    0.127E+01
DAV:  63    -0.109551487477E+04   -0.11803E+00   -0.91670E-01  8295   0.376E+00    0.120E+01
DAV:  64    -0.109520750455E+04    0.30737E+00   -0.14756E+00  8145   0.338E+00    0.121E+01
DAV:  65    -0.109478448971E+04    0.42301E+00   -0.18541E-01  8145   0.211E+00    0.115E+01
DAV:  66    -0.109435342372E+04    0.43107E+00   -0.45183E-02  8205   0.125E+00    0.114E+01
DAV:  67    -0.109238537848E+04    0.19680E+01   -0.11794E+01  7230   0.146E+01    0.706E+00
DAV:  68    -0.109269355970E+04   -0.30818E+00   -0.72731E-01  8175   0.475E+00    0.710E+00
DAV:  69    -0.109264474925E+04    0.48810E-01   -0.11086E-01  8175   0.309E+00    0.706E+00
DAV:  70    -0.109250346842E+04    0.14128E+00   -0.13405E-01  8010   0.609E+00    0.720E+00
DAV:  71    -0.109250326278E+04    0.20564E-03   -0.23228E-01  8295   0.260E+00    0.719E+00
DAV:  72    -0.109211551091E+04    0.38775E+00   -0.17639E-01  7920   0.668E+00    0.641E+00
DAV:  73    -0.109212615489E+04   -0.10644E-01   -0.31514E-01  8280   0.264E+00    0.639E+00
DAV:  74    -0.109216162416E+04   -0.35469E-01   -0.70162E-02  8115   0.173E+00    0.651E+00
DAV:  75    -0.109213514430E+04    0.26480E-01   -0.18419E-02  8025   0.141E+00    0.645E+00
DAV:  76    -0.109207323055E+04    0.61914E-01   -0.10741E-02  8025   0.186E+00    0.632E+00
DAV:  77    -0.109214480280E+04   -0.71572E-01   -0.14642E-01  7635   0.422E+00    0.645E+00
DAV:  78    -0.109212276594E+04    0.22037E-01   -0.10351E-01  8295   0.303E+00    0.640E+00
DAV:  79    -0.109209718253E+04    0.25583E-01   -0.66898E-02  8100   0.109E+00    0.631E+00
DAV:  80    -0.109207424178E+04    0.22941E-01   -0.95722E-03  7710   0.732E-01    0.631E+00
DAV:  81    -0.109208099150E+04   -0.67497E-02   -0.46197E-03  7230   0.430E-01    0.628E+00
DAV:  82    -0.109121204813E+04    0.86894E+00   -0.63898E-01  7740   0.221E+01    0.473E+00
DAV:  83    -0.109139728169E+04   -0.18523E+00   -0.23499E+00  7875   0.675E+00    0.452E+00
DAV:  84    -0.109143196038E+04   -0.34679E-01   -0.56891E-01  8235   0.593E+00    0.446E+00
DAV:  85    -0.109145747227E+04   -0.25512E-01   -0.75258E-01  7995   0.418E+00    0.449E+00
DAV:  86    -0.109136629202E+04    0.91180E-01   -0.90502E-02  7905   0.280E+00    0.380E+00
DAV:  87    -0.109133596238E+04    0.30330E-01   -0.73646E-02  8265   0.229E+00    0.373E+00
DAV:  88    -0.109135520225E+04   -0.19240E-01   -0.83246E-02  7860   0.139E+00    0.357E+00
DAV:  89    -0.109141987670E+04   -0.64674E-01   -0.33244E-01  7890   0.129E+00    0.393E+00
DAV:  90    -0.109140794843E+04    0.11928E-01   -0.12816E-02  7470   0.626E-01    0.395E+00
DAV:  91    -0.109139937244E+04    0.85760E-02   -0.34892E-03  6480   0.257E-01    0.395E+00
DAV:  92    -0.109204555630E+04   -0.64618E+00   -0.46479E+00  7500   0.786E+00    0.119E+01
DAV:  93    -0.109186957696E+04    0.17598E+00   -0.36809E-01  8130   0.156E+00    0.108E+01
DAV:  94    -0.109187441955E+04   -0.48426E-02   -0.31422E-02  8010   0.670E-01    0.106E+01
DAV:  95    -0.109188866985E+04   -0.14250E-01   -0.53520E-03  7425   0.299E-01    0.107E+01
DAV:  96    -0.109205733554E+04   -0.16867E+00   -0.17349E-01  7410   0.113E+00    0.124E+01
DAV:  97    -0.109210843646E+04   -0.51101E-01   -0.93576E-02  7905   0.121E+00    0.129E+01
DAV:  98    -0.109144257333E+04    0.66586E+00   -0.24405E+00  8190   0.236E+00    0.690E+00
DAV:  99    -0.109148245649E+04   -0.39883E-01   -0.46577E-01  7860   0.272E+00    0.274E+00
DAV: 100    -0.109145844024E+04    0.24016E-01   -0.16354E-01  8130   0.208E+00    0.186E+00
DAV: 101    -0.109133801709E+04    0.12042E+00   -0.33913E-02  8340   0.270E+00    0.178E+00
DAV: 102    -0.109123514475E+04    0.10287E+00   -0.33477E-01  8205   0.467E+00    0.151E+00
DAV: 103    -0.109121874968E+04    0.16395E-01   -0.10065E-01  8220   0.142E+00    0.133E+00
DAV: 104    -0.109120833872E+04    0.10411E-01   -0.26177E-02  8025   0.156E+00    0.114E+00
DAV: 105    -0.109120608706E+04    0.22517E-02   -0.17781E-02  7770   0.729E-01    0.105E+00
DAV: 106    -0.109120046015E+04    0.56269E-02   -0.96864E-03  7695   0.580E-01    0.983E-01
DAV: 107    -0.109119828494E+04    0.21752E-02   -0.10905E-02  7305   0.108E+00    0.949E-01
DAV: 108    -0.109119034037E+04    0.79446E-02   -0.14894E-02  7095   0.168E+00    0.784E-01
DAV: 109    -0.109118703018E+04    0.33102E-02   -0.33173E-02  7860   0.105E+00    0.634E-01
DAV: 110    -0.109118724000E+04   -0.20983E-03   -0.17665E-02  7905   0.527E-01    0.607E-01
DAV: 111    -0.109118710345E+04    0.13655E-03   -0.28941E-03  6825   0.253E-01    0.598E-01
DAV: 112    -0.109118875080E+04   -0.16474E-02   -0.11914E-03  5310   0.416E-01    0.570E-01
DAV: 113    -0.109118534464E+04    0.34062E-02   -0.20176E-03  6450   0.302E-01    0.554E-01
DAV: 114    -0.109118534590E+04   -0.12601E-05   -0.76497E-04  5490   0.152E-01
   1 F= -.10911853E+04 E0= -.10911853E+04  d E =-.394735E-21

  FREE ENERGIE OF THE ION-ELECTRON SYSTEM (eV)
  ---------------------------------------------------
  free  energy   TOTEN  =     -1091.18534590 eV

  energy  without entropy=    -1091.18534590  energy(sigma->0) =    -1091.18534590

 dipolmoment           0.000000      0.000000      0.526081 electrons x Angstroem

 POSITION                                       TOTAL-FORCE (eV/Angst)
 -----------------------------------------------------------------------------------
      0.50841      2.28590     29.00948        -0.014101     -0.032046      0.072247
      4.83967      1.64961     27.78170         0.015194      0.027628     -0.017876
      1.76616      6.32488      8.82917         0.068845      0.061521      0.005574
      5.32167      6.17580      7.88961         0.009394      0.016186     -0.091302
      1.76655      1.41651     10.29917        -0.015814     -0.080203      0.009455
      5.09947      1.31138     10.26631        -0.024912     -0.066392      0.027383
      2.82437      6.90221     15.24249        -0.143414      0.169776      0.392551
     -0.55983      6.90221     15.24249        -0.142331      0.625564      0.457759
      2.77864      1.85428     16.84002        -0.121148     -0.005857      0.201090
      6.16284      1.85428     16.84002        -0.130164      0.010448      0.215090
      3.59910      5.73330     19.18900        -0.147432     -0.108276      0.226015
      0.21489      5.73330     19.18900        -0.199416     -0.176752      0.288155
      3.43817      0.45297     20.61531        -0.097363      0.073136      0.241282
      0.05397      0.45297     20.61531        -0.122588      0.234073      0.295172
      4.44139      6.06139     25.56611        -0.003724      0.095418     -0.056629
      1.11735      6.00540     25.45770         0.031979      0.038948      0.123050
      5.81847      3.39594     29.51590        -0.161055     -0.241487      0.021048
      1.29621      1.09403     27.13116        -0.130275      0.097436      0.249343
      2.39883      5.65602      7.98996         0.059376     -0.074585      0.007582
      5.88989      5.13097      7.50973         0.140848     -0.165241     -0.033955
      1.62273      7.54492      8.73263         0.006336      0.023778      0.018817
      5.14628      7.12343      7.10067        -0.007532      0.018478     -0.086307
      2.40701      1.69999      9.28194         0.001450     -0.001472      0.011018
      5.58579      1.56096      9.14937         0.062981     -0.004668     -0.180939
      1.25163      5.69988      9.83359        -0.096765     -0.042652      0.033665
      4.91741      6.27191      9.08619        -0.110368     -0.018684      0.281508
      4.84983      0.11942     10.57937        -0.076816     -0.166907     -0.030272
      1.42293      0.23665     10.53407         0.003753      0.030426     -0.034922
      4.84925      2.25396     11.06374        -0.010123      0.224324      0.206397
      1.44756      2.35148     11.11593         0.004640      0.024792      0.037453
      3.23293      4.56150     11.72725        -0.027336      0.044151     -0.037419
     -0.28987      4.52394     11.75798         0.013682      0.035045      0.025660
      1.51678      7.50447     12.47825        -0.017732     -0.022950      0.009152
      4.89476      7.52414     12.42783         0.017202     -0.054135      0.022226
      3.06626      0.79283     13.03362        -0.020545      0.007504      0.026781
      6.44188      0.77684     13.06495         0.036553      0.019355      0.034517
      4.82771      3.74226     13.81125        -0.071145     -0.331613      0.322407
      1.44351      3.74226     13.81125         0.061422      0.192524     -0.279575
      3.15800      6.03141     14.40007         0.112935     -0.142493     -0.152082
     -0.22620      6.03141     14.40007         0.048115     -0.238189     -0.391215
      3.07114      8.11715     15.06708         0.021194      0.006669     -0.132085
     -0.31307      8.11715     15.06708         0.013267     -0.141333     -0.249964
      3.38431      1.71233     15.77498         0.055964      0.005798     -0.159518
      0.00010      1.71233     15.77498         0.044977     -0.000471     -0.155084
      2.24431      6.53019     16.28802         0.117033      0.013699     -0.279432
      5.62852      6.53019     16.28802         0.045251     -0.064134     -0.106045
      2.70693      3.02373     17.37861         0.020393     -0.044588     -0.078459
      6.09113      3.02373     17.37861         0.009488     -0.047068     -0.078753
      5.59877      0.91467     17.43225         0.061092      0.062018     -0.099029
      2.21456      0.91467     17.43225         0.058141      0.064190     -0.096629
      4.33861      5.23158     18.31622         0.061680     -0.033675     -0.133655
      0.95441      5.23158     18.31622         0.095659     -0.028656     -0.161201
      3.34560      6.95528     19.19184         0.016719      0.053322     -0.045512
     -0.03861      6.95528     19.19184         0.023397      0.084093     -0.054385
      4.05867      0.71181     19.57053         0.066589      0.002935     -0.211854
      0.67446      0.71181     19.57053         0.086101     -0.031454     -0.164668
      3.10901      4.98618     20.08387         0.086423      0.122113     -0.174665
     -0.27519      4.98618     20.08387         0.088135      0.148009     -0.208792
      4.93044      8.55775     20.85915        -0.117208     -0.049293      0.014497
      1.54624      8.55775     20.85915         0.025679     -0.039295      0.087447
      6.53295      1.40151     21.40672        -0.048357     -0.197396     -0.112948
      3.14874      1.40151     21.40672         0.120694     -0.130091      0.013608
      4.87734      3.60724     21.92850         0.037880      0.031342     -0.137224
      1.49313      3.60724     21.92850        -0.046066     -0.161259     -0.078166
      3.19295      6.61680     22.74143         0.091659      0.055900     -0.207653
     -0.19947      6.59867     22.72778        -0.027458     -0.008827     -0.073533
      3.19220      9.16831     23.49975         0.025467      0.128493     -0.053183
     -0.20181      9.16159     23.31043         0.062115      0.084881     -0.046633
     -0.22920      2.86710     24.03002        -0.193201     -0.112825     -0.005920
      3.16274      2.91027     24.02005         0.138605     -0.233718     -0.177858
      4.80662      5.16710     24.77097         0.072182     -0.218463     -0.148541
      1.44914      5.10763     24.62880         0.016530     -0.141439     -0.209676
      4.75117      7.28047     25.27509        -0.007569      0.109361     -0.000082
      1.44861      7.20780     25.24913        -0.024157      0.177021     -0.053159
     -0.50088      4.20192     28.71407         0.039243      0.265352     -0.171591
      1.62571      0.95962     25.93898         0.125216     -0.012453     -0.369654
      3.82633      5.81570     26.58942        -0.100417     -0.048037      0.067690
      0.49636      5.70741     26.47371        -0.059629     -0.021072      0.072881
      4.80812      3.47402     30.15350        -0.042222      0.103936      0.048305
      1.52260      2.23585     27.70974         0.172939      0.063998     -0.157313
      0.72856      0.21505     27.76492        -0.036863     -0.119602     -0.061436
      4.88415      1.77612     26.82710        -0.077360      0.024836      0.092155
     -0.24421      2.23377     29.67797         0.044505     -0.033103      0.008688
      3.83716      8.46351      8.36143        -0.019577      0.134153     -0.045868
      3.26138      3.97530      9.42053         0.036311     -0.016779     -0.026604
     -0.59869      4.02244      9.51279        -0.031022      0.027558     -0.078549
      4.38524      4.28281     16.00497        -0.023124     -0.066704      0.282536
      1.00104      4.28281     16.00497        -0.000697     -0.028614      0.141627
      1.64268      8.17146     17.86707        -0.007662      0.028347      0.198851
      5.02688      8.17146     17.86707         0.011875      0.025204      0.185187
      4.86839      3.03349     19.56110        -0.001411      0.000142      0.184507
      1.48418      3.03349     19.56110        -0.019456      0.005061      0.234965
     -0.41187      3.46731     26.31134         0.068913      0.085585     -0.022457
      3.16431      3.30831     26.30358        -0.048371      0.028022      0.121697
      3.82274      9.09649     26.15473         0.012554     -0.061396     -0.060389
      1.46336      5.50417     12.19925        -0.036481     -0.012533     -0.075112
      4.86043      5.52432     12.59896         0.005605     -0.053280     -0.073177
      3.20084      8.78235     12.83451         0.027791      0.059236     -0.151299
     -0.17489      8.79397     12.75235        -0.008960      0.015812     -0.004244
      3.12134      2.80558     13.05506         0.073657      0.013807      0.000881
     -0.23159      2.78350     13.07915        -0.046974     -0.019011     -0.001831
      3.17967      4.60038     22.56230        -0.112997      0.194343      0.333033
     -0.19531      4.58675     22.59126         0.094641      0.073320      0.273390
      4.88550      7.88100     23.05708         0.047865     -0.267629      0.049813
      1.48801      7.87936     23.07868         0.009432     -0.217593      0.237452
      4.84431      1.91420     23.30816         0.028517      0.109270     -0.063738
      1.47808      1.89740     23.38034        -0.026739      0.158053      0.138448
 -----------------------------------------------------------------------------------
    total drift:                               -0.043091      0.061240     -0.875137
```

So E = −1091.1853 − (−1076.0174) − (−15.0644) = −0.104 eV, against PET-MAD's −0.072. The largest force on the molecule's atoms is 0.08 eV/Å.

### Result

| Molecule | PET-MAD (eV) | DFT at that geometry, where checked (eV) | Closest contacts (Å) |
| --- | --- | --- | --- |
| NH₃ | −1.33 |  | N–Ag 2.17, H–O 2.28 |
| H₂O | −0.89 | −0.94 | H–O 1.83, O–Ag 2.36 |
| CO | −0.80 |  | C–Ag 2.04, O–Ag 3.16 |
| CO₂ | −0.46 | −0.33 | O–Ag 2.56, C–O 2.97 |
| H₂O, split | −0.07 or lower | −0.10 | H–O 0.96, O–N 1.37 |

DFT differs from PET-MAD by −0.05, +0.12 and −0.03 eV. The largest in size, 0.12 eV, is taken as PET-MAD's error bar for the molecules that were checked.

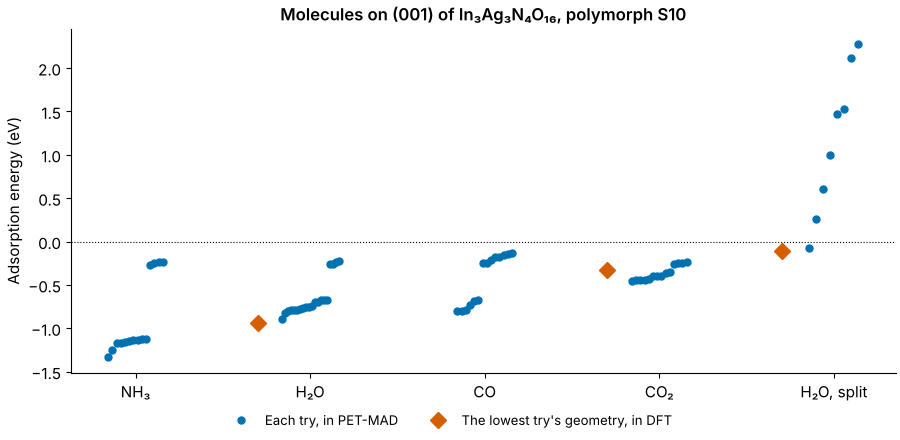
The adsorption energy at the end of each try that counts. Below zero the molecule is bound.

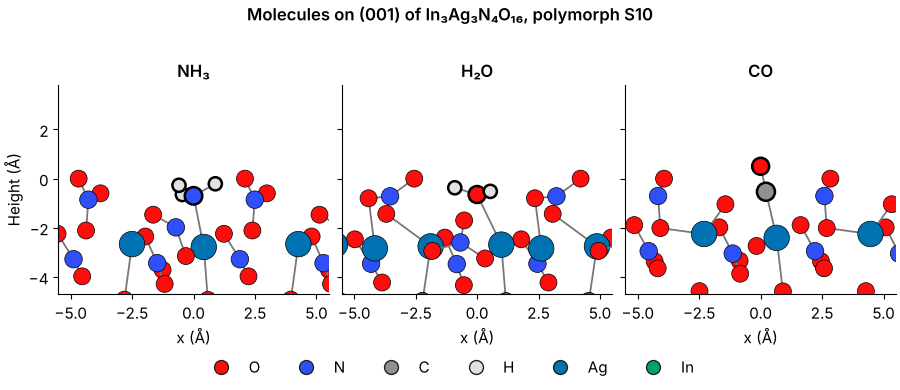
The geometries of the most strongly bound molecules in PET-MAD, seen along y, with a slice of the slab 7.2 Å deep. The molecule's atoms have heavy outlines and are drawn in front, and heights are from the face's outermost atom, which can lie outside the slice.

### Limits

These are static energies at 0 K for one molecule in each cell, with no zero-point energy or entropy. No barrier to splitting was calculated, and a search from random starts can miss the lowest site. Molecules with a spin, such as O₂, were left out, as PET-MAD has none. CO₂ was only started straight, and its lowest try stayed nearly so. Bent and bonded to the face, it might bind far more strongly. The lowest try of H₂O, split hadn't finished relaxing, so its energy is an upper bound in PET-MAD. Under NH₃ an atom of the face moves 1.7 Å. Under H₂O an atom of the face moves 2.6 Å. Under H₂O, split, an atom of the face moves 3.7 Å.

## Native point defects in polymorph S10 of In₃Ag₃N₄O₁₆

### The set-up

The host is state S10. Its space group is P1, with 26 atoms in its smallest cell.

Each defect is put in a supercell of 78 atoms, whose edges are 10.15, 10.39 and 10.51 Å and whose angles are 89.9°, 118.0° and 99.3°. A defect lies 10.15 Å from its nearest image. The supercell's vectors are the rows (−3, 0, 0), (0, 0, −1) and (1, −1, 0) in the small cell's. The cell is held at the perfect crystal's size and shape, as suits a dilute defect, and all the atoms move, with no symmetry imposed.

The energies are from VASP in r²SCAN+rVV10, with plane waves to 420 eV and lighter PAW datasets than the crystal's own relaxation had, as is usual for supercells. The supercell has one k-point, (0.188, 0.270, 0.167), chosen so that the waves of the shortest lattice vectors are small there, which is meant to average a defect level's dispersion. A second point, (0.230, −0.230, −0.375), is used to measure the error of that choice. VASP's output for the small cell, with these settings, ended as follows.

```
       N       E                     dE             d eps       ncg     rms          rms(c)
...
DAV:  10    -0.275361079194E+03   -0.11474E-02   -0.79020E-04  9690   0.132E-01    0.514E-01
DAV:  11    -0.275361699838E+03   -0.62064E-03   -0.28588E-04 10770   0.642E-02    0.586E-01
DAV:  12    -0.275361791891E+03   -0.92054E-04   -0.90983E-06  4880   0.143E-02    0.593E-01
DAV:  13    -0.275361391377E+03    0.40051E-03   -0.28852E-05  6680   0.303E-02    0.563E-01
DAV:  14    -0.275359069090E+03    0.23223E-02   -0.35244E-03  9280   0.261E-01    0.262E-01
DAV:  15    -0.275358929180E+03    0.13991E-03   -0.67928E-04  9770   0.962E-02    0.172E-01
DAV:  16    -0.275358742287E+03    0.18689E-03   -0.43018E-04  9020   0.897E-02    0.825E-02
DAV:  17    -0.275358743223E+03   -0.93653E-06   -0.12643E-04 10220   0.419E-02
   1 F= -.27535874E+03 E0= -.27535874E+03  d E =-.398557E-17

  free  energy   TOTEN  =      -275.35874322 eV
  energy  without entropy=     -275.35874322  energy(sigma->0) =     -275.35874322
```

The perfect supercell's runs took 13 min of wall time on 16 CPU cores. VASP's last iterations for it, and its energy in eV, were these.

```
       N       E                     dE             d eps       ncg     rms          rms(c)
...
DAV:   5    -0.826045035599E+03   -0.35755E-02   -0.33102E-01   800   0.188E+00    0.115E+00
DAV:   6    -0.826047739601E+03   -0.27040E-02   -0.85053E-02   824   0.822E-01    0.955E-01
DAV:   7    -0.826046248250E+03    0.14914E-02   -0.10059E-02   768   0.395E-01    0.695E-01
DAV:   8    -0.826045804320E+03    0.44393E-03   -0.51615E-03   680   0.249E-01    0.185E-01
DAV:   9    -0.826045387827E+03    0.41649E-03   -0.12856E-03   656   0.222E-01    0.917E-02
DAV:  10    -0.826045370694E+03    0.17133E-04   -0.13172E-03   608   0.112E-01
   1 F= -.82604537E+03 E0= -.82604537E+03  d E =-.562678E-28

  free  energy   TOTEN  =      -826.04537069 eV
  energy  without entropy=     -826.04537069  energy(sigma->0) =     -826.04537069
```

With the second sampling of k, which measures the error of the first, it gave this.

```
   1 F= -.82599762E+03 E0= -.82599762E+03  d E =-.885313E-21
```

Its levels round the gap, in eV, were these.

```
 k-point     1 :       0.1880    0.2700    0.1670
  band No.  band energies     occupation
    277       2.7044      2.00000
    278       2.7408      2.00000
    279       2.7535      2.00000
    280       2.8717      2.00000
    281       2.9122      2.00000
    282       2.9470      2.00000
    283       5.1292      0.00000
    284       5.2306      0.00000
    285       5.2510      0.00000
    286       5.4227      0.00000
    287       5.4278      0.00000
    288       5.4339      0.00000
```

It printed this electrostatic potential at each atom, as an electron's energy in eV. Its atoms are N 1 to 12, O 13 to 60, Ag 61 to 69 and In 70 to 78.

```
       1 -74.4217       2 -74.3699       3 -75.0756       4 -74.9864       5 -74.4159
       6 -74.3644       7 -75.0715       8 -74.9938       9 -74.4290      10 -74.3595
      11 -75.0747      12 -74.9844      13 -76.2703      14 -74.4176      15 -76.9820
      16 -74.4850      17 -76.4866      18 -76.9774      19 -76.4341      20 -76.3940
      21 -77.0952      22 -77.1116      23 -74.7859      24 -76.3793      25 -76.9329
      26 -74.7786      27 -77.0053      28 -76.4179      29 -76.2865      30 -74.3968
      31 -76.9883      32 -74.4647      33 -76.4835      34 -76.9820      35 -76.4417
      36 -76.3894      37 -77.0915      38 -77.1058      39 -74.7964      40 -76.3744
      41 -76.9481      42 -74.8182      43 -76.9972      44 -76.4068      45 -76.2768
      46 -74.3742      47 -76.9805      48 -74.4922      49 -76.4924      50 -76.9756
      51 -76.4385      52 -76.3858      53 -77.0941      54 -77.1109      55 -74.7737
      56 -76.3852      57 -76.9326      58 -74.8205      59 -77.0025      60 -76.4288
      61 -77.9861      62 -78.0997      63 -78.2295      64 -77.9945      65 -78.1000
      66 -78.2332      67 -77.9913      68 -78.0970      69 -78.2277      70-102.1707
      71-102.1159      72-102.0090      73-102.1279      74-102.0938      75-101.9949
      76-102.1922      77-102.0488      78-102.0064
```

With these settings the largest force in the small cell was 0.762 eV/Å, so its atoms were relaxed again, which left 0.016 eV/Å on a 7×3×3 mesh. All the work on the small cell took 26 min of wall time on 60 CPU cores. The perfect supercell's energy is −826.0454 eV, or −10.5903 eV per atom, against −275.3587/26 = −10.5907 from the small cell on that mesh. Defects are compared with the perfect supercell, and the second sampling shows how much of that difference cancels.

A defect's formation energy is

E_f = E_defect − E_perfect + E_corr − Σ n_i μ_i + q (E_v + E_F),

where n_i atoms of element i are added from a reservoir at the chemical potential μ_i, q is the defect's charge, E_v is the top of the valence band, E_F is the Fermi level above it, and E_corr removes what the charge owes to the cell's finite size. The sections that follow find each term.

### The band edges and the screening

These are the small cell's levels, in eV, at the k-points that hold the valence band's top and the conduction band's bottom.

```
 k-point     1 :       0.5000    0.0000    0.0000
  band No.  band energies     occupation
     91       2.4345      2.00000
     92       2.5171      2.00000
     93       2.7469      2.00000
     94       2.9887      2.00000
     95       5.2513      0.00000
     96       5.3679      0.00000
     97       5.9962      0.00000

 k-point     2 :       0.0000    0.0000    0.0000
  band No.  band energies     occupation
     92       2.5125      2.00000
     93       2.7343      2.00000
     94       2.8978      2.00000
     95       4.7595      0.00000
     96       5.5084      0.00000
     97       5.5731      0.00000
     98       5.9609      0.00000
```

In the small cell the valence band's top is at 2.989 eV and the conduction band's bottom at 4.760 eV, from the cell's mean electrostatic potential. That is a gap of 1.77 eV, against 1.86 eV with the fuller PAW datasets and cutoff of the crystal's own relaxation.

A semilocal gap is too narrow, and it's mostly the edges that are wrong, while a localised level stays nearly put against the mean potential. So the edges were also calculated in HSE06, at the same geometry, and both functionals were given the same 5×2×2 mesh. Together the two took 28 min of wall time on 60 CPU cores.

r²SCAN+rVV10 gave these levels at the two edges.

```
 k-point     3 :       0.4000    0.0000    0.0000
  band No.  band energies     occupation
     91       2.4346      2.00000
     92       2.5344      2.00000
     93       2.7454      2.00000
     94       2.9817      2.00000
     95       5.2477      0.00000
     96       5.3637      0.00000
     97       5.9702      0.00000

 k-point     1 :       0.0000    0.0000    0.0000
  band No.  band energies     occupation
     92       2.5128      2.00000
     93       2.7347      2.00000
     94       2.8981      2.00000
     95       4.7602      0.00000
     96       5.5109      0.00000
     97       5.5749      0.00000
     98       5.9625      0.00000
```

HSE06 gave these levels at the two edges.

```
 k-point     3 :       0.4000    0.0000    0.0000
  band No.  band energies     occupation
     91       1.5043      2.00000
     92       1.5613      2.00000
     93       1.8590      2.00000
     94       2.0573      2.00000
     95       5.7417      0.00000
     96       5.8562      0.00000
     97       6.4985      0.00000

 k-point     1 :       0.0000    0.0000    0.0000
  band No.  band energies     occupation
     92       1.5904      2.00000
     93       1.8223      2.00000
     94       1.9756      2.00000
     95       5.1253      0.00000
     96       6.0444      0.00000
     97       6.1179      0.00000
     98       6.4619      0.00000
```

| Edge on that mesh | r²SCAN+rVV10 (eV) | HSE06 (eV) | Shift (eV) |
|---|---|---|---|
| Valence top | 2.982 | 2.057 | −0.924 |
| Conduction bottom | 4.760 | 5.125 | +0.365 |

With those shifts E_v = 2.989 + (−0.924) = 2.064 eV, and the gap is 4.760 + (0.365) − (2.064) = 3.06 eV. All Fermi levels and transition levels below are measured from this E_v. The defects' own energies stay those of r²SCAN+rVV10. Spin–orbit coupling is left out.

A charged defect is screened by both the electrons and the relaxed ions, so its correction needs the static permittivity.

The tensor is the one that DFT gave for this polymorph's dielectric response, and its principal values are 7.8, 9.1 and 17.6.

| Static permittivity | x | y | z |
|---|---|---|---|
| x | 8.52 | 0.60 | −1.19 |
| y | 0.60 | 8.60 | 0.28 |
| z | −1.19 | 0.28 | 17.43 |

### The chemical potentials

The potentials must add up to the crystal's energy, and mustn't be so high that another phase would grow instead. From the competing phases that the structure search had relaxed in its learned potential, those that bound this region were picked, with the pure elements, and calculated with the supercells' settings. Each takes the form that that potential puts lowest at 0 K, or a nearly equal one, so molecular elements are solids or lone molecules with no thermal energy. A phase whose cell had already been relaxed in DFT, for the crystal's stability, keeps that cell, and only its atoms move. A large or difficult phase's cell was relaxed in the machine-learned potential that the table names, and only its atoms in DFT.

VASP's last line for each phase is this, with the cell that it's for.

```
In16O24         1 F= -.56942074E+03 E0= -.56942074E+03  d E =-.169711E-23
O2Ag1In1        1 F= -.59843836E+02 E0= -.59843836E+02  d E =-.401958E-17
N2O6Ag2         1 F= -.97453863E+02 E0= -.97453863E+02  d E =-.313330E-46
In1             1 F= -.22216756E+02 E0= -.22215514E+02  d E =-.248392E-02
Ag1             1 F= -.21035940E+02 E0= -.21035164E+02  d E =-.155172E-02
N5O14In1        1 F= -.15529186E+03 E0= -.15529186E+03  d E =-.540268E-60
O2              1 F= -.11352063E+02 E0= -.11352063E+02  d E =-.307837E-23  mag=     2.0000
N8              1 F= -.71353963E+02 E0= -.71353963E+02  d E =-.110970E-37
```

A phase's energy is its E0 over its atoms, and its formation energy is that less the pure elements' in the same proportions. For the crystal that is −10.5907 − (0.1154 × (−22.2155) + 0.1154 × (−21.0352) + 0.1538 × (−8.9192) + 0.6154 × (−5.6760)) = −0.735 eV per atom.

| Phase | Space group | Energy (eV/atom) | Formation energy (eV/atom) | In the learned potential | Source | Wall time |
|---|---|---|---|---|---|---|
| In₂O₃ | Ia-3 | −14.2355 | −1.944 | −1.883 | DFT, in PET-MAD's cell | 3 min on 60 CPU cores, with the cell held |
| InAgO₂ | R-3m | −14.9610 | −1.310 | −1.233 | DFT | 1 min on 16 CPU cores, with the cell held |
| AgNO₃ | R3c | −9.7454 | −0.349 | −0.223 | DFT | 3 min on 16 CPU cores, with the cell held |
| In | I4/mmm | −22.2155 | 0.000 | 0.000 | DFT | 6 min on 16 CPU cores, with the cell's relaxation |
| Ag | Fm-3m | −21.0352 | 0.000 | 0.000 | DFT | 1 min on 16 CPU cores, with the cell's relaxation |
| InN₅O₁₄ | I-4 | −7.7646 | −0.451 | −0.335 | DFT | 11 min on 60 CPU cores, with the cell held |
| O | a lone molecule | −5.6760 | 0.000 | 0.000 | DFT | 9 min on 16 CPU cores, with the cell held |
| N | P2_13 | −8.9192 | 0.000 | 0.000 | DFT | 3 min on 16 CPU cores, with the cell's relaxation |
| In₃Ag₃N₄O₁₆ | P1 | −10.5907 | −0.735 |  | DFT |  |

With these settings the crystal lies 59 meV per atom above a mixture of In₂O₃, AgNO₃ and InN₅O₁₄, so no chemical potentials make it stable. A choice has to be made, and the one made here is to raise every other phase by those 59 meV per atom. The crystal then just touches that mixture, and the potentials can move only as far as the mixture's own can. This describes a metastable crystal that is kept from splitting, and a potential can exceed its pure element's by that much.

Writing Δμ for a potential less the pure element's, the crystal requires 0.1154 Δμ(In) + 0.1154 Δμ(Ag) + 0.1538 Δμ(N) + 0.6154 Δμ(O) = −0.735 eV. The region's corners are these, in eV.

| Δμ(In) | Δμ(Ag) | Δμ(N) | Δμ(O) | Phases that it touches |
|---|---|---|---|---|
| −4.80 | −0.85 | −0.77 | 0.06 | In₂O₃, AgNO₃, InN₅O₁₄, O |
| −4.30 | −0.69 | 0.06 | −0.27 | In₂O₃, AgNO₃, InN₅O₁₄, N |

Two conditions are followed in full, each the mean of the corners at one extreme. O-rich, where the crystal touches In₂O₃, AgNO₃, InN₅O₁₄ and O, has Δμ = −4.80 eV for In, −0.85 eV for Ag, −0.77 eV for N and 0.06 eV for O. O-poor, where the crystal touches In₂O₃, AgNO₃, InN₅O₁₄ and N, has Δμ = −4.30 eV for In, −0.69 eV for Ag, 0.06 eV for N and −0.27 eV for O.

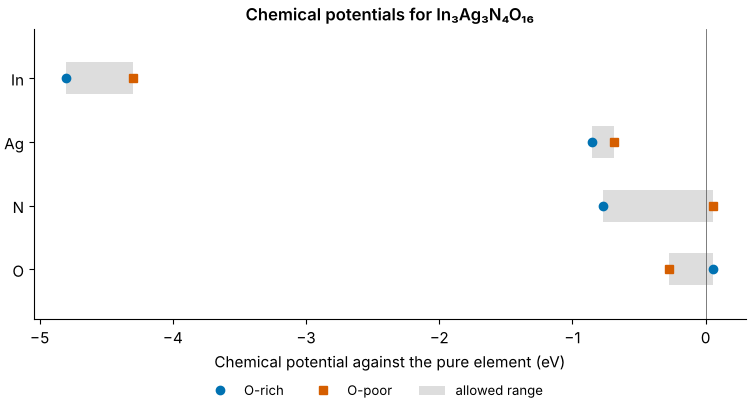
The range over which each element's chemical potential can vary, and its values under the two conditions that are used. The ranges aren't independent, since the potentials must add up to the crystal's own energy.

### Choosing each defect's site

The small cell has 26 distinct sites, and the widest corners of the atoms' Voronoi cells give 8 distinct voids. Its vectors are (3.384, 0.003, −0.013), (−1.556, 9.276, −0.006) and (−1.632, −0.860, 10.227) Å.

| Site | Fractional coordinates | In the small cell | Nearest atom (Å) |
|---|---|---|---|
| In1 | 0.549 0.738 0.571 | 1 |  |
| In2 | 0.946 0.453 0.643 | 1 |  |
| In3 | 0.247 0.096 0.619 | 1 |  |
| Ag1 | 0.811 0.541 0.277 | 1 |  |
| Ag2 | 0.543 0.643 0.929 | 1 |  |
| Ag3 | 0.023 0.079 0.111 | 1 |  |
| N1 | 0.550 0.829 0.241 | 1 |  |
| N2 | 0.993 0.389 0.011 | 1 |  |
| N3 | 0.171 0.918 0.854 | 1 |  |
| N4 | 0.317 0.273 0.380 | 1 |  |
| O1 | 0.109 0.364 0.907 | 1 |  |
| O2 | 0.822 0.237 0.645 | 1 |  |
| O3 | 0.458 0.291 0.278 | 1 |  |
| O4 | 0.668 0.956 0.587 | 1 |  |
| O5 | 0.535 0.960 0.241 | 1 |  |
| O6 | 0.170 0.148 0.404 | 1 |  |
| O7 | 0.057 0.520 0.063 | 1 |  |
| O8 | 0.811 0.293 0.069 | 1 |  |
| O9 | 0.295 0.048 0.837 | 1 |  |
| O10 | 0.036 0.888 0.957 | 1 |  |
| O11 | 0.532 0.565 0.714 | 1 |  |
| O12 | 0.698 0.766 0.155 | 1 |  |
| O13 | 0.320 0.382 0.458 | 1 |  |
| O14 | 0.967 0.625 0.509 | 1 |  |
| O15 | 0.182 0.817 0.772 | 1 |  |
| O16 | 0.415 0.756 0.328 | 1 |  |
| void 1 | 0.038 0.902 0.426 | 1 | 2.32 |
| void 2 | 0.418 0.338 0.744 | 1 | 2.15 |
| void 3 | 0.515 0.267 0.806 | 1 | 2.14 |
| void 4 | 0.080 0.850 0.506 | 1 | 2.09 |
| void 5 | 0.881 0.147 0.920 | 1 | 2.08 |
| void 6 | 0.300 0.944 0.409 | 1 | 2.04 |
| void 7 | 0.842 0.164 0.825 | 1 | 2.02 |
| void 8 | 0.075 0.939 0.341 | 1 | 2.0 |

Every vacancy, interstitial and antisite was first relaxed, shaken and neutral, in the potential PET-MAD, with the far atoms held, and the lowest site of each kind went on to DFT. Cations and anions were put on one another's sites only where their electronegativities are close. Such a potential knows no charge states, so a charged defect may prefer another site. The table gives the energy that it returned for each, in eV, with a star where the relaxation hadn't ended. The perfect supercell's was −485.477.

| Defect | Sites | Chosen |
|---|---|---|
| In vacancy | In1 −474.680; In2 −476.233*; In3 −473.398 | In2 |
| In interstitial | void 1 −488.227*; void 2 −488.373*; void 3 −488.342; void 4 −488.139; void 5 −488.673*; void 6 −487.999*; void 7 −488.567*; void 8 −488.132* | void 5 |
| In-on-Ag antisite | Ag1 −486.961*; Ag2 −486.907*; Ag3 −486.653* | Ag1 |
| In-on-N antisite | N1 −479.084*; N2 −479.651; N3 −479.006*; N4 −478.489* | N2 |
| Ag vacancy | Ag1 −481.360; Ag2 −481.594; Ag3 −481.682 | Ag3 |
| Ag interstitial | void 1 −487.636; void 2 −487.661; void 3 −487.683; void 4 −487.605; void 5 −487.937; void 6 −487.644; void 7 −487.848; void 8 −487.635 | void 5 |
| Ag-on-In antisite | In1 −480.585; In2 −480.673; In3 −481.064 | In3 |
| Ag-on-N antisite | N1 −475.688*; N2 −476.174; N3 −475.485; N4 −475.375* | N2 |
| N vacancy | N1 −473.914; N2 −473.885; N3 −473.948; N4 −473.603 | N3 |
| N interstitial | void 1 −490.545*; void 2 −490.496*; void 3 −490.417*; void 4 −490.242*; void 5 −491.820*; void 6 −491.380; void 7 −489.776*; void 8 −492.177 | void 8 |
| N-on-In antisite | In1 −483.441*; In2 −485.594; In3 −483.929* | In2 |
| N-on-Ag antisite | Ag1 −488.513*; Ag2 −487.250*; Ag3 −489.246* | Ag3 |
| N-on-O antisite | O1 −485.569; O2 −483.879; O3 −486.096*; O4 −483.870; O5 −485.714; O6 −485.658; O7 −486.016*; O8 −485.584*; O9 −485.758; O10 −486.178; O11 −484.397; O12 −485.722*; O13 −485.655; O14 −484.344; O15 −485.785; O16 −485.681 | O10 |
| O vacancy | O1 −478.856; O2 −476.324; O3 −478.690; O4 −476.398; O5 −478.940*; O6 −478.848; O7 −478.796; O8 −479.016; O9 −478.665; O10 −478.859*; O11 −476.893; O12 −478.720; O13 −478.797; O14 −476.815; O15 −478.857; O16 −478.730 | O8 |
| O interstitial | void 1 −489.525*; void 2 −489.591; void 3 −489.783*; void 4 −488.547*; void 5 −488.703; void 6 −489.097; void 7 −489.604; void 8 −489.440 | void 3 |
| O-on-N antisite | N1 −476.935*; N2 −477.993*; N3 −476.774; N4 −478.168* | N4 |

Together these 98 relaxations took 5 min of wall time on 60 CPU cores.

### How a charged supercell is read

A charged supercell has a neutralising background, and its charge meets its own images. The correction is that of Kumagai and Oba: the energy of a point charge's lattice in the permittivity above is taken away, and so is q times the constant by which the potential at the far atoms differs from that point charge's. The scatter about that constant, to which strain, shifted layers and any carrier held far from the defect also add, goes into the error bar. One thing is added to their method. A host atom whose potential misses the far atoms' median by over 1.5 V, and five times their median miss, has usually changed its charge or its bonds. So it and its nearest neighbours aren't counted among the far atoms.

Each defect's orbitals are measured from the perfect supercell's highest filled level, 2.947 eV, after aligning the two cells' mean potentials. Those well inside its gap, which ends at 2.18 eV on this scale, are listed, with the last filled and first empty ones. That highest level isn't E_v, since the supercell's one k-point misses the true band edges. In the same functional those lie at 0.04 and 1.81 eV on this scale. Atoms are numbered as in each supercell.

An orbital spans 1/Σw² atoms, where w are its shares in the atoms' spheres. The perfect supercell's highest filled and lowest empty orbitals span 13 and 47. A carrier counts as gone to a band if its orbital spans over 40% as many atoms as that band's, and lies no more than 0.35 eV into the gap from it. If the orbital closely resembles the band's own, twice that depth is allowed. An orbital that spans at most 12 atoms, and is centred within 3.2 Å of the defect, always counts as the defect's own. So does one that is mostly on a single ion, or whose band's edge is itself a level of single ions.

### The defects, one by one

Each energy's error bar adds these in quadrature, in this order: its change with the second sampling of k, the charge times the scatter of the far atoms' potentials, and the energy that the optimiser still expected to gain, or that of the last three steps where a large force was left. The sum goes up to the next 0.01 eV, unless it's within 0.003 eV of the one below, and is never under 0.01 eV. In VASP's lines F is the free energy and E0 the energy without smearing, which is the one used, and the count of steps starts again whenever the program did. Each defect's first charges were guessed from its ions' nominal charges or valence electrons, and go up to three steps towards neutral or just past it. The cheaper defects at least got a further charge where the last had a half-filled level or lost a carrier to a band, and some a second start where two charges had relaxed to different structures. Where a cation can lose or gain a lone pair, a charge two away from the nominal one was also started that way, though its carriers may have ended elsewhere, as its orbitals show. A transition level's error bar is found in the same way, from the difference of its two states' changes with k and from their other parts, over the change of charge.

The nominal charges, +3 for In, +1 for Ag, +5 for N and −2 for O, balance the formula and choose the charges and dopants that are tried. They needn't be the ions' real ones.

#### The In vacancy, on site In2

##### Charge 0

VASP printed this energy after each step of the relaxation, in eV, and then these last iterations.

```
   1 F= -.79549758E+03 E0= -.79549222E+03  d E =-.107198E-01  mag=     0.9998
   1 F= -.79607822E+03 E0= -.79607259E+03  d E =-.796078E+03  mag=     0.3259
   1 F= -.79484432E+03 E0= -.79483991E+03  d E =-.881213E-02  mag=     1.0000
   1 F= -.79663718E+03 E0= -.79663277E+03  d E =-.882698E-02  mag=     1.0000
   1 F= -.79422357E+03 E0= -.79421816E+03  d E =-.108328E-01  mag=    -0.1971
   1 F= -.79680869E+03 E0= -.79680411E+03  d E =-.916451E-02  mag=     1.0000
   1 F= -.79480934E+03 E0= -.79480588E+03  d E =-.692106E-02  mag=     1.0000
   1 F= -.79680895E+03 E0= -.79680437E+03  d E =-.915432E-02  mag=     1.0000
   1 F= -.79407445E+03 E0= -.79406938E+03  d E =-.794074E+03  mag=     1.0000
   2 F= -.79659028E+03 E0= -.79658504E+03  d E =-.796590E+03  mag=     1.0000
   3 F= -.79707196E+03 E0= -.79706741E+03  d E =-.797072E+03  mag=     1.0000
   4 F= -.79711903E+03 E0= -.79711474E+03  d E =-.797119E+03  mag=     1.0000
   5 F= -.79568166E+03 E0= -.79568165E+03  d E =-.795682E+03  mag=     1.0000
   6 F= -.79706875E+03 E0= -.79706706E+03  d E =-.797069E+03  mag=     0.9985
   7 F= -.79720471E+03 E0= -.79720136E+03  d E =-.797205E+03  mag=     1.0000
   8 F= -.79724749E+03 E0= -.79724505E+03  d E =-.797247E+03  mag=     1.0000
   9 F= -.79614794E+03 E0= -.79614794E+03  d E =-.796148E+03  mag=     1.0000
  10 F= -.79711010E+03 E0= -.79710881E+03  d E =-.797110E+03  mag=     0.9999
  11 F= -.79729879E+03 E0= -.79729778E+03  d E =-.797299E+03  mag=     1.0000
  12 F= -.79730476E+03 E0= -.79730476E+03  d E =-.797305E+03  mag=     1.0000
  13 F= -.79697736E+03 E0= -.79697736E+03  d E =-.796977E+03  mag=     1.0000
  14 F= -.79736502E+03 E0= -.79736502E+03  d E =-.797365E+03  mag=     1.0000
  15 F= -.79717285E+03 E0= -.79717285E+03  d E =-.797173E+03  mag=     1.0000
  16 F= -.79740381E+03 E0= -.79740381E+03  d E =-.797404E+03  mag=     1.0000
  17 F= -.79735542E+03 E0= -.79735542E+03  d E =-.797355E+03  mag=     1.0000
  18 F= -.79743703E+03 E0= -.79743703E+03  d E =-.797437E+03  mag=     1.0000
  19 F= -.79743183E+03 E0= -.79743183E+03  d E =-.797432E+03  mag=     1.0000
  20 F= -.79725294E+03 E0= -.79725294E+03  d E =-.797253E+03  mag=     1.0000
  21 F= -.79744591E+03 E0= -.79744591E+03  d E =-.797446E+03  mag=     1.0000
  22 F= -.79717617E+03 E0= -.79717617E+03  d E =-.797176E+03  mag=     1.0000
  23 F= -.79747227E+03 E0= -.79747227E+03  d E =-.797472E+03  mag=     1.0000
  24 F= -.79736111E+03 E0= -.79736111E+03  d E =-.797361E+03  mag=     1.0000
  25 F= -.79748714E+03 E0= -.79748714E+03  d E =-.797487E+03  mag=     1.0000
  26 F= -.79740141E+03 E0= -.79740141E+03  d E =-.797401E+03  mag=     1.0000
  27 F= -.79751085E+03 E0= -.79751085E+03  d E =-.797511E+03  mag=     1.0000
  28 F= -.79749429E+03 E0= -.79749429E+03  d E =-.797494E+03  mag=     1.0000
  29 F= -.79740899E+03 E0= -.79740899E+03  d E =-.797409E+03  mag=     1.0000
  30 F= -.79752047E+03 E0= -.79752047E+03  d E =-.797520E+03  mag=     1.0000
  31 F= -.79751831E+03 E0= -.79751831E+03  d E =-.797518E+03  mag=     1.0000
  32 F= -.79741838E+03 E0= -.79741838E+03  d E =-.797418E+03  mag=     1.0000
  33 F= -.79754112E+03 E0= -.79754112E+03  d E =-.797541E+03  mag=     1.0000
  34 F= -.79753999E+03 E0= -.79753999E+03  d E =-.797540E+03  mag=     1.0000
  35 F= -.79744664E+03 E0= -.79744664E+03  d E =-.797447E+03  mag=     1.0000
  36 F= -.79755475E+03 E0= -.79755475E+03  d E =-.797555E+03  mag=     1.0000
  37 F= -.79755689E+03 E0= -.79755689E+03  d E =-.797557E+03  mag=     1.0000
  38 F= -.79748831E+03 E0= -.79748831E+03  d E =-.797488E+03  mag=     1.0000
  39 F= -.79756785E+03 E0= -.79756785E+03  d E =-.797568E+03  mag=     1.0000
  40 F= -.79756413E+03 E0= -.79756413E+03  d E =-.797564E+03  mag=     1.0000
  41 F= -.79753707E+03 E0= -.79753707E+03  d E =-.797537E+03  mag=     1.0000
  42 F= -.79757755E+03 E0= -.79757755E+03  d E =-.797578E+03  mag=     1.0000
  43 F= -.79758168E+03 E0= -.79758168E+03  d E =-.797582E+03  mag=     1.0000
  44 F= -.79754029E+03 E0= -.79754029E+03  d E =-.797540E+03  mag=     1.0000
  45 F= -.79758922E+03 E0= -.79758922E+03  d E =-.797589E+03  mag=     1.0000
  46 F= -.79758803E+03 E0= -.79758803E+03  d E =-.797588E+03  mag=     1.0000
  47 F= -.79757430E+03 E0= -.79757430E+03  d E =-.797574E+03  mag=     1.0000
  48 F= -.79755632E+03 E0= -.79755632E+03  d E =-.797556E+03  mag=     1.0000
  49 F= -.79749607E+03 E0= -.79749607E+03  d E =-.797496E+03  mag=     1.0000
  50 F= -.79758449E+03 E0= -.79758449E+03  d E =-.797584E+03  mag=     1.0000
  51 F= -.79741568E+03 E0= -.79741568E+03  d E =-.797416E+03  mag=     1.0000
  52 F= -.79760048E+03 E0= -.79760048E+03  d E =-.797600E+03  mag=     1.0000
  53 F= -.79759360E+03 E0= -.79759360E+03  d E =-.797594E+03  mag=     1.0000
  54 F= -.79756125E+03 E0= -.79756125E+03  d E =-.797561E+03  mag=     1.0000
  55 F= -.79761140E+03 E0= -.79761140E+03  d E =-.797611E+03  mag=     1.0000
  56 F= -.79752300E+03 E0= -.79752300E+03  d E =-.797523E+03  mag=     1.0000
  57 F= -.79761729E+03 E0= -.79761729E+03  d E =-.797617E+03  mag=     1.0000
  58 F= -.79756888E+03 E0= -.79756888E+03  d E =-.797569E+03  mag=     1.0000
  59 F= -.79761873E+03 E0= -.79761873E+03  d E =-.797619E+03  mag=     1.0000
   1 F= -.79761926E+03 E0= -.79761926E+03  d E =-.971278E-20  mag=     1.0000

       N       E                     dE             d eps       ncg     rms          rms(c)
DAV:   1    -0.797619264586E+03   -0.79762E+03   -0.84021E-06   690   0.125E-02    0.886E-03
DAV:   2    -0.797619264870E+03   -0.28386E-06   -0.29596E-06   690   0.551E-03    0.884E-03
DAV:   3    -0.797619264841E+03    0.29009E-07   -0.10243E-06   600   0.322E-03
   1 F= -.79761926E+03 E0= -.79761926E+03  d E =-.971278E-20  mag=     1.0000

  free  energy   TOTEN  =      -797.61926484 eV
  energy  without entropy=     -797.61926484  energy(sigma->0) =     -797.61926484
```

It has 3 holes more than the nominal charges would give. It started from PET-MAD's structure, with the bonds round one or two ions bent to hold the extra charge, slightly shaken. In 68 steps F fell by 2.12 eV, E0 ended at −797.6193 eV, and the largest force ended at 0.544 eV/Å. The relaxation hadn't ended, with about 0.07 eV still to gain, so the energy is an upper bound. The cell's moment is 1.00 μB. The last 61 of those steps, a run of their own, and the second sampling of k took 66 min of wall time on 60 CPU cores.

Its atoms are N 1 to 12, O 13 to 60, Ag 61 to 69 and In 70 to 77. These are the relaxed atoms nearest to the defect, and any others that moved far or hold much spin, with the moments that VASP found in their spheres.

| Atom | From the defect (Å) | Offset x, y, z (Å) | Moved (Å) | Moment (μB) |
|---|---|---|---|---|
| Ag62 | 0.93 | 0.03 0.60 0.72 | 2.69 | 0.00 |
| O58 | 1.92 | 0.09 1.64 −0.98 | 0.40 | 0.00 |
| O46 | 1.92 | −0.07 −1.92 −0.10 | 0.14 | 0.76 |
| O55 | 2.30 | −1.91 1.07 0.72 | 0.19 | 0.00 |
| O23 | 2.36 | 1.95 1.01 0.86 | 0.34 | 0.00 |
| O13 | 2.37 | 0.02 −0.90 2.19 | 0.49 | 0.02 |
| O25 | 2.60 | 1.77 −0.49 −1.85 | 0.14 | 0.01 |
| O57 | 2.86 | −1.85 −0.31 −2.15 | 0.33 | 0.00 |
| In76 | 3.30 | −1.69 2.66 −0.98 | 0.25 | 0.00 |
| In70 | 3.32 | 1.84 2.70 −0.61 | 0.22 | 0.00 |
| N12 | 3.34 | −1.33 −1.26 −2.80 | 0.25 | 0.00 |
| In74 | 3.38 | −3.37 −0.04 −0.23 | 0.29 | 0.00 |
| In71 | 3.42 | 3.41 −0.06 −0.09 | 0.15 | 0.00 |
| N10 | 3.48 | −0.43 −0.70 3.39 | 0.40 | 0.00 |
| O19 | 3.86 | −0.62 0.49 3.78 | 0.63 | 0.01 |
| O47 | 3.92 | −0.54 −1.03 −3.74 | 0.37 | 0.00 |
| Ag68 | 4.20 | −2.67 1.58 2.83 | 0.49 | 0.00 |
| Ag67 | 4.25 | 0.36 1.11 −4.09 | 0.57 | 0.00 |
| O60 | 4.41 | −1.34 2.63 −3.27 | 0.66 | 0.00 |
| O52 | 4.48 | −0.67 −1.67 4.11 | 0.41 | 0.00 |
| O33 | 6.13 | 0.15 −4.11 −4.55 | 0.46 | 0.00 |
| Ag63 | 6.23 | 0.52 −3.77 4.93 | 0.45 | 0.00 |
| O49 | 6.23 | −1.94 4.72 −3.57 | 0.76 | 0.00 |
| O56 | 6.33 | −0.70 3.71 −5.08 | 0.44 | 0.00 |

VASP's levels round the last filled one were these, in eV.

```
 spin component 1
 k-point     1 :       0.1880    0.2700    0.1670
  band No.  band energies     occupation
    271       2.3245      1.00000
    272       2.3663      1.00000
    273       2.3928      1.00000
    274       2.4650      1.00000
    275       2.6089      1.00000
    276       2.6862      1.00000
    277       3.6189      0.00000
    278       4.8491      0.00000
    279       4.9199      0.00000
    280       4.9660      0.00000
    281       5.1302      0.00000
    282       5.1525      0.00000
 spin component 2
 k-point     1 :       0.1880    0.2700    0.1670
  band No.  band energies     occupation
    270       2.3250      1.00000
    271       2.3686      1.00000
    272       2.3935      1.00000
    273       2.4654      1.00000
    274       2.6091      1.00000
    275       2.6875      1.00000
    276       3.1895      0.00000
    277       3.6332      0.00000
    278       4.8603      0.00000
    279       4.9220      0.00000
    280       4.9743      0.00000
    281       5.1385      0.00000
```

The mean potential at the atoms differs from the perfect cell's so that +0.399 eV is added to each, and the perfect cell's highest filled level, 2.947 eV, is taken away. The shares are from VASP's projections on the atoms.

| Spin | Band | Level (eV) | Filling | Atoms spanned | Largest shares |
|---|---|---|---|---|---|
| up | 276 | 0.14 | 1.00 | 5.8 | Ag61 37%, O35 12%, Ag65 10% |
| up | 277 | 1.07 | 0.00 | 4.3 | Ag62 42%, O58 14%, O23 13% |
| down | 275 | 0.14 | 1.00 | 5.8 | Ag61 37%, O35 12%, Ag65 10% |
| down | 276 | 0.64 | 0.00 | 1.5 | O46 82% |
| down | 277 | 1.09 | 0.00 | 4.4 | Ag62 41%, O58 14%, O23 13% |

E_defect − E_perfect = −797.6193 − (−826.0454) = 28.426 eV.

With the second sampling of k the same atoms gave this.

```
   1 F= -.79758901E+03 E0= -.79758901E+03  d E =-.591019E-12  mag=     1.0000
```

There the difference is −797.5890 − (−825.9976) = 28.409 eV. The error bar is √(0.018² + 0.068²), which is rounded to 0.07 eV.

Against the pure elements, with E_F = 0, E_f = 28.426 + (−22.216) = 6.21 ± 0.07 eV. It becomes 6.21 + (−4.80) = 1.41 eV when O-rich and 6.21 + (−4.30) = 1.91 eV when O-poor.

##### Charge −2

VASP printed this energy after each step of the relaxation, in eV, and then these last iterations.

```
   1 F= -.78833165E+03 E0= -.78832610E+03  d E =-.110974E-01  mag=     0.2040
   1 F= -.78878707E+03 E0= -.78878358E+03  d E =-.788787E+03  mag=     1.0023
   1 F= -.78827560E+03 E0= -.78827525E+03  d E =-.693938E-03  mag=     1.0000
   1 F= -.78959582E+03 E0= -.78959276E+03  d E =-.610581E-02  mag=     1.0011
   1 F= -.78917211E+03 E0= -.78917205E+03  d E =-.126832E-03  mag=     1.0018
   1 F= -.78993178E+03 E0= -.78992696E+03  d E =-.965060E-02  mag=     0.4895
   1 F= -.78867733E+03 E0= -.78867732E+03  d E =-.191085E-04  mag=     1.0000
   1 F= -.79012329E+03 E0= -.79012324E+03  d E =-.118035E-03  mag=    -0.9799
   1 F= -.78846226E+03 E0= -.78846225E+03  d E =-.446142E-05  mag=     1.0000
   1 F= -.79032293E+03 E0= -.79032289E+03  d E =-.850254E-04  mag=     1.0000
   1 F= -.78914375E+03 E0= -.78914375E+03  d E =-.221961E-11  mag=     0.9972
   1 F= -.79035910E+03 E0= -.79035908E+03  d E =-.432836E-04  mag=     1.0001
   1 F= -.79004530E+03 E0= -.79004530E+03  d E =-.101414E-06  mag=     1.0001
   1 F= -.79043295E+03 E0= -.79043295E+03  d E =-.351645E-05  mag=     0.9999
   1 F= -.79020629E+03 E0= -.79020629E+03  d E =-.592411E-07  mag=     1.0000
   1 F= -.79049693E+03 E0= -.79049693E+03  d E =-.207743E-06  mag=     1.0000
   1 F= -.79045724E+03 E0= -.79045724E+03  d E =-.932614E-09  mag=     1.0000
   1 F= -.79053501E+03 E0= -.79053501E+03  d E =-.697178E-07  mag=     1.0000
   1 F= -.79054535E+03 E0= -.79054535E+03  d E =-.371171E-07  mag=     1.0000
   1 F= -.79030065E+03 E0= -.79030065E+03  d E =-.174571E-06  mag=     0.9999
   1 F= -.79058222E+03 E0= -.79058222E+03  d E =-.214541E-07  mag=     1.0000
   1 F= -.79054336E+03 E0= -.79054336E+03  d E =-.101089E-07  mag=     1.0000
   1 F= -.79061194E+03 E0= -.79061194E+03  d E =-.238718E-07  mag=     1.0000
   1 F= -.79065210E+03 E0= -.79065210E+03  d E =-.281166E-07  mag=     1.0000
   1 F= -.79068625E+03 E0= -.79068625E+03  d E =-.906399E-07  mag=     1.0001
   1 F= -.79065503E+03 E0= -.79065503E+03  d E =-.555799E-07  mag=     1.0002
   1 F= -.79072282E+03 E0= -.79072282E+03  d E =-.259544E-06  mag=     1.0000
   1 F= -.79064848E+03 E0= -.79064848E+03  d E =-.306007E-06  mag=     1.0000
   1 F= -.79075875E+03 E0= -.79075875E+03  d E =-.343056E-06  mag=     1.0000
   1 F= -.79078801E+03 E0= -.79078801E+03  d E =-.468882E-06  mag=     1.0001
   1 F= -.79065620E+03 E0= -.79065620E+03  d E =-.320348E-09  mag=     1.0000
   1 F= -.79074135E+03 E0= -.79074135E+03  d E =-.322621E-06  mag=     1.0000
   1 F= -.79080371E+03 E0= -.79080371E+03  d E =-.598195E-06  mag=     1.0000
   1 F= -.79075629E+03 E0= -.79075629E+03  d E =-.113473E-05  mag=     1.0000
   1 F= -.79081381E+03 E0= -.79081381E+03  d E =-.684792E-06  mag=     1.0000
   1 F= -.79081818E+03 E0= -.79081818E+03  d E =-.306968E-06  mag=     1.0000
   1 F= -.79076437E+03 E0= -.79076437E+03  d E =-.100514E-06  mag=     1.0000
   1 F= -.79082283E+03 E0= -.79082283E+03  d E =-.920203E-06  mag=     1.0000
   1 F= -.79078797E+03 E0= -.79078797E+03  d E =-.463488E-05  mag=     1.0000
   1 F= -.79081662E+03 E0= -.79081662E+03  d E =-.899301E-06  mag=     1.0000
   1 F= -.79080329E+03 E0= -.79080329E+03  d E =-.203489E-05  mag=     1.0000
   1 F= -.79077581E+03 E0= -.79077580E+03  d E =-.268274E-05  mag=     1.0000
   1 F= -.79081832E+03 E0= -.79081832E+03  d E =-.167982E-05  mag=     1.0001

       N       E                     dE             d eps       ncg     rms          rms(c)
...
DAV:   9    -0.790814363718E+03    0.48027E-02   -0.67854E-02  1792   0.549E-01    0.394E-01
DAV:  10    -0.790818585597E+03   -0.42219E-02   -0.12604E-02  1272   0.269E-01    0.348E-01
DAV:  11    -0.790818999619E+03   -0.41402E-03   -0.15138E-02  1376   0.247E-01    0.762E-01
DAV:  12    -0.790817831515E+03    0.11681E-02   -0.61958E-03  1200   0.187E-01    0.233E-01
DAV:  13    -0.790818238889E+03   -0.40737E-03   -0.95064E-04   920   0.972E-02    0.112E-01
DAV:  14    -0.790818318399E+03   -0.79510E-04   -0.29875E-04   696   0.530E-02
   1 F= -.79081832E+03 E0= -.79081832E+03  d E =-.167982E-05  mag=     1.0001

  free  energy   TOTEN  =      -790.81831840 eV
  energy  without entropy=     -790.81831672  energy(sigma->0) =     -790.81831756
```

It has 1 hole more than the nominal charges would give. It started from the perfect crystal's positions, with the bonds round one or two ions bent to hold the extra charge, slightly shaken. In 43 steps F fell by 2.49 eV, E0 ended at −790.8183 eV, and the largest force ended at 0.374 eV/Å. The cell's moment is 1.00 μB. The relaxation and the second sampling of k took 169 min of wall time on 16 CPU cores.

Its atoms are N 1 to 12, O 13 to 60, Ag 61 to 69 and In 70 to 77. These are the relaxed atoms nearest to the defect, and any others that moved far or hold much spin, with the moments that VASP found in their spheres.

| Atom | From the defect (Å) | Offset x, y, z (Å) | Moved (Å) | Moment (μB) |
|---|---|---|---|---|
| O46 | 2.13 | −0.06 −2.13 0.03 | 0.17 | 0.14 |
| O55 | 2.31 | −1.72 1.16 1.01 | 0.36 | 0.04 |
| Ag62 | 2.41 | 0.34 1.00 2.17 | 1.28 | 0.28 |
| O23 | 2.47 | 1.95 1.24 0.86 | 0.41 | 0.20 |
| O57 | 2.57 | −1.63 −0.50 −1.92 | 0.07 | 0.00 |
| O58 | 2.61 | 0.06 2.09 −1.56 | 0.41 | 0.00 |
| O25 | 2.62 | 1.71 −0.63 −1.88 | 0.18 | 0.00 |
| O13 | 2.91 | 0.13 −1.22 2.64 | 0.31 | 0.06 |
| In76 | 3.13 | −1.57 2.67 −0.51 | 0.30 | 0.00 |
| In74 | 3.20 | −3.19 0.01 0.16 | 0.25 | 0.00 |
| In70 | 3.30 | 1.74 2.72 −0.68 | 0.14 | 0.00 |
| In71 | 3.33 | 3.33 −0.02 −0.06 | 0.08 | 0.00 |
| N12 | 3.33 | −1.33 −1.44 −2.69 | 0.12 | 0.00 |
| O27 | 3.59 | 0.19 3.28 1.43 | 0.25 | 0.02 |
| N10 | 3.93 | −0.51 −1.20 3.71 | 0.33 | 0.00 |
| Ag68 | 4.21 | −2.37 1.62 3.07 | 0.31 | 0.04 |
| O19 | 4.35 | −0.72 −0.07 4.29 | 0.37 | 0.02 |
| Ag64 | 4.76 | −2.89 1.10 −3.61 | 0.52 | 0.00 |
| O35 | 4.83 | 2.52 0.37 4.11 | 0.44 | 0.00 |
| O52 | 4.86 | −0.98 −2.24 4.20 | 0.33 | 0.01 |
| Ag61 | 5.04 | 3.06 1.13 −3.84 | 0.33 | 0.02 |
| O28 | 5.08 | 1.95 3.21 −3.42 | 0.37 | 0.01 |
| O60 | 5.18 | −1.94 3.52 −3.26 | 0.47 | 0.00 |
| O24 | 5.43 | 0.93 2.53 4.71 | 0.54 | 0.00 |

VASP's levels round the last filled one were these, in eV.

```
 spin component 1
 k-point     1 :       0.1880    0.2700    0.1670
  band No.  band energies     occupation
    272       2.4107      1.00000
    273       2.4268      1.00000
    274       2.4530      1.00000
    275       2.5483      1.00000
    276       2.5963      1.00000
    277       2.6350      1.00000
    278       4.8078      0.00000
    279       4.9704      0.00000
    280       5.0700      0.00000
    281       5.1332      0.00000
    282       5.2062      0.00000
    283       5.2583      0.00000
 spin component 2
 k-point     1 :       0.1880    0.2700    0.1670
  band No.  band energies     occupation
    271       2.4761      1.00000
    272       2.4944      1.00000
    273       2.5821      1.00000
    274       2.6123      1.00000
    275       2.6427      1.00000
    276       2.8676      0.99999
    277       2.9864      0.00001
    278       4.8182      0.00000
    279       4.9769      0.00000
    280       5.0742      0.00000
    281       5.1398      0.00000
    282       5.2096      0.00000
```

The mean potential at the atoms differs from the perfect cell's so that +0.332 eV is added to each, and the perfect cell's highest filled level, 2.947 eV, is taken away. The shares are from VASP's projections on the atoms.

| Spin | Band | Level (eV) | Filling | Atoms spanned | Largest shares |
|---|---|---|---|---|---|
| up | 277 | 0.02 | 1.00 | 14.7 | Ag64 15%, Ag67 15%, Ag68 8% |
| up | 278 | 2.19 | 0.00 | 6.5 | N3 33%, O22 14%, O37 12% |
| down | 276 | 0.25 | 1.00 | 2.5 | O46 62%, Ag62 10%, O23 5% |
| down | 277 | 0.37 | 0.00 | 6 | Ag62 33%, O23 17%, O46 13% |

VASP's potentials at the atoms were these, in eV.

```
       1 -74.6478       2 -74.8278       3 -75.6097       4 -75.2793       5 -75.0213
       6 -75.0943       7 -75.2797       8 -75.2575       9 -74.9205      10 -75.0881
      11 -75.2704      12 -75.1991      13 -77.1741      14 -74.5928      15 -77.2898
      16 -74.6674      17 -76.6429      18 -77.2874      19 -77.1726      20 -76.8233
      21 -77.2827      22 -77.6203      23 -74.8004      24 -76.4688      25 -77.1773
      26 -75.0664      27 -77.6472      28 -76.6565      29 -76.7182      30 -74.5378
      31 -77.2014      32 -74.2604      33 -77.0249      34 -77.1837      35 -76.7538
      36 -77.0948      37 -77.5254      38 -77.2619      39 -74.8272      40 -76.9666
      41 -77.1676      42 -75.0020      43 -77.1396      44 -77.0796      45 -77.0040
      46 -73.5908      47 -77.1640      48 -74.6191      49 -76.9466      50 -77.1644
      51 -77.1695      52 -77.1671      53 -77.2641      54 -77.2208      55 -74.7791
      56 -76.9690      57 -77.2053      58 -74.2587      59 -77.1781      60 -76.8192
      61 -78.6663      62 -79.5647      63 -78.8248      64 -78.5861      65 -78.3162
      66 -78.5486      67 -78.7151      68 -78.9015      69 -78.8143      70-102.0793
      71-102.3341      72-101.9844      73-102.3461      74-102.3675      75-102.3716
      76-102.1218      77-101.9856
```

The point-charge model gives +0.753 eV for the images. Beyond 5.08 Å the 35 far atoms' potentials differ from the model's by +0.223 V, with a scatter of 0.211 V. So E_corr = 0.753 − (−2)(0.223) = +1.198 eV.

E_defect − E_perfect = −790.8183 − (−826.0454) = 35.227 eV.

With the second sampling of k the same atoms gave this.

```
   1 F= -.79079506E+03 E0= -.79079506E+03  d E =-.211038E-07  mag=     1.0000
```

There the difference is −790.7951 − (−825.9976) = 35.203 eV. The error bar is √(0.024² + 0.421² + 0.011²), which is rounded to 0.42 eV.

Against the pure elements, with E_F = 0, E_f = 35.227 + (1.198) + (−22.216) + (−2)(2.064) = 10.08 ± 0.42 eV. It becomes 10.08 + (−4.80) = 5.28 eV when O-rich and 10.08 + (−4.30) = 5.78 eV when O-poor.

##### Charge −3

VASP printed this energy after each step of the relaxation, in eV, and then these last iterations.

```
   1 F= -.78534210E+03 E0= -.78534210E+03  d E =-.164444E-34
   1 F= -.78566053E+03 E0= -.78566053E+03  d E =-.785661E+03
   2 F= -.78551877E+03 E0= -.78551877E+03  d E =-.785519E+03
   3 F= -.78642747E+03 E0= -.78642747E+03  d E =-.786427E+03
   4 F= -.78667994E+03 E0= -.78667994E+03  d E =-.786680E+03
   5 F= -.78456653E+03 E0= -.78456653E+03  d E =-.784567E+03
   6 F= -.78709569E+03 E0= -.78709569E+03  d E =-.787096E+03
   7 F= -.78634101E+03 E0= -.78634101E+03  d E =-.786341E+03
   8 F= -.78728876E+03 E0= -.78728876E+03  d E =-.787289E+03
   9 F= -.78650049E+03 E0= -.78650049E+03  d E =-.786500E+03
  10 F= -.78742266E+03 E0= -.78742266E+03  d E =-.787423E+03
  11 F= -.78702706E+03 E0= -.78702706E+03  d E =-.787027E+03
  12 F= -.78750508E+03 E0= -.78750508E+03  d E =-.787505E+03
  13 F= -.78731153E+03 E0= -.78731153E+03  d E =-.787312E+03
  14 F= -.78754478E+03 E0= -.78754478E+03  d E =-.787545E+03
  15 F= -.78748210E+03 E0= -.78748210E+03  d E =-.787482E+03
  16 F= -.78758872E+03 E0= -.78758872E+03  d E =-.787589E+03
  17 F= -.78757120E+03 E0= -.78757120E+03  d E =-.787571E+03
  18 F= -.78737315E+03 E0= -.78737315E+03  d E =-.787373E+03
  19 F= -.78761564E+03 E0= -.78761564E+03  d E =-.787616E+03
  20 F= -.78734947E+03 E0= -.78734947E+03  d E =-.787349E+03
  21 F= -.78764664E+03 E0= -.78764664E+03  d E =-.787647E+03
  22 F= -.78760875E+03 E0= -.78760875E+03  d E =-.787609E+03
  23 F= -.78768046E+03 E0= -.78768046E+03  d E =-.787680E+03
  24 F= -.78768748E+03 E0= -.78768748E+03  d E =-.787687E+03
  25 F= -.78751866E+03 E0= -.78751866E+03  d E =-.787519E+03
  26 F= -.78769280E+03 E0= -.78769280E+03  d E =-.787693E+03
  27 F= -.78745534E+03 E0= -.78745534E+03  d E =-.787455E+03
  28 F= -.78772759E+03 E0= -.78772759E+03  d E =-.787728E+03
  29 F= -.78765678E+03 E0= -.78765678E+03  d E =-.787657E+03
  30 F= -.78774456E+03 E0= -.78774456E+03  d E =-.787745E+03
  31 F= -.78772436E+03 E0= -.78772436E+03  d E =-.787724E+03
  32 F= -.78777126E+03 E0= -.78777126E+03  d E =-.787771E+03
  33 F= -.78775557E+03 E0= -.78775557E+03  d E =-.787756E+03
  34 F= -.78762405E+03 E0= -.78762405E+03  d E =-.787624E+03
  35 F= -.78778774E+03 E0= -.78778774E+03  d E =-.787788E+03
  36 F= -.78773036E+03 E0= -.78773036E+03  d E =-.787730E+03
  37 F= -.78780119E+03 E0= -.78780119E+03  d E =-.787801E+03
  38 F= -.78780383E+03 E0= -.78780383E+03  d E =-.787804E+03
  39 F= -.78775921E+03 E0= -.78775921E+03  d E =-.787759E+03
  40 F= -.78781876E+03 E0= -.78781876E+03  d E =-.787819E+03
  41 F= -.78777936E+03 E0= -.78777936E+03  d E =-.787779E+03
  42 F= -.78782748E+03 E0= -.78782748E+03  d E =-.787827E+03
  43 F= -.78783072E+03 E0= -.78783072E+03  d E =-.787831E+03
  44 F= -.78781414E+03 E0= -.78781414E+03  d E =-.787814E+03
  45 F= -.78781823E+03 E0= -.78781823E+03  d E =-.787818E+03
  46 F= -.78771881E+03 E0= -.78771881E+03  d E =-.787719E+03
  47 F= -.78778947E+03 E0= -.78778947E+03  d E =-.787789E+03
  48 F= -.78783785E+03 E0= -.78783785E+03  d E =-.787838E+03
  49 F= -.78783753E+03 E0= -.78783753E+03  d E =-.787838E+03
  50 F= -.78779154E+03 E0= -.78779154E+03  d E =-.787792E+03
  51 F= -.78785253E+03 E0= -.78785253E+03  d E =-.787853E+03
  52 F= -.78781131E+03 E0= -.78781131E+03  d E =-.787811E+03
  53 F= -.78785816E+03 E0= -.78785816E+03  d E =-.787858E+03
  54 F= -.78785549E+03 E0= -.78785549E+03  d E =-.787855E+03
  55 F= -.78783274E+03 E0= -.78783274E+03  d E =-.787833E+03
  56 F= -.78785562E+03 E0= -.78785562E+03  d E =-.787856E+03
  57 F= -.78785105E+03 E0= -.78785105E+03  d E =-.787851E+03
  58 F= -.78781479E+03 E0= -.78781479E+03  d E =-.787815E+03
   1 F= -.78785103E+03 E0= -.78785103E+03  d E =-.317067E-19

       N       E                     dE             d eps       ncg     rms          rms(c)
...
DAV:   5    -0.787855888689E+03   -0.16838E-03   -0.39525E-01   776   0.185E+00    0.115E+00
DAV:   6    -0.787854006282E+03    0.18824E-02   -0.63325E-02   696   0.919E-01    0.585E-01
DAV:   7    -0.787851658617E+03    0.23477E-02   -0.19753E-02   752   0.467E-01    0.333E-01
DAV:   8    -0.787851062377E+03    0.59624E-03   -0.59010E-03   792   0.265E-01    0.130E-01
DAV:   9    -0.787851050370E+03    0.12007E-04   -0.20182E-03   632   0.138E-01    0.127E-01
DAV:  10    -0.787851029152E+03    0.21218E-04   -0.37828E-04   360   0.705E-02
   1 F= -.78785103E+03 E0= -.78785103E+03  d E =-.317067E-19

  free  energy   TOTEN  =      -787.85102915 eV
  energy  without entropy=     -787.85102915  energy(sigma->0) =     -787.85102915
```

At this charge every ion could keep its nominal one. It started from the perfect crystal's positions, slightly shaken. In 60 steps F fell by 2.51 eV, E0 ended at −787.8510 eV, and the largest force ended at 0.701 eV/Å. Its electrons are even in number, and this run had no unpaired spins. The relaxation and the second sampling of k took 37 min of wall time on 16 CPU cores.

Its atoms are N 1 to 12, O 13 to 60, Ag 61 to 69 and In 70 to 77. These are the relaxed atoms nearest to the defect, and any others that moved far.

| Atom | From the defect (Å) | Offset x, y, z (Å) | Moved (Å) |
|---|---|---|---|
| O46 | 2.21 | −0.10 −2.20 −0.05 | 0.23 |
| O55 | 2.30 | −1.73 1.12 1.01 | 0.37 |
| O23 | 2.44 | 1.92 1.21 0.89 | 0.40 |
| O25 | 2.64 | 1.69 −0.69 −1.91 | 0.23 |
| O58 | 2.67 | 0.05 2.15 −1.57 | 0.46 |
| O57 | 2.68 | −1.71 −0.57 −1.99 | 0.09 |
| O13 | 2.87 | 0.04 −1.03 2.67 | 0.27 |
| Ag62 | 3.08 | 0.62 1.35 2.70 | 0.68 |
| In76 | 3.09 | −1.56 2.63 −0.44 | 0.41 |
| In74 | 3.19 | −3.19 −0.03 0.15 | 0.27 |
| In70 | 3.24 | 1.74 2.66 −0.58 | 0.25 |
| In71 | 3.26 | 3.26 −0.03 0.02 | 0.16 |
| N12 | 3.42 | −1.39 −1.54 −2.72 | 0.13 |
| Ag67 | 3.59 | 0.13 1.04 −3.44 | 0.39 |
| O47 | 3.98 | −0.61 −1.33 −3.70 | 0.30 |
| N10 | 3.98 | −0.52 −1.18 3.77 | 0.34 |
| O19 | 4.58 | −0.77 −0.16 4.51 | 0.54 |
| Ag64 | 4.71 | −2.82 1.10 −3.60 | 0.59 |
| O53 | 4.85 | −2.17 −3.82 2.05 | 0.32 |
| O52 | 4.85 | −0.90 −2.32 4.16 | 0.41 |
| O35 | 4.88 | 2.71 0.49 4.04 | 0.39 |
| Ag61 | 4.98 | 3.00 1.25 −3.77 | 0.41 |
| O20 | 5.03 | 2.30 −1.64 4.16 | 0.32 |
| O60 | 5.15 | −1.92 3.48 −3.27 | 0.43 |

These pairs are much closer than any of their kind in the perfect crystal: Ag–Ag at 2.84 Å and Ag–Ag at 2.87 Å.

VASP's levels round the last filled one were these, in eV.

```
 k-point     1 :       0.1880    0.2700    0.1670
  band No.  band energies     occupation
    272       2.5225      2.00000
    273       2.6136      2.00000
    274       2.6739      2.00000
    275       2.7468      2.00000
    276       2.8171      2.00000
    277       2.9105      2.00000
    278       4.8149      0.00000
    279       4.9217      0.00000
    280       5.0075      0.00000
    281       5.1219      0.00000
    282       5.1392      0.00000
    283       5.1831      0.00000
```

The mean potential at the atoms differs from the perfect cell's so that +0.310 eV is added to each, and the perfect cell's highest filled level, 2.947 eV, is taken away. The shares are from VASP's projections on the atoms.

| Band | Level (eV) | Filling | Atoms spanned | Largest shares |
|---|---|---|---|---|
| 275 | 0.11 | 1.00 | 10.6 | O46 17%, Ag68 17%, Ag62 10% |
| 276 | 0.18 | 1.00 | 3.6 | O46 50%, Ag62 9%, Ag68 7% |
| 277 | 0.27 | 1.00 | 5 | Ag62 40%, O23 15%, O46 11% |
| 278 | 2.18 | 0.00 | 7.4 | N3 30%, O22 13%, O37 12% |

VASP's potentials at the atoms were these, in eV.

```
       1 -74.6719       2 -74.9560       3 -75.5557       4 -75.3385       5 -75.0834
       6 -75.1075       7 -75.2762       8 -75.3048       9 -75.0006      10 -74.8776
      11 -75.3683      12 -75.2408      13 -76.8018      14 -74.5680      15 -77.3195
      16 -74.6593      17 -76.7534      18 -77.3669      19 -76.9118      20 -76.9679
      21 -77.3758      22 -77.5570      23 -74.0430      24 -76.7192      25 -77.2561
      26 -74.9476      27 -77.5786      28 -76.6548      29 -76.8271      30 -74.4647
      31 -77.2450      32 -74.2017      33 -77.0826      34 -77.2520      35 -76.9362
      36 -77.0859      37 -77.4930      38 -77.2253      39 -74.7827      40 -77.1228
      41 -77.1875      42 -74.9334      43 -77.1460      44 -77.1968      45 -77.0001
      46 -73.2283      47 -77.2301      48 -74.6108      49 -77.0100      50 -77.1445
      51 -77.1836      52 -76.9267      53 -77.2263      54 -77.3769      55 -74.3839
      56 -77.0601      57 -77.2043      58 -74.2114      59 -77.2924      60 -76.9496
      61 -78.7035      62 -78.3075      63 -79.0505      64 -78.6644      65 -78.3935
      66 -78.6751      67 -78.7760      68 -78.7982      69 -78.8235      70-101.9416
      71-102.2391      72-102.0149      73-102.3276      74-102.2808      75-102.4195
      76-102.0637      77-101.9914
```

The point-charge model gives +1.694 eV for the images. Beyond 5.08 Å the 33 far atoms' potentials differ from the model's by +0.208 V, with a scatter of 0.232 V. So E_corr = 1.694 − (−3)(0.208) = +2.317 eV.

E_defect − E_perfect = −787.8510 − (−826.0454) = 38.194 eV.

With the second sampling of k the same atoms gave this.

```
   1 F= -.78782472E+03 E0= -.78782472E+03  d E =-.160668E-20
```

There the difference is −787.8247 − (−825.9976) = 38.173 eV. The error bar is √(0.021² + 0.695² + 0.013²), which is rounded to 0.70 eV.

Against the pure elements, with E_F = 0, E_f = 38.194 + (2.317) + (−22.216) + (−3)(2.064) = 12.10 ± 0.70 eV. It becomes 12.10 + (−4.80) = 7.30 eV when O-rich and 12.10 + (−4.30) = 7.80 eV when O-poor.

##### Its transition levels

Its lowest states cross where E_F = (10.08 − (6.21))/2 = 1.94 eV, from 0 to −2 and E_F = (12.10 − (10.08))/1 = 2.02 eV, from −2 to −3. This leaves out charges −1 and +1, for which no run reached a usable energy, and which could add a level or replace one.

#### The In interstitial, from void 5

##### Charge +3

VASP printed this energy after each step of the relaxation, in eV, and then these last iterations.

```
   1 F= -.85906899E+03 E0= -.85906524E+03  d E =-.749824E-02
   1 F= -.85912753E+03 E0= -.85912753E+03  d E =-.859128E+03
   2 F= -.85908623E+03 E0= -.85908623E+03  d E =-.859086E+03
   3 F= -.85978343E+03 E0= -.85978343E+03  d E =-.859783E+03
   4 F= -.85940602E+03 E0= -.85940602E+03  d E =-.859406E+03
   5 F= -.86019163E+03 E0= -.86019163E+03  d E =-.860192E+03
   6 F= -.85917879E+03 E0= -.85917879E+03  d E =-.859179E+03
   7 F= -.86045500E+03 E0= -.86045500E+03  d E =-.860455E+03
   8 F= -.86055003E+03 E0= -.86055003E+03  d E =-.860550E+03
   9 F= -.85909965E+03 E0= -.85909965E+03  d E =-.859100E+03
  10 F= -.86047138E+03 E0= -.86047138E+03  d E =-.860471E+03
  11 F= -.86069062E+03 E0= -.86069062E+03  d E =-.860691E+03
  12 F= -.86077903E+03 E0= -.86077903E+03  d E =-.860779E+03
  13 F= -.86047405E+03 E0= -.86047405E+03  d E =-.860474E+03
  14 F= -.86088941E+03 E0= -.86088941E+03  d E =-.860889E+03
  15 F= -.86087886E+03 E0= -.86087886E+03  d E =-.860879E+03
  16 F= -.86020085E+03 E0= -.86020085E+03  d E =-.860201E+03
  17 F= -.86085115E+03 E0= -.86085115E+03  d E =-.860851E+03
  18 F= -.86099670E+03 E0= -.86099670E+03  d E =-.860997E+03
  19 F= -.86105172E+03 E0= -.86105172E+03  d E =-.861052E+03
  20 F= -.86054302E+03 E0= -.86054302E+03  d E =-.860543E+03
  21 F= -.86110150E+03 E0= -.86110150E+03  d E =-.861101E+03
  22 F= -.86095205E+03 E0= -.86095205E+03  d E =-.860952E+03
  23 F= -.86114889E+03 E0= -.86114889E+03  d E =-.861149E+03
  24 F= -.86110465E+03 E0= -.86110465E+03  d E =-.861105E+03
  25 F= -.86118143E+03 E0= -.86118143E+03  d E =-.861181E+03
  26 F= -.86119479E+03 E0= -.86119479E+03  d E =-.861195E+03
  27 F= -.86102896E+03 E0= -.86102896E+03  d E =-.861029E+03
  28 F= -.86122026E+03 E0= -.86122026E+03  d E =-.861220E+03
  29 F= -.86111356E+03 E0= -.86111356E+03  d E =-.861114E+03
  30 F= -.86124759E+03 E0= -.86124759E+03  d E =-.861248E+03
  31 F= -.86116170E+03 E0= -.86116170E+03  d E =-.861162E+03
  32 F= -.86126697E+03 E0= -.86126697E+03  d E =-.861267E+03
  33 F= -.86128055E+03 E0= -.86128055E+03  d E =-.861281E+03
  34 F= -.86120115E+03 E0= -.86120115E+03  d E =-.861201E+03
  35 F= -.86129764E+03 E0= -.86129764E+03  d E =-.861298E+03
  36 F= -.86127984E+03 E0= -.86127984E+03  d E =-.861280E+03
  37 F= -.86123579E+03 E0= -.86123579E+03  d E =-.861236E+03
  38 F= -.86131828E+03 E0= -.86131828E+03  d E =-.861318E+03
  39 F= -.86132764E+03 E0= -.86132764E+03  d E =-.861328E+03
  40 F= -.86129845E+03 E0= -.86129845E+03  d E =-.861298E+03
  41 F= -.86134609E+03 E0= -.86134609E+03  d E =-.861346E+03
  42 F= -.86136424E+03 E0= -.86136424E+03  d E =-.861364E+03
  43 F= -.86132375E+03 E0= -.86132375E+03  d E =-.861324E+03
  44 F= -.86137743E+03 E0= -.86137743E+03  d E =-.861377E+03
  45 F= -.86139092E+03 E0= -.86139092E+03  d E =-.861391E+03
  46 F= -.86133041E+03 E0= -.86133041E+03  d E =-.861330E+03
  47 F= -.86139037E+03 E0= -.86139037E+03  d E =-.861390E+03
  48 F= -.86135807E+03 E0= -.86135807E+03  d E =-.861358E+03
  49 F= -.86140560E+03 E0= -.86140560E+03  d E =-.861406E+03
  50 F= -.86140294E+03 E0= -.86140294E+03  d E =-.861403E+03
  51 F= -.86132520E+03 E0= -.86132520E+03  d E =-.861325E+03
  52 F= -.86143792E+03 E0= -.86143792E+03  d E =-.861438E+03
  53 F= -.86144828E+03 E0= -.86144828E+03  d E =-.861448E+03
  54 F= -.86143853E+03 E0= -.86143853E+03  d E =-.861439E+03
  55 F= -.86142699E+03 E0= -.86142699E+03  d E =-.861427E+03
  56 F= -.86133476E+03 E0= -.86133476E+03  d E =-.861335E+03
  57 F= -.86146206E+03 E0= -.86146206E+03  d E =-.861462E+03
  58 F= -.86141161E+03 E0= -.86141161E+03  d E =-.861412E+03
  59 F= -.86147920E+03 E0= -.86147920E+03  d E =-.861479E+03
   1 F= -.86147911E+03 E0= -.86147911E+03  d E =-.584088E-13

       N       E                     dE             d eps       ncg     rms          rms(c)
DAV:   1    -0.861479364291E+03   -0.86148E+03   -0.26006E-03   776   0.218E-01    0.101E-01
DAV:   2    -0.861479101930E+03    0.26236E-03   -0.12925E-03   704   0.137E-01    0.352E-02
DAV:   3    -0.861479117838E+03   -0.15908E-04   -0.47101E-04   432   0.532E-02    0.224E-02
DAV:   4    -0.861479110386E+03    0.74524E-05   -0.73658E-05   312   0.343E-02
   1 F= -.86147911E+03 E0= -.86147911E+03  d E =-.584088E-13

  free  energy   TOTEN  =      -861.47911039 eV
  energy  without entropy=     -861.47911039  energy(sigma->0) =     -861.47911039
```

At this charge every ion could keep its nominal one. It started from PET-MAD's structure, slightly shaken. In 61 steps F fell by 2.41 eV, E0 ended at −861.4791 eV, and the largest force ended at 0.280 eV/Å. The relaxation hadn't ended, with about 0.18 eV still to gain, so the energy is an upper bound. Its electrons are even in number, and this run had no unpaired spins. The relaxation and the second sampling of k took 39 min of wall time on 16 CPU cores.

Its atoms are N 1 to 12, O 13 to 60, Ag 61 to 69 and In 70 to 79. These are the relaxed atoms nearest to the defect, and any others that moved far.

| Atom | From the defect (Å) | Offset x, y, z (Å) | Moved (Å) |
|---|---|---|---|
| In79 (the defect's) | 0.00 | 0.00 0.00 0.00 |  |
| O46 | 2.07 | 0.43 0.44 −1.98 | 0.32 |
| O53 | 2.12 | −1.40 −1.48 −0.55 | 0.32 |
| O52 | 2.20 | 0.18 0.43 2.16 | 0.47 |
| O45 | 2.22 | −1.64 1.45 0.39 | 0.81 |
| O13 | 2.23 | 1.16 1.76 0.72 | 0.49 |
| O21 | 2.28 | 1.91 −1.22 −0.29 | 0.36 |
| N10 | 2.58 | 0.73 1.57 1.91 | 0.62 |
| O54 | 3.00 | 0.89 −2.70 0.95 | 0.59 |
| N11 | 3.00 | 1.69 −2.48 0.01 | 0.34 |
| N7 | 3.15 | −1.56 −2.73 −0.20 | 0.13 |
| N6 | 3.18 | −2.64 1.28 1.23 | 0.55 |
| In78 | 3.26 | −1.22 −0.93 −2.87 | 0.38 |
| O36 | 3.46 | −3.18 0.19 1.34 | 0.84 |
| Ag63 | 3.59 | 1.40 −1.46 2.97 | 0.71 |
| O19 | 3.78 | 0.79 2.45 2.77 | 0.93 |
| O59 | 4.11 | 2.26 −3.38 −0.63 | 0.39 |
| O51 | 4.22 | −3.00 2.31 1.86 | 0.44 |
| O33 | 4.25 | −0.76 −2.56 3.31 | 0.56 |
| Ag69 | 4.35 | −2.94 −1.61 2.77 | 0.46 |
| O15 | 4.83 | 1.76 0.40 4.49 | 0.34 |
| O49 | 5.73 | 2.23 −2.90 4.41 | 0.68 |
| O56 | 5.80 | 3.14 −4.02 2.77 | 0.56 |
| Ag61 | 5.87 | 2.86 2.78 4.30 | 0.44 |

These pairs are much closer than any of their kind in the perfect crystal: N–In at 2.58 Å and Ag–Ag at 2.84 Å.

VASP's levels round the last filled one were these, in eV.

```
 k-point     1 :       0.1880    0.2700    0.1670
  band No.  band energies     occupation
    282       3.1340      2.00000
    283       3.1606      2.00000
    284       3.2434      2.00000
    285       3.2726      2.00000
    286       3.3471      2.00000
    287       3.4738      2.00000
    288       4.8789      0.00000
    289       5.1572      0.00000
    290       5.2350      0.00000
    291       5.5418      0.00000
    292       5.6078      0.00000
    293       5.7772      0.00000
```

The mean potential at the atoms differs from the perfect cell's so that −0.254 eV is added to each, and the perfect cell's highest filled level, 2.947 eV, is taken away. The shares are from VASP's projections on the atoms.

| Band | Level (eV) | Filling | Atoms spanned | Largest shares |
|---|---|---|---|---|
| 286 | 0.15 | 1.00 | 7.1 | Ag64 34%, Ag68 8%, O40 7% |
| 287 | 0.27 | 1.00 | 5.6 | Ag61 38%, Ag64 10%, O26 8% |
| 288 | 1.68 | 0.00 | 16.8 | N10 12%, N7 11%, In79 10% |
| 289 | 1.96 | 0.00 | 9.8 | N7 24%, O38 14%, O43 10% |
| 290 | 2.03 | 0.00 | 12 | N10 18%, N11 15%, O19 9% |

VASP's potentials at the atoms were these, in eV.

```
       1 -73.8741       2 -73.9021       3 -74.3075       4 -74.6402       5 -73.7580
       6 -74.3647       7 -75.1991       8 -74.2944       9 -73.9740      10 -75.1436
      11 -75.0541      12 -74.8763      13 -77.4056      14 -74.0186      15 -76.6723
      16 -74.0327      17 -75.8920      18 -76.5661      19 -77.5471      20 -75.9623
      21 -77.3587      22 -76.4047      23 -74.2387      24 -75.8880      25 -76.6989
      26 -74.2966      27 -76.2368      28 -76.0230      29 -75.8781      30 -74.0394
      31 -76.3755      32 -74.4692      33 -75.7915      34 -76.3342      35 -76.0703
      36 -76.5000      37 -76.3791      38 -77.2944      39 -74.4168      40 -75.8204
      41 -76.2877      42 -74.4022      43 -77.1762      44 -75.7271      45 -76.5667
      46 -75.2431      47 -76.8987      48 -74.0503      49 -76.0608      50 -76.9861
      51 -76.4563      52 -77.5895      53 -77.4342      54 -77.1610      55 -74.2372
      56 -75.9754      57 -76.7954      58 -74.3466      59 -77.1751      60 -76.2130
      61 -77.4793      62 -77.6658      63 -78.0983      64 -77.6059      65 -77.7619
      66 -77.9458      67 -77.6980      68 -77.7845      69 -77.7679      70-101.5172
      71-101.5227      72-101.8708      73-101.7417      74-101.6106      75-101.4125
      76-101.4744      77-101.7358      78-101.8772      79-103.2774
```

The point-charge model gives +1.694 eV for the images. Beyond 5.08 Å the 36 far atoms' potentials differ from the model's by −0.300 V, with a scatter of 0.151 V. So E_corr = 1.694 − (+3)(−0.300) = +2.594 eV.

E_defect − E_perfect = −861.4791 − (−826.0454) = −35.434 eV.

With the second sampling of k the same atoms gave this.

```
   1 F= -.86143486E+03 E0= -.86143486E+03  d E =-.121528E-14
```

There the difference is −861.4349 − (−825.9976) = −35.437 eV. The error bar is √(0.004² + 0.452² + 0.180²), which is rounded to 0.49 eV.

Against the pure elements, with E_F = 0, E_f = −35.434 + (2.594) − (−22.216) + (+3)(2.064) = −4.43 ± 0.49 eV. It becomes −4.43 − (−4.80) = 0.37 eV when O-rich and −4.43 − (−4.30) = −0.13 eV when O-poor.

##### Charge +2

VASP printed this energy after each step of the relaxation, in eV, and then these last iterations.

```
   1 F= -.85492200E+03 E0= -.85492059E+03  d E =-.282262E-02  mag=     1.0004
   1 F= -.85561175E+03 E0= -.85561175E+03  d E =-.855612E+03  mag=     1.0001
   2 F= -.85449778E+03 E0= -.85449778E+03  d E =-.854498E+03  mag=     0.9999
   3 F= -.85615650E+03 E0= -.85615650E+03  d E =-.856156E+03  mag=     1.0000
   4 F= -.85627842E+03 E0= -.85627842E+03  d E =-.856278E+03  mag=     1.0001
   5 F= -.85435570E+03 E0= -.85435570E+03  d E =-.854356E+03  mag=     0.9999
   6 F= -.85653954E+03 E0= -.85653954E+03  d E =-.856540E+03  mag=     0.9999
   7 F= -.85602246E+03 E0= -.85602246E+03  d E =-.856022E+03  mag=     1.0001
   8 F= -.85665622E+03 E0= -.85665622E+03  d E =-.856656E+03  mag=     1.0000
   9 F= -.85535560E+03 E0= -.85535560E+03  d E =-.855356E+03  mag=     1.0000
  10 F= -.85668365E+03 E0= -.85668365E+03  d E =-.856684E+03  mag=     1.0000
  11 F= -.85588164E+03 E0= -.85588164E+03  d E =-.855882E+03  mag=     1.0000
  12 F= -.85679891E+03 E0= -.85679891E+03  d E =-.856799E+03  mag=     0.9999
  13 F= -.85564023E+03 E0= -.85564023E+03  d E =-.855640E+03  mag=     1.0000
  14 F= -.85682428E+03 E0= -.85682428E+03  d E =-.856824E+03  mag=     1.0000
  15 F= -.85624204E+03 E0= -.85624204E+03  d E =-.856242E+03  mag=     1.0000
  16 F= -.85682566E+03 E0= -.85682566E+03  d E =-.856826E+03  mag=     1.0000
  17 F= -.85655086E+03 E0= -.85655086E+03  d E =-.856551E+03  mag=     1.0000
  18 F= -.85688352E+03 E0= -.85688352E+03  d E =-.856884E+03  mag=     1.0000
  19 F= -.85629600E+03 E0= -.85629600E+03  d E =-.856296E+03  mag=     1.0000
  20 F= -.85689541E+03 E0= -.85689541E+03  d E =-.856895E+03  mag=     1.0000
  21 F= -.85672691E+03 E0= -.85672691E+03  d E =-.856727E+03  mag=     1.0000
  22 F= -.85690217E+03 E0= -.85690217E+03  d E =-.856902E+03  mag=     1.0000
  23 F= -.85665133E+03 E0= -.85665133E+03  d E =-.856651E+03  mag=     1.0000
  24 F= -.85692373E+03 E0= -.85692373E+03  d E =-.856924E+03  mag=     1.0000
  25 F= -.85681510E+03 E0= -.85681510E+03  d E =-.856815E+03  mag=     1.0000
  26 F= -.85694450E+03 E0= -.85694450E+03  d E =-.856944E+03  mag=     1.0000
  27 F= -.85681393E+03 E0= -.85681393E+03  d E =-.856814E+03  mag=     1.0000
  28 F= -.85695096E+03 E0= -.85695096E+03  d E =-.856951E+03  mag=     1.0000
  29 F= -.85684649E+03 E0= -.85684649E+03  d E =-.856846E+03  mag=     1.0000
  30 F= -.85696381E+03 E0= -.85696381E+03  d E =-.856964E+03  mag=     1.0000
  31 F= -.85687635E+03 E0= -.85687635E+03  d E =-.856876E+03  mag=     1.0000
  32 F= -.85697592E+03 E0= -.85697592E+03  d E =-.856976E+03  mag=     1.0000
  33 F= -.85695028E+03 E0= -.85695028E+03  d E =-.856950E+03  mag=     1.0000
  34 F= -.85698474E+03 E0= -.85698474E+03  d E =-.856985E+03  mag=     1.0000
  35 F= -.85698465E+03 E0= -.85698465E+03  d E =-.856985E+03  mag=     1.0000
  36 F= -.85695298E+03 E0= -.85695298E+03  d E =-.856953E+03  mag=     1.0000
  37 F= -.85699713E+03 E0= -.85699713E+03  d E =-.856997E+03  mag=     1.0000
  38 F= -.85698123E+03 E0= -.85698123E+03  d E =-.856981E+03  mag=     1.0000
  39 F= -.85696843E+03 E0= -.85696843E+03  d E =-.856968E+03  mag=     1.0000
  40 F= -.85688074E+03 E0= -.85688074E+03  d E =-.856881E+03  mag=     1.0000
  41 F= -.85700597E+03 E0= -.85700597E+03  d E =-.857006E+03  mag=     1.0000
  42 F= -.85695508E+03 E0= -.85695508E+03  d E =-.856955E+03  mag=     1.0000
  43 F= -.85702440E+03 E0= -.85702440E+03  d E =-.857024E+03  mag=     1.0000
  44 F= -.85704090E+03 E0= -.85704090E+03  d E =-.857041E+03  mag=     1.0000
  45 F= -.85700263E+03 E0= -.85700263E+03  d E =-.857003E+03  mag=     1.0000
  46 F= -.85704911E+03 E0= -.85704911E+03  d E =-.857049E+03  mag=     1.0000
  47 F= -.85704730E+03 E0= -.85704730E+03  d E =-.857047E+03  mag=     1.0000
  48 F= -.85702254E+03 E0= -.85702254E+03  d E =-.857023E+03  mag=     1.0000
  49 F= -.85705935E+03 E0= -.85705935E+03  d E =-.857059E+03  mag=     1.0000
  50 F= -.85703354E+03 E0= -.85703354E+03  d E =-.857034E+03  mag=     1.0000
  51 F= -.85706985E+03 E0= -.85706985E+03  d E =-.857070E+03  mag=     1.0000
  52 F= -.85707761E+03 E0= -.85707761E+03  d E =-.857078E+03  mag=     1.0000
  53 F= -.85704895E+03 E0= -.85704895E+03  d E =-.857049E+03  mag=     1.0000
  54 F= -.85707861E+03 E0= -.85707861E+03  d E =-.857079E+03  mag=     1.0000
  55 F= -.85707765E+03 E0= -.85707765E+03  d E =-.857078E+03  mag=     1.0000
  56 F= -.85706443E+03 E0= -.85706443E+03  d E =-.857064E+03  mag=     1.0000
  57 F= -.85702670E+03 E0= -.85702670E+03  d E =-.857027E+03  mag=     1.0000
  58 F= -.85708144E+03 E0= -.85708144E+03  d E =-.857081E+03  mag=     1.0000
  59 F= -.85709076E+03 E0= -.85709076E+03  d E =-.857091E+03  mag=     1.0000
   1 F= -.85709075E+03 E0= -.85709075E+03  d E =-.137530E-36  mag=     1.0000

       N       E                     dE             d eps       ncg     rms          rms(c)
DAV:   1    -0.857090946357E+03   -0.85709E+03   -0.20415E-03  1640   0.224E-01    0.886E-02
DAV:   2    -0.857090735604E+03    0.21075E-03   -0.76533E-04  1056   0.125E-01    0.334E-02
DAV:   3    -0.857090773758E+03   -0.38154E-04   -0.84787E-04  1168   0.679E-02    0.365E-02
DAV:   4    -0.857090754444E+03    0.19314E-04   -0.87573E-05   624   0.375E-02
   1 F= -.85709075E+03 E0= -.85709075E+03  d E =-.137530E-36  mag=     1.0000

  free  energy   TOTEN  =      -857.09075444 eV
  energy  without entropy=     -857.09075444  energy(sigma->0) =     -857.09075444
```

It has 1 electron more than the nominal charges would give. It started from PET-MAD's structure, with the bonds round one or two ions bent to hold the extra charge, slightly shaken. In 61 steps F fell by 2.17 eV, E0 ended at −857.0907 eV, and the largest force ended at 0.298 eV/Å. The relaxation hadn't ended, with about 0.10 eV still to gain, so the energy is an upper bound. The cell's moment is 1.00 μB. The relaxation and the second sampling of k took 62 min of wall time on 16 CPU cores.

Its atoms are N 1 to 12, O 13 to 60, Ag 61 to 69 and In 70 to 79. These are the relaxed atoms nearest to the defect, and any others that moved far or hold much spin, with the moments that VASP found in their spheres.

| Atom | From the defect (Å) | Offset x, y, z (Å) | Moved (Å) | Moment (μB) |
|---|---|---|---|---|
| In79 (the defect's) | 0.00 | 0.00 0.00 0.00 |  | 0.27 |
| O46 | 2.16 | 0.33 0.43 −2.09 | 0.57 | 0.03 |
| O13 | 2.21 | 0.87 2.00 0.37 | 0.65 | 0.03 |
| O53 | 2.29 | −1.56 −1.43 −0.88 | 0.25 | 0.01 |
| O45 | 2.36 | −1.93 1.35 0.13 | 0.74 | 0.02 |
| O21 | 2.53 | 1.99 −1.41 −0.68 | 0.07 | 0.02 |
| Ag63 | 2.73 | 0.86 −1.22 2.29 | 0.32 | 0.17 |
| O52 | 2.84 | −0.14 1.66 2.30 | 1.39 | 0.02 |
| N10 | 2.85 | 0.24 2.46 1.42 | 1.01 | 0.00 |
| N11 | 3.16 | 1.68 −2.63 −0.47 | 0.08 | 0.01 |
| O54 | 3.16 | 1.02 −2.94 0.55 | 0.18 | 0.03 |
| N7 | 3.23 | −1.71 −2.67 −0.58 | 0.10 | 0.03 |
| N6 | 3.33 | −2.93 1.28 0.94 | 0.45 | 0.01 |
| In78 | 3.49 | −1.35 −0.89 −3.10 | 0.20 | 0.00 |
| O20 | 3.54 | 2.98 0.41 1.87 | 0.34 | 0.00 |
| O36 | 3.73 | −3.55 0.23 1.10 | 0.62 | 0.00 |
| O19 | 3.95 | 0.00 3.67 1.46 | 1.04 | 0.01 |
| O29 | 4.02 | 3.83 1.22 0.01 | 0.41 | 0.00 |
| O33 | 4.06 | −0.97 −2.59 2.97 | 0.50 | 0.02 |
| Ag69 | 4.26 | −3.14 −1.62 2.39 | 0.48 | 0.01 |
| O51 | 4.31 | −3.27 2.36 1.53 | 0.36 | 0.01 |
| Ag68 | 4.51 | −1.97 4.05 0.23 | 0.33 | 0.00 |
| Ag62 | 4.70 | 2.33 4.08 0.21 | 0.61 | 0.01 |
| O57 | 4.86 | −1.00 1.71 −4.44 | 0.33 | 0.00 |

These pairs are much closer than any of their kind in the perfect crystal: Ag–In at 2.73 Å.

VASP's levels round the last filled one were these, in eV.

```
 spin component 1
 k-point     1 :       0.1880    0.2700    0.1670
  band No.  band energies     occupation
    283       3.0710      1.00000
    284       3.1502      1.00000
    285       3.1963      1.00000
    286       3.2689      1.00000
    287       3.3986      1.00000
    288       3.7682      1.00000
    289       5.1816      0.00000
    290       5.3567      0.00000
    291       5.5215      0.00000
    292       5.6087      0.00000
    293       5.6894      0.00000
    294       5.8221      0.00000
 spin component 2
 k-point     1 :       0.1880    0.2700    0.1670
  band No.  band energies     occupation
    282       3.0451      1.00000
    283       3.0793      1.00000
    284       3.1621      1.00000
    285       3.2046      1.00000
    286       3.2846      1.00000
    287       3.4025      1.00000
    288       4.3225      0.00000
    289       5.2458      0.00000
    290       5.4485      0.00000
    291       5.5713      0.00000
    292       5.6361      0.00000
    293       5.7218      0.00000
```

The mean potential at the atoms differs from the perfect cell's so that −0.271 eV is added to each, and the perfect cell's highest filled level, 2.947 eV, is taken away. The shares are from VASP's projections on the atoms.

| Spin | Band | Level (eV) | Filling | Atoms spanned | Largest shares |
|---|---|---|---|---|---|
| up | 287 | 0.18 | 1.00 | 3.7 | Ag61 50%, O26 9%, O35 8% |
| up | 288 | 0.55 | 1.00 | 7.1 | In79 27%, Ag63 25%, O13 4% |
| up | 289 | 1.96 | 0.00 | 5.9 | N11 34%, O54 16%, O21 12% |
| down | 287 | 0.18 | 1.00 | 3.7 | Ag61 50%, O26 9%, O35 8% |
| down | 288 | 1.10 | 0.00 | 7.2 | In79 30%, Ag63 21%, N7 4% |
| down | 289 | 2.03 | 0.00 | 6.6 | N11 32%, O54 15%, O21 11% |

VASP's potentials at the atoms were these, in eV.

```
       1 -73.9300       2 -74.0355       3 -74.2928       4 -74.6649       5 -73.8926
       6 -74.2417       7 -74.9184       8 -74.5144       9 -73.8930      10 -74.5708
      11 -75.0477      12 -74.8681      13 -76.7809      14 -74.0895      15 -76.7521
      16 -73.9914      17 -75.9417      18 -76.5605      19 -76.7108      20 -76.1358
      21 -77.2916      22 -76.3387      23 -74.2857      24 -75.9959      25 -76.7013
      26 -74.4084      27 -76.1921      28 -76.1243      29 -76.0084      30 -74.1591
      31 -76.5575      32 -74.3914      33 -75.9468      34 -76.5620      35 -76.2630
      36 -76.3671      37 -76.2922      38 -77.0893      39 -74.4664      40 -75.9355
      41 -76.5341      42 -74.4104      43 -76.9541      44 -75.8628      45 -76.3191
      46 -74.9278      47 -76.8735      48 -74.0423      49 -75.8867      50 -76.9396
      51 -76.3632      52 -76.7503      53 -77.2432      54 -77.1313      55 -74.2783
      56 -75.8325      57 -76.7776      58 -74.2790      59 -77.1137      60 -76.0343
      61 -77.5932      62 -77.7478      63 -78.7134      64 -77.7593      65 -78.0416
      66 -77.9009      67 -77.5943      68 -77.7955      69 -77.8643      70-101.5767
      71-101.5950      72-101.8671      73-101.8536      74-101.6679      75-101.5157
      76-101.5168      77-101.8060      78-101.8451      79-102.5035
```

The point-charge model gives +0.753 eV for the images. Beyond 5.08 Å the 35 far atoms' potentials differ from the model's by −0.317 V, with a scatter of 0.171 V. So E_corr = 0.753 − (+2)(−0.317) = +1.387 eV.

E_defect − E_perfect = −857.0907 − (−826.0454) = −31.045 eV.

With the second sampling of k the same atoms gave this.

```
   1 F= -.85703133E+03 E0= -.85703133E+03  d E =-.133189E-14  mag=     1.0000
```

There the difference is −857.0313 − (−825.9976) = −31.034 eV. The error bar is √(0.012² + 0.343² + 0.097²), which is rounded to 0.36 eV.

Against the pure elements, with E_F = 0, E_f = −31.045 + (1.387) − (−22.216) + (+2)(2.064) = −3.31 ± 0.36 eV. It becomes −3.31 − (−4.80) = 1.49 eV when O-rich and −3.31 − (−4.30) = 0.99 eV when O-poor.

##### Charge +1, started with one In reduced by two

VASP printed this energy after each step of the relaxation, in eV, and then these last iterations.

```
   1 F= -.84825939E+03 E0= -.84825939E+03  d E =-.476740E-37
   1 F= -.85164660E+03 E0= -.85164660E+03  d E =-.851647E+03
   2 F= -.85129003E+03 E0= -.85129003E+03  d E =-.851290E+03
   3 F= -.85202897E+03 E0= -.85202897E+03  d E =-.852029E+03
   4 F= -.85127726E+03 E0= -.85127726E+03  d E =-.851277E+03
   5 F= -.85248567E+03 E0= -.85248567E+03  d E =-.852486E+03
   6 F= -.85090646E+03 E0= -.85090646E+03  d E =-.850906E+03
   7 F= -.85261824E+03 E0= -.85261824E+03  d E =-.852618E+03
   8 F= -.85106541E+03 E0= -.85106541E+03  d E =-.851065E+03
   9 F= -.85277466E+03 E0= -.85277466E+03  d E =-.852775E+03
  10 F= -.85231107E+03 E0= -.85231107E+03  d E =-.852311E+03
  11 F= -.85286943E+03 E0= -.85286943E+03  d E =-.852869E+03
  12 F= -.85207246E+03 E0= -.85207246E+03  d E =-.852072E+03
  13 F= -.85288125E+03 E0= -.85288125E+03  d E =-.852881E+03
  14 F= -.85252642E+03 E0= -.85252642E+03  d E =-.852526E+03
  15 F= -.85294952E+03 E0= -.85294952E+03  d E =-.852950E+03
  16 F= -.85264072E+03 E0= -.85264072E+03  d E =-.852641E+03
  17 F= -.85298502E+03 E0= -.85298502E+03  d E =-.852985E+03
  18 F= -.85276590E+03 E0= -.85276590E+03  d E =-.852766E+03
  19 F= -.85299733E+03 E0= -.85299733E+03  d E =-.852997E+03
  20 F= -.85287811E+03 E0= -.85287811E+03  d E =-.852878E+03
  21 F= -.85301189E+03 E0= -.85301189E+03  d E =-.853012E+03
  22 F= -.85291206E+03 E0= -.85291206E+03  d E =-.852912E+03
  23 F= -.85301697E+03 E0= -.85301697E+03  d E =-.853017E+03
  24 F= -.85297636E+03 E0= -.85297636E+03  d E =-.852976E+03
  25 F= -.85302683E+03 E0= -.85302683E+03  d E =-.853027E+03
  26 F= -.85286559E+03 E0= -.85286559E+03  d E =-.852866E+03
  27 F= -.85303651E+03 E0= -.85303651E+03  d E =-.853037E+03
  28 F= -.85296234E+03 E0= -.85296234E+03  d E =-.852962E+03
  29 F= -.85304557E+03 E0= -.85304557E+03  d E =-.853046E+03
  30 F= -.85303097E+03 E0= -.85303097E+03  d E =-.853031E+03
  31 F= -.85300465E+03 E0= -.85300465E+03  d E =-.853005E+03
  32 F= -.85305114E+03 E0= -.85305114E+03  d E =-.853051E+03
  33 F= -.85300507E+03 E0= -.85300507E+03  d E =-.853005E+03
  34 F= -.85306157E+03 E0= -.85306157E+03  d E =-.853062E+03
  35 F= -.85306494E+03 E0= -.85306494E+03  d E =-.853065E+03
  36 F= -.85304421E+03 E0= -.85304421E+03  d E =-.853044E+03
  37 F= -.85307509E+03 E0= -.85307509E+03  d E =-.853075E+03
  38 F= -.85308662E+03 E0= -.85308662E+03  d E =-.853087E+03
  39 F= -.85305912E+03 E0= -.85305912E+03  d E =-.853059E+03
  40 F= -.85310360E+03 E0= -.85310360E+03  d E =-.853104E+03
  41 F= -.85313030E+03 E0= -.85313030E+03  d E =-.853130E+03
  42 F= -.85305896E+03 E0= -.85305896E+03  d E =-.853059E+03
  43 F= -.85304341E+03 E0= -.85304341E+03  d E =-.853043E+03
  44 F= -.85315604E+03 E0= -.85315604E+03  d E =-.853156E+03
  45 F= -.85318007E+03 E0= -.85318007E+03  d E =-.853180E+03
  46 F= -.85311862E+03 E0= -.85311862E+03  d E =-.853119E+03
  47 F= -.85320064E+03 E0= -.85320064E+03  d E =-.853201E+03
  48 F= -.85317668E+03 E0= -.85317668E+03  d E =-.853177E+03
  49 F= -.85321558E+03 E0= -.85321558E+03  d E =-.853216E+03
  50 F= -.85321431E+03 E0= -.85321431E+03  d E =-.853214E+03
  51 F= -.85314289E+03 E0= -.85314289E+03  d E =-.853143E+03
  52 F= -.85324421E+03 E0= -.85324421E+03  d E =-.853244E+03
  53 F= -.85306832E+03 E0= -.85306832E+03  d E =-.853068E+03
  54 F= -.85326198E+03 E0= -.85326198E+03  d E =-.853262E+03
  55 F= -.85326842E+03 E0= -.85326842E+03  d E =-.853268E+03
  56 F= -.85322391E+03 E0= -.85322391E+03  d E =-.853224E+03
  57 F= -.85327821E+03 E0= -.85327821E+03  d E =-.853278E+03
  58 F= -.85324142E+03 E0= -.85324142E+03  d E =-.853241E+03
  59 F= -.85328627E+03 E0= -.85328627E+03  d E =-.853286E+03
   1 F= -.85328624E+03 E0= -.85328624E+03  d E =-.281005E-28

       N       E                     dE             d eps       ncg     rms          rms(c)
DAV:   1    -0.853286337230E+03   -0.85329E+03   -0.11211E-03   656   0.161E-01    0.637E-02
DAV:   2    -0.853286214657E+03    0.12257E-03   -0.35327E-04   384   0.918E-02    0.248E-02
DAV:   3    -0.853286248364E+03   -0.33707E-04   -0.59628E-04   464   0.555E-02    0.272E-02
DAV:   4    -0.853286235438E+03    0.12926E-04   -0.72209E-05   312   0.350E-02
   1 F= -.85328624E+03 E0= -.85328624E+03  d E =-.281005E-28

  free  energy   TOTEN  =      -853.28623544 eV
  energy  without entropy=     -853.28623544  energy(sigma->0) =     -853.28623544
```

It has 2 electrons more than the nominal charges would give. It started from the atoms of charge +2, with that cation's neighbours pushed out. In 61 steps F fell by 5.03 eV, E0 ended at −853.2862 eV, and the largest force ended at 0.319 eV/Å. The relaxation hadn't ended, with about 0.11 eV still to gain, so the energy is an upper bound. Its electrons are even in number, and this run had no unpaired spins. The relaxation and the second sampling of k took 51 min of wall time on 16 CPU cores.

Its atoms are N 1 to 12, O 13 to 60, Ag 61 to 69 and In 70 to 79. These are the relaxed atoms nearest to the defect, and any others that moved far.

| Atom | From the defect (Å) | Offset x, y, z (Å) | Moved (Å) |
|---|---|---|---|
| In79 (the defect's) | 0.00 | 0.00 0.00 0.00 |  |
| O13 | 2.24 | 0.85 2.07 0.15 | 0.53 |
| O46 | 2.29 | 0.36 0.50 −2.21 | 0.56 |
| O53 | 2.40 | −1.70 −1.30 −1.07 | 0.43 |
| O45 | 2.56 | −2.10 1.47 0.00 | 0.53 |
| Ag63 | 2.61 | 0.26 −1.39 2.19 | 0.45 |
| O21 | 2.63 | 2.09 −1.35 −0.84 | 0.11 |
| O52 | 2.84 | −0.18 1.92 2.09 | 1.45 |
| N10 | 2.91 | 0.33 2.64 1.20 | 1.03 |
| N7 | 3.19 | −1.77 −2.54 −0.77 | 0.23 |
| N11 | 3.28 | 1.90 −2.60 −0.64 | 0.14 |
| O54 | 3.38 | 1.52 −2.99 0.47 | 0.33 |
| O20 | 3.40 | 2.99 0.50 1.54 | 0.17 |
| N6 | 3.43 | −2.99 1.43 0.91 | 0.34 |
| O36 | 3.79 | −3.57 0.38 1.21 | 0.42 |
| O19 | 4.09 | 0.34 3.88 1.25 | 1.19 |
| O33 | 4.72 | −0.96 −2.74 3.72 | 0.44 |
| Ag62 | 4.86 | 2.50 4.17 0.10 | 0.73 |
| O57 | 4.94 | −0.94 1.85 −4.48 | 0.36 |
| Ag67 | 5.10 | −1.35 3.05 3.86 | 0.34 |
| O18 | 5.15 | 0.15 −0.80 5.09 | 0.38 |
| O24 | 5.63 | −3.32 −3.72 2.63 | 0.60 |
| O28 | 6.13 | 0.78 4.47 4.13 | 0.43 |
| O60 | 6.30 | 1.84 −4.26 4.26 | 0.33 |

These pairs are much closer than any of their kind in the perfect crystal: Ag–In at 2.61 Å, Ag–Ag at 2.80 Å and Ag–Ag at 2.83 Å.

VASP's levels round the last filled one were these, in eV.

```
 k-point     1 :       0.1880    0.2700    0.1670
  band No.  band energies     occupation
    283       3.1198      2.00000
    284       3.1780      2.00000
    285       3.2493      2.00000
    286       3.2790      2.00000
    287       3.4088      2.00000
    288       3.5480      2.00000
    289       5.3856      0.00000
    290       5.4283      0.00000
    291       5.5703      0.00000
    292       5.6049      0.00000
    293       5.7312      0.00000
    294       5.8721      0.00000
```

The mean potential at the atoms differs from the perfect cell's so that −0.284 eV is added to each, and the perfect cell's highest filled level, 2.947 eV, is taken away. The shares are from VASP's projections on the atoms.

| Band | Level (eV) | Filling | Atoms spanned | Largest shares |
|---|---|---|---|---|
| 287 | 0.18 | 1.00 | 6.8 | Ag61 26%, Ag66 25%, O35 8% |
| 288 | 0.32 | 1.00 | 7.7 | Ag63 25%, In79 24%, Ag69 9% |
| 289 | 2.15 | 0.00 | 29.3 | N12 10%, N7 8%, N11 5% |

VASP's potentials at the atoms were these, in eV.

```
       1 -73.9277       2 -73.9137       3 -74.4535       4 -74.6885       5 -74.1086
       6 -74.1927       7 -74.6768       8 -74.5286       9 -73.7898      10 -74.5857
      11 -74.8239      12 -75.0088      13 -76.6657      14 -74.0564      15 -76.7312
      16 -74.0438      17 -75.9336      18 -76.6252      19 -76.5987      20 -75.9633
      21 -77.0543      22 -76.4810      23 -74.3620      24 -75.9710      25 -76.7390
      26 -74.3586      27 -76.3302      28 -76.0929      29 -75.8584      30 -74.2045
      31 -76.5341      32 -74.3377      33 -76.1478      34 -76.4995      35 -76.0898
      36 -76.3460      37 -76.4646      38 -76.9895      39 -74.3803      40 -76.0397
      41 -76.5200      42 -74.3771      43 -76.7473      44 -76.3154      45 -76.2551
      46 -74.7897      47 -77.0033      48 -74.0484      49 -75.8177      50 -77.0671
      51 -76.3854      52 -76.6500      53 -77.1492      54 -76.9013      55 -74.3601
      56 -75.7884      57 -76.9121      58 -74.3929      59 -76.8204      60 -75.8156
      61 -77.5217      62 -77.7505      63 -78.3093      64 -77.7528      65 -78.0472
      66 -77.5668      67 -77.6842      68 -77.8130      69 -78.0658      70-101.6524
      71-101.5991      72-101.8772      73-101.8484      74-101.7130      75-101.5883
      76-101.6221      77-101.9403      78-101.8981      79-101.9181
```

The point-charge model gives +0.188 eV for the images. Beyond 5.08 Å the 34 far atoms' potentials differ from the model's by −0.338 V, with a scatter of 0.169 V. So E_corr = 0.188 − (+1)(−0.338) = +0.526 eV.

E_defect − E_perfect = −853.2862 − (−826.0454) = −27.241 eV.

With the second sampling of k the same atoms gave this.

```
   1 F= -.85322558E+03 E0= -.85322558E+03  d E =-.136941E-26
```

There the difference is −853.2256 − (−825.9976) = −27.228 eV. The error bar is √(0.013² + 0.169² + 0.109²), which is rounded to 0.20 eV.

Against the pure elements, with E_F = 0, E_f = −27.241 + (0.526) − (−22.216) + (+1)(2.064) = −2.44 ± 0.20 eV. It becomes −2.44 − (−4.80) = 2.37 eV when O-rich and −2.44 − (−4.30) = 1.87 eV when O-poor.

##### Charge +1, another start

VASP printed this energy after each step of the relaxation, in eV, and then these last iterations.

```
   1 F= -.85239013E+03 E0= -.85239013E+03  d E =-.104064E-26
   1 F= -.84920607E+03 E0= -.84920607E+03  d E =-.849206E+03
   2 F= -.85265049E+03 E0= -.85265049E+03  d E =-.852650E+03
   3 F= -.85000667E+03 E0= -.85000667E+03  d E =-.850007E+03
   4 F= -.85266963E+03 E0= -.85266963E+03  d E =-.852670E+03
   5 F= -.85046624E+03 E0= -.85046624E+03  d E =-.850466E+03
   6 F= -.85255208E+03 E0= -.85255208E+03  d E =-.852552E+03
   7 F= -.85287944E+03 E0= -.85287944E+03  d E =-.852879E+03
   8 F= -.85267412E+03 E0= -.85267412E+03  d E =-.852674E+03
   9 F= -.85298498E+03 E0= -.85298498E+03  d E =-.852985E+03
  10 F= -.85296159E+03 E0= -.85296159E+03  d E =-.852962E+03
  11 F= -.85306146E+03 E0= -.85306146E+03  d E =-.853061E+03
  12 F= -.85302672E+03 E0= -.85302672E+03  d E =-.853027E+03
  13 F= -.85309935E+03 E0= -.85309935E+03  d E =-.853099E+03
  14 F= -.85311460E+03 E0= -.85311460E+03  d E =-.853115E+03
  15 F= -.85284177E+03 E0= -.85284177E+03  d E =-.852842E+03
  16 F= -.85312255E+03 E0= -.85312255E+03  d E =-.853123E+03
  17 F= -.85294338E+03 E0= -.85294338E+03  d E =-.852943E+03
  18 F= -.85311141E+03 E0= -.85311141E+03  d E =-.853111E+03
  19 F= -.85302282E+03 E0= -.85302282E+03  d E =-.853023E+03
  20 F= -.85315097E+03 E0= -.85315097E+03  d E =-.853151E+03
  21 F= -.85304870E+03 E0= -.85304870E+03  d E =-.853049E+03
  22 F= -.85316818E+03 E0= -.85316818E+03  d E =-.853168E+03
  23 F= -.85313863E+03 E0= -.85313863E+03  d E =-.853139E+03
  24 F= -.85318396E+03 E0= -.85318396E+03  d E =-.853184E+03
  25 F= -.85318943E+03 E0= -.85318943E+03  d E =-.853189E+03
  26 F= -.85309952E+03 E0= -.85309952E+03  d E =-.853100E+03
  27 F= -.85319489E+03 E0= -.85319489E+03  d E =-.853195E+03
  28 F= -.85309496E+03 E0= -.85309496E+03  d E =-.853095E+03
  29 F= -.85321372E+03 E0= -.85321372E+03  d E =-.853214E+03
  30 F= -.85321406E+03 E0= -.85321406E+03  d E =-.853214E+03
  31 F= -.85313957E+03 E0= -.85313957E+03  d E =-.853140E+03
  32 F= -.85322175E+03 E0= -.85322175E+03  d E =-.853222E+03
  33 F= -.85314754E+03 E0= -.85314754E+03  d E =-.853148E+03
  34 F= -.85323949E+03 E0= -.85323949E+03  d E =-.853239E+03
  35 F= -.85323475E+03 E0= -.85323475E+03  d E =-.853235E+03
  36 F= -.85320091E+03 E0= -.85320091E+03  d E =-.853201E+03
  37 F= -.85324929E+03 E0= -.85324929E+03  d E =-.853249E+03
  38 F= -.85323219E+03 E0= -.85323219E+03  d E =-.853232E+03
  39 F= -.85321462E+03 E0= -.85321462E+03  d E =-.853215E+03
  40 F= -.85317897E+03 E0= -.85317897E+03  d E =-.853179E+03
  41 F= -.85324072E+03 E0= -.85324072E+03  d E =-.853241E+03
  42 F= -.85314105E+03 E0= -.85314105E+03  d E =-.853141E+03
  43 F= -.85324778E+03 E0= -.85324778E+03  d E =-.853248E+03
  44 F= -.85319055E+03 E0= -.85319055E+03  d E =-.853191E+03
   1 F= -.85324772E+03 E0= -.85324772E+03  d E =-.140704E-17

       N       E                     dE             d eps       ncg     rms          rms(c)
...
DAV:   6    -0.853250031861E+03   -0.31029E-02   -0.89867E-02   784   0.103E+00    0.716E-01
DAV:   7    -0.853248897451E+03    0.11344E-02   -0.21108E-02   768   0.648E-01    0.627E-01
DAV:   8    -0.853248145041E+03    0.75241E-03   -0.79993E-03   840   0.352E-01    0.267E-01
DAV:   9    -0.853247738235E+03    0.40681E-03   -0.19327E-03   752   0.200E-01    0.108E-01
DAV:  10    -0.853247726807E+03    0.11428E-04   -0.18956E-03   672   0.144E-01    0.663E-02
DAV:  11    -0.853247716416E+03    0.10391E-04   -0.43874E-04   400   0.861E-02
   1 F= -.85324772E+03 E0= -.85324772E+03  d E =-.140704E-17

  free  energy   TOTEN  =      -853.24771642 eV
  energy  without entropy=     -853.24771642  energy(sigma->0) =     -853.24771642
```

It has 2 electrons more than the nominal charges would give. It started from PET-MAD's structure, slightly shaken. In 46 steps F fell by 0.86 eV, E0 ended at −853.2477 eV, and the largest force ended at 0.356 eV/Å. Its electrons are even in number, and this run had no unpaired spins. The relaxation and the second sampling of k took 56 min of wall time on 16 CPU cores.

Its atoms are N 1 to 12, O 13 to 60, Ag 61 to 69 and In 70 to 79. These are the relaxed atoms nearest to the defect, and any others that moved far.

| Atom | From the defect (Å) | Offset x, y, z (Å) | Moved (Å) |
|---|---|---|---|
| In79 (the defect's) | 0.00 | 0.00 0.00 0.00 |  |
| O13 | 2.25 | 0.87 2.07 0.11 | 0.56 |
| O46 | 2.30 | 0.36 0.50 −2.22 | 0.61 |
| O53 | 2.38 | −1.72 −1.28 −1.04 | 0.43 |
| O45 | 2.49 | −2.02 1.46 −0.01 | 0.58 |
| Ag63 | 2.61 | 0.39 −1.38 2.18 | 0.37 |
| O21 | 2.63 | 2.09 −1.33 −0.87 | 0.07 |
| O52 | 2.88 | −0.05 1.96 2.10 | 1.55 |
| N10 | 2.91 | 0.32 2.66 1.13 | 1.07 |
| N7 | 3.19 | −1.82 −2.51 −0.74 | 0.26 |
| N11 | 3.28 | 1.91 −2.58 −0.67 | 0.11 |
| N6 | 3.36 | −2.94 1.38 0.87 | 0.35 |
| O20 | 3.40 | 2.99 0.51 1.54 | 0.19 |
| O54 | 3.40 | 1.58 −2.98 0.46 | 0.36 |
| Ag69 | 3.53 | −2.36 −1.43 2.21 | 0.39 |
| O36 | 3.70 | −3.50 0.31 1.14 | 0.47 |
| O38 | 3.75 | −2.45 −2.82 0.30 | 0.35 |
| O19 | 4.05 | 0.17 3.89 1.09 | 1.22 |
| Ag68 | 4.59 | −1.99 4.13 0.17 | 0.42 |
| O49 | 4.69 | 2.14 −2.38 3.43 | 0.33 |
| O33 | 4.73 | −1.00 −2.77 3.70 | 0.47 |
| Ag62 | 4.87 | 2.49 4.18 0.10 | 0.70 |
| Ag67 | 5.05 | −1.30 3.03 3.83 | 0.35 |
| O18 | 5.13 | 0.13 −0.80 5.07 | 0.45 |

These pairs are much closer than any of their kind in the perfect crystal: Ag–In at 2.61 Å, Ag–Ag at 2.75 Å and Ag–Ag at 2.80 Å.

VASP's levels round the last filled one were these, in eV.

```
 k-point     1 :       0.1880    0.2700    0.1670
  band No.  band energies     occupation
    283       3.0641      2.00000
    284       3.1721      2.00000
    285       3.2014      2.00000
    286       3.2816      2.00000
    287       3.4091      2.00000
    288       3.5682      2.00000
    289       5.3775      0.00000
    290       5.4221      0.00000
    291       5.5583      0.00000
    292       5.5941      0.00000
    293       5.7130      0.00000
    294       5.8631      0.00000
```

The mean potential at the atoms differs from the perfect cell's so that −0.285 eV is added to each, and the perfect cell's highest filled level, 2.947 eV, is taken away. The shares are from VASP's projections on the atoms.

| Band | Level (eV) | Filling | Atoms spanned | Largest shares |
|---|---|---|---|---|
| 287 | 0.18 | 1.00 | 5 | Ag61 42%, O35 9%, Ag66 8% |
| 288 | 0.34 | 1.00 | 9.1 | In79 21%, Ag63 20%, Ag69 13% |
| 289 | 2.15 | 0.00 | 32.4 | N7 8%, N12 7%, N4 7% |

VASP's potentials at the atoms were these, in eV.

```
       1 -73.8913       2 -73.8737       3 -74.4159       4 -74.7095       5 -74.1483
       6 -74.1820       7 -74.6430       8 -74.5054       9 -73.8914      10 -74.5147
      11 -74.8467      12 -74.9946      13 -76.6349      14 -74.0871      15 -76.7990
      16 -74.0066      17 -75.9727      18 -76.6446      19 -76.6197      20 -75.9242
      21 -77.0934      22 -76.4079      23 -74.4073      24 -75.9126      25 -76.7589
      26 -74.5064      27 -76.2634      28 -75.8792      29 -75.8125      30 -74.1386
      31 -76.4861      32 -74.3806      33 -76.1673      34 -76.5413      35 -76.0228
      36 -76.3452      37 -76.4222      38 -76.9818      39 -74.4704      40 -76.0886
      41 -76.4858      42 -74.3515      43 -76.7159      44 -76.3242      45 -76.2730
      46 -74.8022      47 -76.9823      48 -74.0244      49 -75.9403      50 -77.0369
      51 -76.3808      52 -76.6429      53 -77.1225      54 -76.9208      55 -74.3096
      56 -75.8908      57 -76.9196      58 -74.3308      59 -76.8353      60 -75.9370
      61 -77.5009      62 -77.7988      63 -78.3781      64 -77.7227      65 -78.1138
      66 -77.4906      67 -77.6780      68 -77.8561      69 -78.0124      70-101.6643
      71-101.6392      72-101.8762      73-101.9381      74-101.6605      75-101.5926
      76-101.5538      77-101.9867      78-101.8567      79-101.9568
```

The point-charge model gives +0.188 eV for the images. Beyond 5.08 Å the 33 far atoms' potentials differ from the model's by −0.338 V, with a scatter of 0.183 V. So E_corr = 0.188 − (+1)(−0.338) = +0.526 eV.

E_defect − E_perfect = −853.2477 − (−826.0454) = −27.202 eV.

With the second sampling of k the same atoms gave this.

```
   1 F= -.85319823E+03 E0= -.85319823E+03  d E =-.101754E-15
```

There the difference is −853.1982 − (−825.9976) = −27.201 eV. The error bar is √(0.002² + 0.183² + 0.008²), which is rounded to 0.18 eV.

Against the pure elements, with E_F = 0, E_f = −27.202 + (0.526) − (−22.216) + (+1)(2.064) = −2.40 ± 0.18 eV. It becomes −2.40 − (−4.80) = 2.40 eV when O-rich and −2.40 − (−4.30) = 1.90 eV when O-poor. The first start shown for this charge has a formation energy lower by 0.039 eV, and that one counts.

##### Its transition levels

Its lowest states cross where E_F = (−2.44 − (−4.43))/2 = 1.00 eV, from +3 to +1.

#### The In-on-Ag antisite, on site Ag1

##### Charge +2

VASP printed this energy after each step of the relaxation, in eV, and then these last iterations.

```
   1 F= -.83510853E+03 E0= -.83510853E+03  d E =-.139665E-06
   1 F= -.83582106E+03 E0= -.83582106E+03  d E =-.835821E+03
   2 F= -.83478459E+03 E0= -.83478459E+03  d E =-.834785E+03
   3 F= -.83626854E+03 E0= -.83626854E+03  d E =-.836269E+03
   4 F= -.83598534E+03 E0= -.83598534E+03  d E =-.835985E+03
   5 F= -.83648774E+03 E0= -.83648774E+03  d E =-.836488E+03
   6 F= -.83641259E+03 E0= -.83641259E+03  d E =-.836413E+03
   7 F= -.83672112E+03 E0= -.83672112E+03  d E =-.836721E+03
   8 F= -.83598673E+03 E0= -.83598673E+03  d E =-.835987E+03
   9 F= -.83671911E+03 E0= -.83671911E+03  d E =-.836719E+03
  10 F= -.83541962E+03 E0= -.83541962E+03  d E =-.835420E+03
  11 F= -.83677933E+03 E0= -.83677933E+03  d E =-.836779E+03
  12 F= -.83652041E+03 E0= -.83652041E+03  d E =-.836520E+03
  13 F= -.83687365E+03 E0= -.83687365E+03  d E =-.836874E+03
  14 F= -.83587880E+03 E0= -.83587880E+03  d E =-.835879E+03
  15 F= -.83687588E+03 E0= -.83687588E+03  d E =-.836876E+03
  16 F= -.83641307E+03 E0= -.83641307E+03  d E =-.836413E+03
  17 F= -.83695791E+03 E0= -.83695791E+03  d E =-.836958E+03
  18 F= -.83676833E+03 E0= -.83676833E+03  d E =-.836768E+03
  19 F= -.83698489E+03 E0= -.83698489E+03  d E =-.836985E+03
  20 F= -.83686847E+03 E0= -.83686847E+03  d E =-.836868E+03
  21 F= -.83702113E+03 E0= -.83702113E+03  d E =-.837021E+03
  22 F= -.83699450E+03 E0= -.83699450E+03  d E =-.836994E+03
  23 F= -.83704791E+03 E0= -.83704791E+03  d E =-.837048E+03
  24 F= -.83706061E+03 E0= -.83706061E+03  d E =-.837061E+03
  25 F= -.83695483E+03 E0= -.83695483E+03  d E =-.836955E+03
  26 F= -.83707527E+03 E0= -.83707527E+03  d E =-.837075E+03
  27 F= -.83699653E+03 E0= -.83699653E+03  d E =-.836997E+03
  28 F= -.83709899E+03 E0= -.83709899E+03  d E =-.837099E+03
  29 F= -.83708126E+03 E0= -.83708126E+03  d E =-.837081E+03
  30 F= -.83700835E+03 E0= -.83700835E+03  d E =-.837008E+03
  31 F= -.83713190E+03 E0= -.83713190E+03  d E =-.837132E+03
  32 F= -.83710383E+03 E0= -.83710383E+03  d E =-.837104E+03
  33 F= -.83715279E+03 E0= -.83715279E+03  d E =-.837153E+03
  34 F= -.83717837E+03 E0= -.83717837E+03  d E =-.837178E+03
  35 F= -.83717981E+03 E0= -.83717981E+03  d E =-.837180E+03
  36 F= -.83716012E+03 E0= -.83716012E+03  d E =-.837160E+03
  37 F= -.83709752E+03 E0= -.83709752E+03  d E =-.837098E+03
  38 F= -.83719724E+03 E0= -.83719724E+03  d E =-.837197E+03
  39 F= -.83718189E+03 E0= -.83718189E+03  d E =-.837182E+03
  40 F= -.83717289E+03 E0= -.83717289E+03  d E =-.837173E+03
  41 F= -.83700359E+03 E0= -.83700359E+03  d E =-.837004E+03
  42 F= -.83722007E+03 E0= -.83722007E+03  d E =-.837220E+03
  43 F= -.83712687E+03 E0= -.83712687E+03  d E =-.837127E+03
  44 F= -.83721364E+03 E0= -.83721364E+03  d E =-.837214E+03
  45 F= -.83724085E+03 E0= -.83724085E+03  d E =-.837241E+03
  46 F= -.83702151E+03 E0= -.83702151E+03  d E =-.837022E+03
  47 F= -.83725467E+03 E0= -.83725467E+03  d E =-.837255E+03
  48 F= -.83718110E+03 E0= -.83718110E+03  d E =-.837181E+03
  49 F= -.83726805E+03 E0= -.83726805E+03  d E =-.837268E+03
  50 F= -.83725449E+03 E0= -.83725449E+03  d E =-.837254E+03
  51 F= -.83723142E+03 E0= -.83723142E+03  d E =-.837231E+03
  52 F= -.83727200E+03 E0= -.83727200E+03  d E =-.837272E+03
  53 F= -.83723359E+03 E0= -.83723359E+03  d E =-.837234E+03
  54 F= -.83727846E+03 E0= -.83727846E+03  d E =-.837278E+03
  55 F= -.83725929E+03 E0= -.83725929E+03  d E =-.837259E+03
  56 F= -.83726604E+03 E0= -.83726604E+03  d E =-.837266E+03
  57 F= -.83713551E+03 E0= -.83713551E+03  d E =-.837136E+03
  58 F= -.83726297E+03 E0= -.83726297E+03  d E =-.837263E+03
  59 F= -.83720961E+03 E0= -.83720961E+03  d E =-.837210E+03
   1 F= -.83726293E+03 E0= -.83726293E+03  d E =-.138493E-34
   1 F= -.83727842E+03 E0= -.83727842E+03  d E =-.160417E-33

       N       E                     dE             d eps       ncg     rms          rms(c)
...
DAV:   4    -0.837273120859E+03    0.44919E-01   -0.86202E-01   880   0.346E+00    0.158E+00
DAV:   5    -0.837278064354E+03   -0.49435E-02   -0.18753E-01   760   0.129E+00    0.856E-01
DAV:   6    -0.837280425624E+03   -0.23613E-02   -0.52507E-02   776   0.714E-01    0.514E-01
DAV:   7    -0.837279047322E+03    0.13783E-02   -0.83665E-03   648   0.318E-01    0.363E-01
DAV:   8    -0.837278478134E+03    0.56919E-03   -0.57920E-03   744   0.309E-01    0.102E-01
DAV:   9    -0.837278423377E+03    0.54757E-04   -0.11500E-03   584   0.109E-01
   1 F= -.83727842E+03 E0= -.83727842E+03  d E =-.160417E-33

  free  energy   TOTEN  =      -837.27842338 eV
  energy  without entropy=     -837.27842338  energy(sigma->0) =     -837.27842338
```

At this charge every ion could keep its nominal one. It started from the perfect crystal's positions, slightly shaken. In 62 steps F fell by 2.17 eV, E0 ended at −837.2784 eV, and the largest force ended at 0.411 eV/Å. Its electrons are even in number, and this run had no unpaired spins. The relaxation and the second sampling of k took 68 min of wall time on 16 CPU cores.

Its atoms are N 1 to 12, O 13 to 60, Ag 61 to 68 and In 69 to 78. These are the relaxed atoms nearest to the defect, and any others that moved far.

| Atom | From the defect (Å) | Offset x, y, z (Å) | Moved (Å) |
|---|---|---|---|
| In75 (the defect's) | 0.00 | 0.00 0.00 0.00 | 0.49 |
| O58 | 2.13 | −0.17 0.51 2.06 | 0.19 |
| O19 | 2.17 | 0.63 −0.08 −2.08 | 0.64 |
| O60 | 2.18 | −1.66 1.41 −0.06 | 0.65 |
| O28 | 2.22 | 1.22 1.84 0.17 | 0.30 |
| O47 | 2.27 | −1.07 −1.96 −0.41 | 0.35 |
| O25 | 2.27 | 1.25 −1.53 1.12 | 0.36 |
| O57 | 2.89 | −1.93 −1.52 1.53 | 0.20 |
| N12 | 2.97 | −1.65 −2.38 0.66 | 0.20 |
| N9 | 3.04 | −1.53 2.51 −0.76 | 0.24 |
| N4 | 3.10 | 1.73 −2.53 0.44 | 0.11 |
| O56 | 3.15 | −0.74 2.52 −1.74 | 0.34 |
| N10 | 3.21 | 0.93 −1.10 −2.87 | 0.41 |
| N1 | 3.23 | 1.90 2.51 −0.72 | 0.26 |
| O51 | 3.51 | −2.54 −0.24 −2.40 | 0.32 |
| Ag61 | 3.55 | 3.55 0.05 −0.15 | 0.47 |
| In69 | 3.57 | 1.51 1.57 2.83 | 0.32 |
| O24 | 3.57 | 2.63 1.89 −1.51 | 0.38 |
| Ag64 | 3.82 | −3.81 0.02 −0.26 | 0.30 |
| In77 | 3.84 | −0.26 −1.15 3.65 | 0.38 |
| O49 | 4.14 | −2.19 3.49 −0.41 | 0.84 |
| O13 | 4.29 | 1.50 −0.79 −3.94 | 0.59 |
| O35 | 4.80 | 4.11 −0.29 −2.46 | 0.40 |
| O40 | 4.89 | −4.22 1.90 −1.61 | 0.33 |

These pairs are much closer than any of their kind in the perfect crystal: Ag–Ag at 2.80 Å.

VASP's levels round the last filled one were these, in eV.

```
 k-point     1 :       0.1880    0.2700    0.1670
  band No.  band energies     occupation
    277       2.8280      2.00000
    278       2.8815      2.00000
    279       2.9345      2.00000
    280       3.0260      2.00000
    281       3.0766      2.00000
    282       3.2599      2.00000
    283       5.0342      0.00000
    284       5.1028      0.00000
    285       5.2863      0.00000
    286       5.3878      0.00000
    287       5.4706      0.00000
    288       5.5514      0.00000
```

The mean potential at the atoms differs from the perfect cell's so that −0.026 eV is added to each, and the perfect cell's highest filled level, 2.947 eV, is taken away. The shares are from VASP's projections on the atoms.

| Band | Level (eV) | Filling | Atoms spanned | Largest shares |
|---|---|---|---|---|
| 281 | 0.10 | 1.00 | 13.8 | Ag67 18%, Ag64 10%, O45 8% |
| 282 | 0.29 | 1.00 | 5.9 | Ag65 35%, Ag64 15%, O40 10% |
| 283 | 2.06 | 0.00 | 13.4 | N12 17%, N4 13%, In75 9% |

VASP's potentials at the atoms were these, in eV.

```
       1 -74.6619       2 -74.2423       3 -74.9578       4 -75.1154       5 -73.9815
       6 -74.0499       7 -74.8428       8 -74.7558       9 -74.6399      10 -74.7464
      11 -74.8891      12 -75.2868      13 -76.6930      14 -74.3531      15 -77.1889
      16 -74.2346      17 -76.7675      18 -77.1500      19 -76.8950      20 -76.3069
      21 -76.9524      22 -77.0079      23 -74.9809      24 -76.7721      25 -77.1465
      26 -74.7478      27 -76.9076      28 -76.7710      29 -76.1605      30 -74.3049
      31 -76.8219      32 -74.2793      33 -76.0615      34 -76.8117      35 -76.2927
      36 -76.0921      37 -77.0002      38 -76.9351      39 -74.7649      40 -76.1401
      41 -76.7622      42 -74.6304      43 -76.8141      44 -75.9333      45 -76.0018
      46 -74.4031      47 -77.3527      48 -74.2587      49 -76.6743      50 -77.3258
      51 -76.0837      52 -76.7661      53 -76.8428      54 -76.9589      55 -74.7659
      56 -76.6480      57 -77.3038      58 -75.2134      59 -76.8416      60 -77.0378
      61 -78.1738      62 -77.9928      63 -78.0486      64 -77.9274      65 -77.9237
      66 -78.3450      67 -77.8730      68 -77.9680      69-102.0874      70-102.0031
      71-101.7978      72-101.9435      73-101.9617      74-101.7624      75-103.2731
      76-102.0813      77-102.1445      78-101.8146
```

The point-charge model gives +0.753 eV for the images. Beyond 5.08 Å the 32 far atoms' potentials differ from the model's by −0.023 V, with a scatter of 0.108 V. So E_corr = 0.753 − (+2)(−0.023) = +0.799 eV.

E_defect − E_perfect = −837.2784 − (−826.0454) = −11.233 eV.

With the second sampling of k the same atoms gave this.

```
   1 F= -.83725644E+03 E0= -.83725644E+03  d E =-.286378E-38
```

There the difference is −837.2564 − (−825.9976) = −11.259 eV. The error bar is √(0.026² + 0.216² + 0.006²), which is rounded to 0.22 eV.

Against the pure elements, with E_F = 0, E_f = −11.233 + (0.799) − (−22.216) + (−21.035) + (+2)(2.064) = −5.12 ± 0.22 eV. It becomes −5.12 − (−4.80) + (−0.85) = −1.18 eV when O-rich and −5.12 − (−4.30) + (−0.69) = −1.51 eV when O-poor.

##### Charge +1, from the atoms of charge +2

VASP printed this energy after each step of the relaxation, in eV, and then these last iterations.

```
   1 F= -.83218561E+03 E0= -.83218298E+03  d E =-.527209E-02  mag=     1.0000
   1 F= -.83099264E+03 E0= -.83099264E+03  d E =-.830993E+03  mag=     0.9992
   2 F= -.83216481E+03 E0= -.83216481E+03  d E =-.832165E+03  mag=     0.9998
   3 F= -.83229644E+03 E0= -.83229644E+03  d E =-.832296E+03  mag=     1.0005
   4 F= -.83231099E+03 E0= -.83231099E+03  d E =-.832311E+03  mag=     1.0008
   5 F= -.83211955E+03 E0= -.83211955E+03  d E =-.832120E+03  mag=     1.0002
   6 F= -.83238125E+03 E0= -.83238125E+03  d E =-.832381E+03  mag=     1.0000
   7 F= -.83234994E+03 E0= -.83234994E+03  d E =-.832350E+03  mag=     1.0001
   8 F= -.83242821E+03 E0= -.83242821E+03  d E =-.832428E+03  mag=     0.9998
   9 F= -.83250567E+03 E0= -.83250567E+03  d E =-.832506E+03  mag=     1.0004
  10 F= -.83246541E+03 E0= -.83246541E+03  d E =-.832465E+03  mag=     1.0001
  11 F= -.83252576E+03 E0= -.83252576E+03  d E =-.832526E+03  mag=     1.0001
  12 F= -.83242957E+03 E0= -.83242957E+03  d E =-.832430E+03  mag=     0.9999
  13 F= -.83255232E+03 E0= -.83255232E+03  d E =-.832552E+03  mag=     0.9997
  14 F= -.83248271E+03 E0= -.83248271E+03  d E =-.832483E+03  mag=     1.0002
  15 F= -.83255201E+03 E0= -.83255201E+03  d E =-.832552E+03  mag=     1.0001
  16 F= -.83241548E+03 E0= -.83241548E+03  d E =-.832415E+03  mag=     1.0001
  17 F= -.83257667E+03 E0= -.83257667E+03  d E =-.832577E+03  mag=     1.0001
  18 F= -.83238438E+03 E0= -.83238438E+03  d E =-.832384E+03  mag=     1.0000
  19 F= -.83255011E+03 E0= -.83255011E+03  d E =-.832550E+03  mag=     1.0000
  20 F= -.83259189E+03 E0= -.83259189E+03  d E =-.832592E+03  mag=     1.0001
  21 F= -.83250767E+03 E0= -.83250767E+03  d E =-.832508E+03  mag=     0.9999
  22 F= -.83259480E+03 E0= -.83259480E+03  d E =-.832595E+03  mag=     1.0000
  23 F= -.83253769E+03 E0= -.83253769E+03  d E =-.832538E+03  mag=     1.0001
  24 F= -.83259194E+03 E0= -.83259194E+03  d E =-.832592E+03  mag=     1.0000
  25 F= -.83253386E+03 E0= -.83253386E+03  d E =-.832534E+03  mag=     1.0000
  26 F= -.83260076E+03 E0= -.83260076E+03  d E =-.832601E+03  mag=     1.0000
  27 F= -.83253577E+03 E0= -.83253577E+03  d E =-.832536E+03  mag=     1.0001
  28 F= -.83259148E+03 E0= -.83259148E+03  d E =-.832591E+03  mag=     1.0000
  29 F= -.83255414E+03 E0= -.83255414E+03  d E =-.832554E+03  mag=     1.0000
  30 F= -.83259553E+03 E0= -.83259553E+03  d E =-.832596E+03  mag=     1.0000
  31 F= -.83252579E+03 E0= -.83252579E+03  d E =-.832526E+03  mag=     1.0000
  32 F= -.83259889E+03 E0= -.83259889E+03  d E =-.832599E+03  mag=     1.0000
  33 F= -.83252490E+03 E0= -.83252490E+03  d E =-.832525E+03  mag=     1.0000
   1 F= -.83259884E+03 E0= -.83259884E+03  d E =-.890904E-18  mag=     1.0000

       N       E                     dE             d eps       ncg     rms          rms(c)
...
DAV:   4    -0.832598194439E+03   -0.72784E-02   -0.13405E+00  1824   0.433E+00    0.185E+00
DAV:   5    -0.832599401400E+03   -0.12070E-02   -0.36622E-01  1800   0.203E+00    0.107E+00
DAV:   6    -0.832600725585E+03   -0.13242E-02   -0.47273E-02  1576   0.756E-01    0.577E-01
DAV:   7    -0.832599337125E+03    0.13885E-02   -0.10498E-02  1736   0.455E-01    0.429E-01
DAV:   8    -0.832598964902E+03    0.37222E-03   -0.34840E-03  1624   0.184E-01    0.182E-01
DAV:   9    -0.832598837079E+03    0.12782E-03   -0.77988E-04   968   0.113E-01
   1 F= -.83259884E+03 E0= -.83259884E+03  d E =-.890904E-18  mag=     1.0000

  free  energy   TOTEN  =      -832.59883708 eV
  energy  without entropy=     -832.59883708  energy(sigma->0) =     -832.59883708
```

It has 1 electron more than the nominal charges would give. It started from an earlier relaxed structure of charge +2, whose atoms had ended in other places. In 35 steps F fell by 0.41 eV, E0 ended at −832.5988 eV, and the largest force ended at 0.315 eV/Å. The cell's moment is 1.00 μB. The relaxation and the second sampling of k took 52 min of wall time on 16 CPU cores.

Its atoms are N 1 to 12, O 13 to 60, Ag 61 to 68 and In 69 to 78. These are the relaxed atoms nearest to the defect, and any others that moved far or hold much spin, with the moments that VASP found in their spheres.

| Atom | From the defect (Å) | Offset x, y, z (Å) | Moved (Å) | Moment (μB) |
|---|---|---|---|---|
| In75 (the defect's) | 0.00 | 0.00 0.00 0.00 | 0.51 | 0.02 |
| O58 | 2.11 | −0.10 0.63 2.01 | 0.16 | 0.01 |
| O47 | 2.15 | −1.17 −1.76 −0.39 | 0.57 | 0.09 |
| O19 | 2.19 | 0.63 −0.03 −2.09 | 0.71 | 0.01 |
| O60 | 2.21 | −1.62 1.50 −0.09 | 0.59 | 0.00 |
| O28 | 2.25 | 1.28 1.85 0.10 | 0.32 | 0.00 |
| O25 | 2.30 | 1.32 −1.48 1.15 | 0.32 | 0.00 |
| O57 | 2.90 | −1.82 −1.45 1.74 | 0.44 | 0.08 |
| N12 | 2.99 | −1.86 −2.23 0.67 | 0.46 | 0.36 |
| N9 | 3.09 | −1.49 2.58 −0.82 | 0.24 | 0.00 |
| N4 | 3.09 | 1.80 −2.47 0.47 | 0.07 | 0.01 |
| N10 | 3.20 | 0.97 −1.05 −2.86 | 0.47 | 0.00 |
| O56 | 3.21 | −0.71 2.56 −1.80 | 0.34 | 0.00 |
| N1 | 3.29 | 1.97 2.51 −0.79 | 0.29 | 0.00 |
| O52 | 3.40 | 0.73 −2.20 −2.48 | 0.34 | 0.00 |
| O51 | 3.61 | −2.62 −0.21 −2.48 | 0.40 | 0.00 |
| In69 | 3.62 | 1.58 1.63 2.82 | 0.35 | 0.00 |
| O24 | 3.64 | 2.72 1.86 −1.56 | 0.44 | 0.00 |
| Ag61 | 3.65 | 3.65 0.10 −0.15 | 0.51 | 0.00 |
| O50 | 4.06 | −1.82 −3.53 0.82 | 0.17 | 0.17 |
| O49 | 4.19 | −2.14 3.57 −0.48 | 0.82 | 0.00 |
| O17 | 4.27 | 1.90 3.75 −0.80 | 0.31 | 0.00 |
| O13 | 4.29 | 1.53 −0.77 −3.93 | 0.63 | 0.00 |
| Ag68 | 4.55 | −1.59 −3.89 −1.74 | 0.48 | 0.00 |
| O35 | 4.77 | 4.04 −0.33 −2.51 | 0.55 | 0.00 |

These pairs are much closer than any of their kind in the perfect crystal: Ag–Ag at 2.80 Å.

VASP's levels round the last filled one were these, in eV.

```
 spin component 1
 k-point     1 :       0.1880    0.2700    0.1670
  band No.  band energies     occupation
    278       2.8575      1.00000
    279       2.8891      1.00000
    280       2.9818      1.00000
    281       3.0875      1.00000
    282       3.2357      1.00000
    283       3.8353      1.00000
    284       5.0800      0.00000
    285       5.2230      0.00000
    286       5.3197      0.00000
    287       5.4232      0.00000
    288       5.4778      0.00000
    289       5.6243      0.00000
 spin component 2
 k-point     1 :       0.1880    0.2700    0.1670
  band No.  band energies     occupation
    277       2.7389      1.00000
    278       2.8626      1.00000
    279       2.8921      1.00000
    280       2.9852      1.00000
    281       3.0909      1.00000
    282       3.2407      1.00000
    283       5.0532      0.00000
    284       5.1525      0.00000
    285       5.2948      0.00000
    286       5.3929      0.00000
    287       5.4731      0.00000
    288       5.6056      0.00000
```

The mean potential at the atoms differs from the perfect cell's so that −0.082 eV is added to each, and the perfect cell's highest filled level, 2.947 eV, is taken away. The shares are from VASP's projections on the atoms.

| Spin | Band | Level (eV) | Filling | Atoms spanned | Largest shares |
|---|---|---|---|---|---|
| up | 282 | 0.21 | 1.00 | 6.9 | Ag65 31%, Ag64 16%, O40 10% |
| up | 283 | 0.81 | 1.00 | 5.4 | N12 31%, O50 22%, O47 14% |
| up | 284 | 2.05 | 0.00 | 9.1 | N4 27%, O18 12%, O15 12% |
| down | 282 | 0.21 | 1.00 | 7 | Ag65 31%, Ag64 16%, O40 10% |
| down | 283 | 2.02 | 0.00 | 11.9 | N4 23%, O18 10%, O15 9% |

VASP's potentials at the atoms were these, in eV.

```
       1 -74.6625       2 -74.3892       3 -75.1097       4 -75.1402       5 -74.0730
       6 -73.9976       7 -74.7542       8 -74.9285       9 -74.7317      10 -74.6692
      11 -75.0287      12 -72.5488      13 -76.6006      14 -74.3346      15 -77.2051
      16 -74.2586      17 -76.7764      18 -77.1533      19 -76.8236      20 -76.4538
      21 -77.0757      22 -77.1611      23 -74.9395      24 -76.7708      25 -77.1979
      26 -74.7779      27 -77.0653      28 -76.7378      29 -76.3014      30 -74.1401
      31 -77.0007      32 -74.2282      33 -76.1143      34 -76.9819      35 -76.3949
      36 -76.0267      37 -77.1307      38 -76.8108      39 -74.8044      40 -76.2256
      41 -76.9050      42 -74.6582      43 -76.7304      44 -75.9960      45 -75.9319
      46 -74.2245      47 -76.1846      48 -74.3705      49 -76.7255      50 -75.9998
      51 -76.0621      52 -76.6600      53 -76.7284      54 -77.0747      55 -74.5912
      56 -76.7362      57 -76.2022      58 -75.2543      59 -76.9856      60 -77.0006
      61 -78.2657      62 -78.0711      63 -78.1463      64 -78.0420      65 -78.0066
      66 -78.4496      67 -77.9417      68 -77.8027      69-102.1649      70-102.0610
      71-101.8461      72-101.9418      73-101.8551      74-101.7962      75-103.0610
      76-102.1576      77-102.0366      78-101.6975
```

The point-charge model gives +0.188 eV for the images. Beyond 5.08 Å the 33 far atoms' potentials differ from the model's by −0.039 V, with a scatter of 0.153 V. So E_corr = 0.188 − (+1)(−0.039) = +0.227 eV.

E_defect − E_perfect = −832.5988 − (−826.0454) = −6.553 eV.

With the second sampling of k the same atoms gave this.

```
   1 F= -.83259177E+03 E0= -.83259177E+03  d E =-.286874E-34  mag=     1.0000
```

There the difference is −832.5918 − (−825.9976) = −6.594 eV. The error bar is √(0.041² + 0.153² + 0.008²), which is rounded to 0.16 eV.

Against the pure elements, with E_F = 0, E_f = −6.553 + (0.227) − (−22.216) + (−21.035) + (+1)(2.064) = −3.08 ± 0.16 eV. It becomes −3.08 − (−4.80) + (−0.85) = 0.86 eV when O-rich and −3.08 − (−4.30) + (−0.69) = 0.53 eV when O-poor.

##### Charge +1, another start, from the atoms of charge 0

VASP printed this energy after each step of the relaxation, in eV, and then these last iterations.

```
   1 F= -.83181671E+03 E0= -.83181671E+03  d E =-.366293E-10  mag=     1.0000
   1 F= -.83127611E+03 E0= -.83127611E+03  d E =-.831276E+03  mag=     1.0000
   2 F= -.83197695E+03 E0= -.83197695E+03  d E =-.831977E+03  mag=     0.9997
   3 F= -.83152716E+03 E0= -.83152716E+03  d E =-.831527E+03  mag=     0.9998
   4 F= -.83216068E+03 E0= -.83216068E+03  d E =-.832161E+03  mag=     0.9998
   5 F= -.83198756E+03 E0= -.83198756E+03  d E =-.831988E+03  mag=     1.0000
   6 F= -.83217320E+03 E0= -.83217320E+03  d E =-.832173E+03  mag=     1.0000
   7 F= -.83144442E+03 E0= -.83144442E+03  d E =-.831444E+03  mag=     1.0000
   8 F= -.83222364E+03 E0= -.83222364E+03  d E =-.832224E+03  mag=     1.0000
   9 F= -.83158374E+03 E0= -.83158374E+03  d E =-.831584E+03  mag=     1.0000
  10 F= -.83222582E+03 E0= -.83222582E+03  d E =-.832226E+03  mag=     1.0000
  11 F= -.83159331E+03 E0= -.83159331E+03  d E =-.831593E+03  mag=     1.0000
  12 F= -.83229295E+03 E0= -.83229295E+03  d E =-.832293E+03  mag=     1.0000
  13 F= -.83179392E+03 E0= -.83179392E+03  d E =-.831794E+03  mag=     1.0000
  14 F= -.83232014E+03 E0= -.83232014E+03  d E =-.832320E+03  mag=     1.0000
  15 F= -.83211501E+03 E0= -.83211501E+03  d E =-.832115E+03  mag=     1.0000
  16 F= -.83233865E+03 E0= -.83233865E+03  d E =-.832339E+03  mag=     1.0000
  17 F= -.83219874E+03 E0= -.83219874E+03  d E =-.832199E+03  mag=     1.0000
  18 F= -.83234327E+03 E0= -.83234327E+03  d E =-.832343E+03  mag=     1.0000
  19 F= -.83223126E+03 E0= -.83223126E+03  d E =-.832231E+03  mag=     1.0000
  20 F= -.83235425E+03 E0= -.83235425E+03  d E =-.832354E+03  mag=     1.0000
  21 F= -.83229157E+03 E0= -.83229157E+03  d E =-.832292E+03  mag=     1.0000
  22 F= -.83235816E+03 E0= -.83235816E+03  d E =-.832358E+03  mag=     1.0000
  23 F= -.83225646E+03 E0= -.83225646E+03  d E =-.832256E+03  mag=     1.0000
  24 F= -.83236240E+03 E0= -.83236240E+03  d E =-.832362E+03  mag=     1.0000
  25 F= -.83231143E+03 E0= -.83231143E+03  d E =-.832311E+03  mag=     1.0000
  26 F= -.83236755E+03 E0= -.83236755E+03  d E =-.832368E+03  mag=     1.0000
  27 F= -.83225598E+03 E0= -.83225598E+03  d E =-.832256E+03  mag=     1.0000
  28 F= -.83236043E+03 E0= -.83236043E+03  d E =-.832360E+03  mag=     1.0000
  29 F= -.83231765E+03 E0= -.83231765E+03  d E =-.832318E+03  mag=     1.0000
  30 F= -.83236801E+03 E0= -.83236801E+03  d E =-.832368E+03  mag=     1.0000
  31 F= -.83231872E+03 E0= -.83231872E+03  d E =-.832319E+03  mag=     1.0000
   1 F= -.83236790E+03 E0= -.83236790E+03  d E =-.183488E-15  mag=     1.0000

       N       E                     dE             d eps       ncg     rms          rms(c)
...
DAV:   5    -0.832369557307E+03   -0.12837E-01   -0.40686E-01  1688   0.191E+00    0.124E+00
DAV:   6    -0.832370149302E+03   -0.59200E-03   -0.65096E-02  1552   0.897E-01    0.657E-01
DAV:   7    -0.832368792265E+03    0.13570E-02   -0.17233E-02  1600   0.638E-01    0.566E-01
DAV:   8    -0.832368127323E+03    0.66494E-03   -0.50818E-03  1648   0.270E-01    0.279E-01
DAV:   9    -0.832367920274E+03    0.20705E-03   -0.12865E-03  1160   0.147E-01    0.109E-01
DAV:  10    -0.832367902955E+03    0.17319E-04   -0.82908E-04  1112   0.953E-02
   1 F= -.83236790E+03 E0= -.83236790E+03  d E =-.183488E-15  mag=     1.0000

  free  energy   TOTEN  =      -832.36790296 eV
  energy  without entropy=     -832.36790296  energy(sigma->0) =     -832.36790296
```

It has 1 electron more than the nominal charges would give. It started from an earlier relaxed structure of charge 0, whose atoms had ended in other places. In 33 steps F fell by 0.55 eV, E0 ended at −832.3679 eV, and the largest force ended at 0.385 eV/Å. The cell's moment is 1.00 μB. The relaxation and the second sampling of k took 49 min of wall time on 16 CPU cores.

Its atoms are N 1 to 12, O 13 to 60, Ag 61 to 68 and In 69 to 78. These are the relaxed atoms nearest to the defect, and any others that moved far or hold much spin, with the moments that VASP found in their spheres.

| Atom | From the defect (Å) | Offset x, y, z (Å) | Moved (Å) | Moment (μB) |
|---|---|---|---|---|
| In75 (the defect's) | 0.00 | 0.00 0.00 0.00 | 0.67 | 0.37 |
| O58 | 2.16 | −0.36 0.37 2.10 | 0.20 | 0.05 |
| O60 | 2.29 | −1.89 1.29 0.02 | 0.64 | 0.03 |
| O28 | 2.44 | 0.86 2.28 0.05 | 0.55 | 0.05 |
| O47 | 2.49 | −1.08 −2.22 −0.28 | 0.41 | 0.04 |
| O25 | 2.68 | 1.34 −1.85 1.41 | 0.18 | 0.02 |
| Ag61 | 2.84 | 2.82 −0.13 −0.29 | 0.12 | 0.09 |
| N9 | 3.06 | −1.81 2.36 −0.74 | 0.17 | 0.00 |
| O19 | 3.11 | 0.65 0.05 −3.04 | 0.56 | 0.02 |
| O56 | 3.12 | −1.14 2.28 −1.80 | 0.33 | 0.00 |
| O57 | 3.14 | −2.31 −1.61 1.39 | 0.21 | 0.00 |
| O52 | 3.17 | 0.33 −2.01 −2.42 | 0.46 | 0.01 |
| N12 | 3.22 | −1.90 −2.53 0.64 | 0.22 | 0.00 |
| N1 | 3.25 | 1.56 2.70 −0.92 | 0.22 | 0.00 |
| In69 | 3.57 | 1.24 1.43 3.02 | 0.44 | 0.00 |
| In77 | 4.05 | −0.51 −1.33 3.79 | 0.43 | 0.00 |
| O49 | 4.16 | −2.37 3.39 −0.37 | 0.66 | 0.00 |
| Ag67 | 4.36 | −1.37 1.13 −3.98 | 0.34 | 0.00 |
| O17 | 4.36 | 1.47 3.90 −1.29 | 0.50 | 0.01 |
| O13 | 4.83 | 1.13 −1.60 −4.41 | 0.36 | 0.01 |
| Ag62 | 4.86 | 2.77 1.24 −3.79 | 0.47 | 0.00 |
| Ag68 | 4.87 | −1.70 −4.10 −2.00 | 0.48 | 0.00 |
| Ag66 | 5.31 | −0.58 4.87 −2.03 | 0.30 | 0.00 |

These pairs are much closer than any of their kind in the perfect crystal: Ag–In at 2.84 Å.

VASP's levels round the last filled one were these, in eV.

```
 spin component 1
 k-point     1 :       0.1880    0.2700    0.1670
  band No.  band energies     occupation
    278       2.7575      1.00000
    279       2.8623      1.00000
    280       2.8898      1.00000
    281       2.9791      1.00000
    282       3.0632      1.00000
    283       3.6792      1.00000
    284       5.2015      0.00000
    285       5.2925      0.00000
    286       5.4095      0.00000
    287       5.4596      0.00000
    288       5.5026      0.00000
    289       5.5771      0.00000
 spin component 2
 k-point     1 :       0.1880    0.2700    0.1670
  band No.  band energies     occupation
    277       2.7336      1.00000
    278       2.7707      1.00000
    279       2.8776      1.00000
    280       2.9002      1.00000
    281       2.9895      1.00000
    282       3.0665      1.00000
    283       4.3956      0.00000
    284       5.2266      0.00000
    285       5.3007      0.00000
    286       5.4453      0.00000
    287       5.4782      0.00000
    288       5.5210      0.00000
```

The mean potential at the atoms differs from the perfect cell's so that −0.061 eV is added to each, and the perfect cell's highest filled level, 2.947 eV, is taken away. The shares are from VASP's projections on the atoms.

| Spin | Band | Level (eV) | Filling | Atoms spanned | Largest shares |
|---|---|---|---|---|---|
| up | 283 | 0.67 | 1.00 | 5.4 | In75 39%, Ag61 16%, O28 5% |
| up | 284 | 2.19 | 0.00 | 28.7 | N4 11%, N7 6%, O18 5% |
| down | 282 | 0.06 | 1.00 | 8.3 | Ag64 21%, Ag68 17%, Ag67 13% |
| down | 283 | 1.39 | 0.00 | 5.6 | In75 39%, Ag61 12%, O58 5% |

VASP's potentials at the atoms were these, in eV.

```
       1 -74.4422       2 -74.1944       3 -74.8822       4 -74.9173       5 -74.2663
       6 -74.1335       7 -75.0702       8 -74.8928       9 -74.6203      10 -74.4047
      11 -74.8855      12 -74.9453      13 -76.4251      14 -74.2884      15 -76.9885
      16 -74.2866      17 -76.4738      18 -76.9699      19 -76.4399      20 -76.2239
      21 -76.9594      22 -76.8712      23 -74.9684      24 -76.5110      25 -76.9183
      26 -74.7176      27 -76.8763      28 -76.4514      29 -76.1195      30 -74.2807
      31 -76.8920      32 -74.2804      33 -76.3555      34 -76.9172      35 -76.2748
      36 -76.1814      37 -76.8186      38 -77.1671      39 -74.5755      40 -76.2012
      41 -76.8691      42 -74.5897      43 -77.0496      44 -76.2910      45 -76.0673
      46 -74.1697      47 -76.9669      48 -74.3341      49 -76.5965      50 -76.9048
      51 -76.2654      52 -76.4349      53 -77.1051      54 -76.9592      55 -74.7194
      56 -76.6462      57 -76.9672      58 -75.1035      59 -76.8322      60 -76.9352
      61 -78.5364      62 -78.1363      63 -78.3533      64 -77.7973      65 -78.0731
      66 -78.1616      67 -77.8840      68 -78.0730      69-102.1218      70-101.9715
      71-101.8326      72-101.9153      73-101.9016      74-101.8038      75-102.6151
      76-102.1029      77-102.0266      78-101.8420
```

The point-charge model gives +0.188 eV for the images. Beyond 5.08 Å the 33 far atoms' potentials differ from the model's by −0.058 V, with a scatter of 0.083 V. So E_corr = 0.188 − (+1)(−0.058) = +0.246 eV.

E_defect − E_perfect = −832.3679 − (−826.0454) = −6.323 eV.

With the second sampling of k the same atoms gave this.

```
   1 F= -.83233182E+03 E0= -.83233182E+03  d E =-.319819E-11  mag=     1.0000
```

There the difference is −832.3318 − (−825.9976) = −6.334 eV. The error bar is √(0.012² + 0.083² + 0.006²), which is rounded to 0.09 eV.

Against the pure elements, with E_F = 0, E_f = −6.323 + (0.246) − (−22.216) + (−21.035) + (+1)(2.064) = −2.83 ± 0.09 eV. It becomes −2.83 − (−4.80) + (−0.85) = 1.11 eV when O-rich and −2.83 − (−4.30) + (−0.69) = 0.78 eV when O-poor. The first start shown for this charge has a formation energy lower by 0.250 eV, and that one counts.

##### Charge +1, another start

VASP printed this energy after each step of the relaxation, in eV, and then these last iterations.

```
   1 F= -.83066673E+03 E0= -.83066673E+03  d E =-.767433E-19  mag=     1.0000
   1 F= -.83141896E+03 E0= -.83141896E+03  d E =-.831419E+03  mag=     1.0000
   2 F= -.83111658E+03 E0= -.83111658E+03  d E =-.831117E+03  mag=     1.0001
   3 F= -.83184453E+03 E0= -.83184453E+03  d E =-.831845E+03  mag=     1.0000
   4 F= -.83038830E+03 E0= -.83038830E+03  d E =-.830388E+03  mag=     0.9999
   5 F= -.83194863E+03 E0= -.83194863E+03  d E =-.831949E+03  mag=     1.0001
   6 F= -.83143230E+03 E0= -.83143230E+03  d E =-.831432E+03  mag=     0.9999
   7 F= -.83207345E+03 E0= -.83207345E+03  d E =-.832073E+03  mag=     1.0000
   8 F= -.83182705E+03 E0= -.83182705E+03  d E =-.831827E+03  mag=     1.0000
   9 F= -.83211112E+03 E0= -.83211112E+03  d E =-.832111E+03  mag=     1.0000
  10 F= -.83196330E+03 E0= -.83196330E+03  d E =-.831963E+03  mag=     1.0000
  11 F= -.83215154E+03 E0= -.83215154E+03  d E =-.832152E+03  mag=     1.0000
  12 F= -.83197571E+03 E0= -.83197571E+03  d E =-.831976E+03  mag=     1.0000
  13 F= -.83215265E+03 E0= -.83215265E+03  d E =-.832153E+03  mag=     1.0000
  14 F= -.83191255E+03 E0= -.83191255E+03  d E =-.831913E+03  mag=     1.0000
  15 F= -.83217579E+03 E0= -.83217579E+03  d E =-.832176E+03  mag=     1.0000
  16 F= -.83206124E+03 E0= -.83206124E+03  d E =-.832061E+03  mag=     1.0000
  17 F= -.83220245E+03 E0= -.83220245E+03  d E =-.832202E+03  mag=     1.0000
  18 F= -.83201441E+03 E0= -.83201441E+03  d E =-.832014E+03  mag=     1.0000
  19 F= -.83221213E+03 E0= -.83221213E+03  d E =-.832212E+03  mag=     1.0000
  20 F= -.83198225E+03 E0= -.83198225E+03  d E =-.831982E+03  mag=     1.0000
  21 F= -.83222446E+03 E0= -.83222446E+03  d E =-.832224E+03  mag=     1.0000
  22 F= -.83214954E+03 E0= -.83214954E+03  d E =-.832150E+03  mag=     1.0000
  23 F= -.83223145E+03 E0= -.83223145E+03  d E =-.832231E+03  mag=     1.0000
  24 F= -.83217212E+03 E0= -.83217212E+03  d E =-.832172E+03  mag=     1.0000
  25 F= -.83223387E+03 E0= -.83223387E+03  d E =-.832234E+03  mag=     1.0000
  26 F= -.83213777E+03 E0= -.83213777E+03  d E =-.832138E+03  mag=     1.0000
  27 F= -.83223345E+03 E0= -.83223345E+03  d E =-.832233E+03  mag=     1.0000
  28 F= -.83219033E+03 E0= -.83219033E+03  d E =-.832190E+03  mag=     1.0000
  29 F= -.83223920E+03 E0= -.83223920E+03  d E =-.832239E+03  mag=     1.0000
  30 F= -.83219886E+03 E0= -.83219886E+03  d E =-.832199E+03  mag=     1.0000
  31 F= -.83224180E+03 E0= -.83224180E+03  d E =-.832242E+03  mag=     1.0000
  32 F= -.83222192E+03 E0= -.83222192E+03  d E =-.832222E+03  mag=     1.0000
  33 F= -.83221588E+03 E0= -.83221588E+03  d E =-.832216E+03  mag=     1.0000
  34 F= -.83208586E+03 E0= -.83208586E+03  d E =-.832086E+03  mag=     1.0000
  35 F= -.83223353E+03 E0= -.83223353E+03  d E =-.832234E+03  mag=     1.0000
  36 F= -.83218863E+03 E0= -.83218863E+03  d E =-.832189E+03  mag=     1.0000
   1 F= -.83223345E+03 E0= -.83223345E+03  d E =-.330136E-22  mag=     1.0000

       N       E                     dE             d eps       ncg     rms          rms(c)
...
DAV:   6    -0.832235633862E+03   -0.41326E-03   -0.78021E-02  1424   0.892E-01    0.616E-01
DAV:   7    -0.832234478329E+03    0.11555E-02   -0.23236E-02  1608   0.717E-01    0.632E-01
DAV:   8    -0.832234009392E+03    0.46894E-03   -0.56805E-03  1736   0.335E-01    0.420E-01
DAV:   9    -0.832233554437E+03    0.45495E-03   -0.16161E-03  1448   0.190E-01    0.158E-01
DAV:  10    -0.832233467738E+03    0.86699E-04   -0.21283E-03  1264   0.158E-01    0.871E-02
DAV:  11    -0.832233452462E+03    0.15276E-04   -0.75467E-04  1016   0.100E-01
   1 F= -.83223345E+03 E0= -.83223345E+03  d E =-.330136E-22  mag=     1.0000

  free  energy   TOTEN  =      -832.23345246 eV
  energy  without entropy=     -832.23345246  energy(sigma->0) =     -832.23345246
```

It has 1 electron more than the nominal charges would give. It started from the perfect crystal's positions, with the bonds round one or two ions bent to hold the extra charge, slightly shaken. In 38 steps F fell by 1.57 eV, E0 ended at −832.2334 eV, and the largest force ended at 0.433 eV/Å. The cell's moment is 1.00 μB. The relaxation and the second sampling of k took 41 min of wall time on 16 CPU cores.

Its atoms are N 1 to 12, O 13 to 60, Ag 61 to 68 and In 69 to 78. These are the relaxed atoms nearest to the defect, and any others that moved far or hold much spin, with the moments that VASP found in their spheres.

| Atom | From the defect (Å) | Offset x, y, z (Å) | Moved (Å) | Moment (μB) |
|---|---|---|---|---|
| In75 (the defect's) | 0.00 | 0.00 0.00 0.00 | 0.21 | 0.42 |
| O58 | 2.25 | 0.01 0.41 2.21 | 0.05 | 0.07 |
| O28 | 2.36 | 1.58 1.70 0.40 | 0.10 | 0.02 |
| O60 | 2.42 | −1.63 1.75 0.37 | 0.12 | 0.03 |
| O56 | 2.52 | −0.46 2.02 −1.44 | 0.08 | 0.02 |
| O19 | 2.59 | 1.13 −0.11 −2.33 | 0.13 | 0.06 |
| O47 | 2.68 | −0.88 −2.53 −0.21 | 0.08 | 0.04 |
| N9 | 2.87 | −1.22 2.54 −0.56 | 0.05 | 0.00 |
| O25 | 2.88 | 1.61 −1.76 1.61 | 0.13 | 0.01 |
| O57 | 2.98 | −1.69 −1.80 1.68 | 0.03 | 0.01 |
| O51 | 3.06 | −2.18 −0.29 −2.13 | 0.17 | 0.00 |
| N12 | 3.25 | −1.45 −2.77 0.89 | 0.05 | 0.00 |
| N1 | 3.29 | 2.12 2.46 −0.51 | 0.06 | 0.01 |
| O52 | 3.31 | 0.69 −2.25 −2.33 | 0.15 | 0.00 |

VASP's levels round the last filled one were these, in eV.

```
 spin component 1
 k-point     1 :       0.1880    0.2700    0.1670
  band No.  band energies     occupation
    278       2.7740      1.00000
    279       2.8406      1.00000
    280       2.8667      1.00000
    281       2.9641      1.00000
    282       3.0252      1.00000
    283       3.8936      1.00000
    284       5.2466      0.00000
    285       5.3275      0.00000
    286       5.3438      0.00000
    287       5.5001      0.00000
    288       5.5095      0.00000
    289       5.5883      0.00000
 spin component 2
 k-point     1 :       0.1880    0.2700    0.1670
  band No.  band energies     occupation
    277       2.6912      1.00000
    278       2.7832      1.00000
    279       2.8476      1.00000
    280       2.8710      1.00000
    281       2.9695      1.00000
    282       3.0294      1.00000
    283       4.6181      0.00000
    284       5.2709      0.00000
    285       5.3464      0.00000
    286       5.3651      0.00000
    287       5.5180      0.00000
    288       5.5284      0.00000
```

The mean potential at the atoms differs from the perfect cell's so that −0.074 eV is added to each, and the perfect cell's highest filled level, 2.947 eV, is taken away. The shares are from VASP's projections on the atoms.

| Spin | Band | Level (eV) | Filling | Atoms spanned | Largest shares |
|---|---|---|---|---|---|
| up | 283 | 0.87 | 1.00 | 4.2 | In75 47%, O19 7%, O58 7% |
| up | 284 | 2.23 | 0.00 | 42.9 | N4 6%, N3 6%, In71 4% |
| down | 282 | 0.01 | 1.00 | 5 | Ag61 42%, O35 9%, Ag65 8% |
| down | 283 | 1.60 | 0.00 | 5.1 | In75 43%, O58 6%, O19 5% |

VASP's potentials at the atoms were these, in eV.

```
       1 -74.4833       2 -74.2393       3 -74.9700       4 -74.7509       5 -74.2664
       6 -74.1957       7 -74.9122       8 -74.8519       9 -74.6307      10 -74.3782
      11 -74.9622      12 -74.9213      13 -76.3096      14 -74.2513      15 -76.7698
      16 -74.2716      17 -76.6107      18 -76.7641      19 -76.4846      20 -76.2753
      21 -76.9933      22 -77.0097      23 -74.8593      24 -76.5549      25 -76.7665
      26 -74.6790      27 -76.9134      28 -76.5688      29 -76.1639      30 -74.2553
      31 -76.8808      32 -74.3474      33 -76.3361      34 -76.8834      35 -76.3290
      36 -76.2589      37 -77.0255      38 -76.9724      39 -74.6499      40 -76.2483
      41 -76.8175      42 -74.7163      43 -76.8537      44 -76.2639      45 -76.1501
      46 -74.2887      47 -76.8955      48 -74.2965      49 -76.7483      50 -76.9360
      51 -76.2865      52 -76.4274      53 -76.9460      54 -77.0139      55 -74.7700
      56 -76.6252      57 -76.8900      58 -75.0880      59 -76.9400      60 -76.7196
      61 -77.9945      62 -77.9388      63 -78.0652      64 -78.0001      65 -78.0072
      66 -78.1798      67 -77.9873      68 -78.1213      69-102.0475      70-101.9526
      71-101.7685      72-102.0434      73-101.9581      74-101.8001      75-102.5694
      76-102.0659      77-102.0998      78-101.7939
```

The point-charge model gives +0.188 eV for the images. Beyond 5.08 Å the 33 far atoms' potentials differ from the model's by −0.056 V, with a scatter of 0.040 V. So E_corr = 0.188 − (+1)(−0.056) = +0.244 eV.

E_defect − E_perfect = −832.2334 − (−826.0454) = −6.188 eV.

With the second sampling of k the same atoms gave this.

```
   1 F= -.83219732E+03 E0= -.83219732E+03  d E =-.405457E-26  mag=     1.0000
```

There the difference is −832.1973 − (−825.9976) = −6.200 eV. The error bar is √(0.012² + 0.040² + 0.014²), which is rounded to 0.05 eV.

Against the pure elements, with E_F = 0, E_f = −6.188 + (0.244) − (−22.216) + (−21.035) + (+1)(2.064) = −2.70 ± 0.05 eV. It becomes −2.70 − (−4.80) + (−0.85) = 1.25 eV when O-rich and −2.70 − (−4.30) + (−0.69) = 0.91 eV when O-poor. The first start shown for this charge has a formation energy lower by 0.382 eV, and that one counts.

##### Charge 0, from the atoms of charge +1

VASP printed this energy after each step of the relaxation, in eV, and then these last iterations.

```
   1 F= -.82754215E+03 E0= -.82754215E+03  d E =-.321650E-26
   1 F= -.82645172E+03 E0= -.82645172E+03  d E =-.826452E+03
   2 F= -.82771580E+03 E0= -.82771580E+03  d E =-.827716E+03
   3 F= -.82721020E+03 E0= -.82721020E+03  d E =-.827210E+03
   4 F= -.82789864E+03 E0= -.82789864E+03  d E =-.827899E+03
   5 F= -.82748385E+03 E0= -.82748385E+03  d E =-.827484E+03
   6 F= -.82792877E+03 E0= -.82792877E+03  d E =-.827929E+03
   7 F= -.82705818E+03 E0= -.82705818E+03  d E =-.827058E+03
   8 F= -.82784335E+03 E0= -.82784335E+03  d E =-.827843E+03
   9 F= -.82802017E+03 E0= -.82802017E+03  d E =-.828020E+03
  10 F= -.82756436E+03 E0= -.82756436E+03  d E =-.827564E+03
  11 F= -.82804401E+03 E0= -.82804401E+03  d E =-.828044E+03
  12 F= -.82785064E+03 E0= -.82785064E+03  d E =-.827851E+03
  13 F= -.82804295E+03 E0= -.82804295E+03  d E =-.828043E+03
  14 F= -.82776909E+03 E0= -.82776909E+03  d E =-.827769E+03
  15 F= -.82807825E+03 E0= -.82807825E+03  d E =-.828078E+03
  16 F= -.82792359E+03 E0= -.82792359E+03  d E =-.827924E+03
  17 F= -.82810156E+03 E0= -.82810156E+03  d E =-.828102E+03
  18 F= -.82804256E+03 E0= -.82804256E+03  d E =-.828043E+03
  19 F= -.82812644E+03 E0= -.82812644E+03  d E =-.828126E+03
  20 F= -.82812832E+03 E0= -.82812832E+03  d E =-.828128E+03
  21 F= -.82802858E+03 E0= -.82802858E+03  d E =-.828029E+03
  22 F= -.82814998E+03 E0= -.82814998E+03  d E =-.828150E+03
  23 F= -.82813228E+03 E0= -.82813228E+03  d E =-.828132E+03
  24 F= -.82812126E+03 E0= -.82812126E+03  d E =-.828121E+03
  25 F= -.82793170E+03 E0= -.82793170E+03  d E =-.827932E+03
  26 F= -.82817656E+03 E0= -.82817656E+03  d E =-.828177E+03
  27 F= -.82815688E+03 E0= -.82815688E+03  d E =-.828157E+03
  28 F= -.82801820E+03 E0= -.82801820E+03  d E =-.828018E+03
  29 F= -.82821116E+03 E0= -.82821116E+03  d E =-.828211E+03
  30 F= -.82812509E+03 E0= -.82812509E+03  d E =-.828125E+03
  31 F= -.82824551E+03 E0= -.82824551E+03  d E =-.828246E+03
  32 F= -.82825399E+03 E0= -.82825399E+03  d E =-.828254E+03
  33 F= -.82816438E+03 E0= -.82816438E+03  d E =-.828164E+03
  34 F= -.82828252E+03 E0= -.82828252E+03  d E =-.828283E+03
  35 F= -.82820035E+03 E0= -.82820035E+03  d E =-.828200E+03
  36 F= -.82830661E+03 E0= -.82830661E+03  d E =-.828307E+03
  37 F= -.82830800E+03 E0= -.82830800E+03  d E =-.828308E+03
  38 F= -.82827173E+03 E0= -.82827173E+03  d E =-.828272E+03
  39 F= -.82833138E+03 E0= -.82833138E+03  d E =-.828331E+03
  40 F= -.82827964E+03 E0= -.82827964E+03  d E =-.828280E+03
  41 F= -.82834685E+03 E0= -.82834685E+03  d E =-.828347E+03
  42 F= -.82835177E+03 E0= -.82835177E+03  d E =-.828352E+03
  43 F= -.82831557E+03 E0= -.82831557E+03  d E =-.828316E+03
  44 F= -.82836442E+03 E0= -.82836442E+03  d E =-.828364E+03
  45 F= -.82835072E+03 E0= -.82835072E+03  d E =-.828351E+03
  46 F= -.82831947E+03 E0= -.82831947E+03  d E =-.828319E+03
  47 F= -.82837127E+03 E0= -.82837127E+03  d E =-.828371E+03
  48 F= -.82837767E+03 E0= -.82837767E+03  d E =-.828378E+03
  49 F= -.82832594E+03 E0= -.82832594E+03  d E =-.828326E+03
  50 F= -.82838601E+03 E0= -.82838601E+03  d E =-.828386E+03
  51 F= -.82838753E+03 E0= -.82838753E+03  d E =-.828388E+03
  52 F= -.82836160E+03 E0= -.82836160E+03  d E =-.828362E+03
  53 F= -.82839137E+03 E0= -.82839137E+03  d E =-.828391E+03
  54 F= -.82836461E+03 E0= -.82836461E+03  d E =-.828365E+03
  55 F= -.82839639E+03 E0= -.82839639E+03  d E =-.828396E+03
  56 F= -.82837305E+03 E0= -.82837305E+03  d E =-.828373E+03
  57 F= -.82839944E+03 E0= -.82839944E+03  d E =-.828399E+03
  58 F= -.82838555E+03 E0= -.82838555E+03  d E =-.828386E+03
  59 F= -.82839236E+03 E0= -.82839236E+03  d E =-.828392E+03
   1 F= -.82839234E+03 E0= -.82839234E+03  d E =-.228814E-36

       N       E                     dE             d eps       ncg     rms          rms(c)
DAV:   1    -0.828392361287E+03   -0.82839E+03   -0.23187E-04   336   0.108E-01    0.279E-02
DAV:   2    -0.828392350374E+03    0.10913E-04   -0.12960E-04   312   0.639E-02    0.132E-02
DAV:   3    -0.828392345497E+03    0.48769E-05   -0.34795E-05   296   0.240E-02    0.853E-03
DAV:   4    -0.828392344595E+03    0.90173E-06   -0.13402E-05   296   0.251E-02
   1 F= -.82839234E+03 E0= -.82839234E+03  d E =-.228814E-36

  free  energy   TOTEN  =      -828.39234460 eV
  energy  without entropy=     -828.39234460  energy(sigma->0) =     -828.39234460
```

It has 2 electrons more than the nominal charges would give. It started from an earlier relaxed structure of charge +1, whose atoms had ended in other places. In 61 steps F fell by 0.85 eV, E0 ended at −828.3923 eV, and the largest force ended at 0.239 eV/Å. The relaxation hadn't ended, with about 0.14 eV still to gain, so the energy is an upper bound. Its electrons are even in number, and this run had no unpaired spins. The relaxation and the second sampling of k took 59 min of wall time on 16 CPU cores.

Its atoms are N 1 to 12, O 13 to 60, Ag 61 to 68 and In 69 to 78. These are the relaxed atoms nearest to the defect, and any others that moved far.

| Atom | From the defect (Å) | Offset x, y, z (Å) | Moved (Å) |
|---|---|---|---|
| In75 (the defect's) | 0.00 | 0.00 0.00 0.00 | 0.56 |
| O58 | 2.36 | −0.36 0.37 2.30 | 0.22 |
| O60 | 2.49 | −1.96 1.52 0.27 | 0.43 |
| O47 | 2.75 | −1.14 −2.49 −0.20 | 0.21 |
| Ag61 | 2.77 | 2.76 −0.03 −0.16 | 0.18 |
| O25 | 2.87 | 1.45 −1.88 1.60 | 0.28 |
| O56 | 2.92 | −1.06 2.19 −1.62 | 0.20 |
| O28 | 2.92 | 1.11 2.70 0.14 | 0.88 |
| N9 | 3.06 | −1.72 2.46 −0.59 | 0.11 |
| O52 | 3.16 | 0.33 −2.04 −2.39 | 0.34 |
| O19 | 3.16 | 0.69 −0.01 −3.09 | 0.71 |
| O57 | 3.21 | −2.34 −1.69 1.41 | 0.24 |
| N4 | 3.34 | 1.65 −2.81 0.76 | 0.21 |
| O15 | 3.40 | 2.23 −2.54 −0.33 | 0.19 |
| N1 | 3.49 | 1.69 2.90 −0.94 | 0.45 |
| In69 | 3.67 | 1.24 1.42 3.15 | 0.41 |
| In77 | 4.11 | −0.48 −1.32 3.86 | 0.35 |
| O49 | 4.20 | −2.11 3.62 −0.34 | 0.37 |
| Ag67 | 4.22 | −1.33 1.15 −3.84 | 0.34 |
| O17 | 4.56 | 1.55 4.00 −1.57 | 0.94 |
| Ag62 | 4.76 | 2.78 1.27 −3.65 | 0.44 |
| Ag68 | 4.78 | −1.59 −4.04 −2.00 | 0.57 |
| O13 | 4.85 | 1.13 −1.72 −4.40 | 0.54 |
| O22 | 5.10 | −0.13 3.45 −3.75 | 0.44 |

These pairs are much closer than any of their kind in the perfect crystal: Ag–In at 2.77 Å.

VASP's levels round the last filled one were these, in eV.

```
 k-point     1 :       0.1880    0.2700    0.1670
  band No.  band energies     occupation
    278       2.7752      2.00000
    279       2.8459      2.00000
    280       2.9054      2.00000
    281       3.0074      2.00000
    282       3.0724      2.00000
    283       3.6697      2.00000
    284       5.1935      0.00000
    285       5.2395      0.00000
    286       5.3849      0.00000
    287       5.4871      0.00000
    288       5.5312      0.00000
    289       5.5739      0.00000
```

The mean potential at the atoms differs from the perfect cell's so that −0.079 eV is added to each, and the perfect cell's highest filled level, 2.947 eV, is taken away. The shares are from VASP's projections on the atoms.

| Band | Level (eV) | Filling | Atoms spanned | Largest shares |
|---|---|---|---|---|
| 283 | 0.64 | 1.00 | 4.9 | In75 39%, Ag61 20%, O58 7% |
| 284 | 2.17 | 0.00 | 8.3 | N7 29%, O53 13%, O38 12% |

E_defect − E_perfect = −828.3923 − (−826.0454) = −2.347 eV.

With the second sampling of k the same atoms gave this.

```
   1 F= -.82835562E+03 E0= -.82835562E+03  d E =-.724025E-34
```

There the difference is −828.3556 − (−825.9976) = −2.358 eV. The error bar is √(0.011² + 0.136²), which is rounded to 0.14 eV.

Against the pure elements, with E_F = 0, E_f = −2.347 − (−22.216) + (−21.035) = −1.17 ± 0.14 eV. It becomes −1.17 − (−4.80) + (−0.85) = 2.78 eV when O-rich and −1.17 − (−4.30) + (−0.69) = 2.45 eV when O-poor.

Another start, started with one In reduced by two, ended at nearly the same energy, in 40 min of wall time on 16 CPU cores.

```
1 F= -.82838604E+03 E0= -.82838604E+03  d E =-.100137E-40
```

##### Charge 0, another start

VASP printed this energy after each step of the relaxation, in eV, and then these last iterations.

```
   1 F= -.82643420E+03 E0= -.82643326E+03  d E =-.187362E-02
   1 F= -.82460716E+03 E0= -.82460716E+03  d E =-.824607E+03
   2 F= -.82679342E+03 E0= -.82679342E+03  d E =-.826793E+03
   3 F= -.82616137E+03 E0= -.82616137E+03  d E =-.826161E+03
   4 F= -.82700283E+03 E0= -.82700283E+03  d E =-.827003E+03
   5 F= -.82730310E+03 E0= -.82730310E+03  d E =-.827303E+03
   6 F= -.82731681E+03 E0= -.82731681E+03  d E =-.827317E+03
   7 F= -.82715035E+03 E0= -.82715035E+03  d E =-.827150E+03
   8 F= -.82752683E+03 E0= -.82752683E+03  d E =-.827527E+03
   9 F= -.82739841E+03 E0= -.82739841E+03  d E =-.827398E+03
  10 F= -.82766247E+03 E0= -.82766247E+03  d E =-.827662E+03
  11 F= -.82782907E+03 E0= -.82782907E+03  d E =-.827829E+03
  12 F= -.82780018E+03 E0= -.82780018E+03  d E =-.827800E+03
  13 F= -.82792240E+03 E0= -.82792240E+03  d E =-.827922E+03
  14 F= -.82785281E+03 E0= -.82785281E+03  d E =-.827853E+03
  15 F= -.82799484E+03 E0= -.82799484E+03  d E =-.827995E+03
  16 F= -.82764950E+03 E0= -.82764950E+03  d E =-.827650E+03
  17 F= -.82800070E+03 E0= -.82800070E+03  d E =-.828001E+03
  18 F= -.82768765E+03 E0= -.82768765E+03  d E =-.827688E+03
  19 F= -.82798089E+03 E0= -.82798089E+03  d E =-.827981E+03
  20 F= -.82768330E+03 E0= -.82768330E+03  d E =-.827683E+03
  21 F= -.82804790E+03 E0= -.82804790E+03  d E =-.828048E+03
  22 F= -.82763401E+03 E0= -.82763401E+03  d E =-.827634E+03
  23 F= -.82810174E+03 E0= -.82810174E+03  d E =-.828102E+03
  24 F= -.82796013E+03 E0= -.82796013E+03  d E =-.827960E+03
  25 F= -.82814288E+03 E0= -.82814288E+03  d E =-.828143E+03
  26 F= -.82813546E+03 E0= -.82813546E+03  d E =-.828135E+03
  27 F= -.82794158E+03 E0= -.82794158E+03  d E =-.827942E+03
  28 F= -.82814958E+03 E0= -.82814958E+03  d E =-.828150E+03
  29 F= -.82785195E+03 E0= -.82785195E+03  d E =-.827852E+03
  30 F= -.82816894E+03 E0= -.82816894E+03  d E =-.828169E+03
  31 F= -.82807896E+03 E0= -.82807896E+03  d E =-.828079E+03
  32 F= -.82819762E+03 E0= -.82819762E+03  d E =-.828198E+03
  33 F= -.82806950E+03 E0= -.82806950E+03  d E =-.828070E+03
  34 F= -.82821397E+03 E0= -.82821397E+03  d E =-.828214E+03
  35 F= -.82820704E+03 E0= -.82820704E+03  d E =-.828207E+03
  36 F= -.82817534E+03 E0= -.82817534E+03  d E =-.828175E+03
  37 F= -.82822756E+03 E0= -.82822756E+03  d E =-.828228E+03
  38 F= -.82821774E+03 E0= -.82821774E+03  d E =-.828218E+03
  39 F= -.82816934E+03 E0= -.82816934E+03  d E =-.828169E+03
  40 F= -.82824453E+03 E0= -.82824453E+03  d E =-.828245E+03
  41 F= -.82825463E+03 E0= -.82825463E+03  d E =-.828255E+03
  42 F= -.82814696E+03 E0= -.82814696E+03  d E =-.828147E+03
  43 F= -.82827412E+03 E0= -.82827412E+03  d E =-.828274E+03
  44 F= -.82823439E+03 E0= -.82823439E+03  d E =-.828234E+03
  45 F= -.82829010E+03 E0= -.82829010E+03  d E =-.828290E+03
  46 F= -.82828076E+03 E0= -.82828076E+03  d E =-.828281E+03
  47 F= -.82824995E+03 E0= -.82824995E+03  d E =-.828250E+03
  48 F= -.82829957E+03 E0= -.82829957E+03  d E =-.828300E+03
  49 F= -.82816762E+03 E0= -.82816762E+03  d E =-.828168E+03
  50 F= -.82832043E+03 E0= -.82832043E+03  d E =-.828320E+03
  51 F= -.82833198E+03 E0= -.82833198E+03  d E =-.828332E+03
  52 F= -.82823020E+03 E0= -.82823020E+03  d E =-.828230E+03
  53 F= -.82833422E+03 E0= -.82833422E+03  d E =-.828334E+03
  54 F= -.82832369E+03 E0= -.82832369E+03  d E =-.828324E+03
  55 F= -.82828610E+03 E0= -.82828610E+03  d E =-.828286E+03
  56 F= -.82834943E+03 E0= -.82834943E+03  d E =-.828349E+03
  57 F= -.82834233E+03 E0= -.82834233E+03  d E =-.828342E+03
  58 F= -.82831659E+03 E0= -.82831659E+03  d E =-.828317E+03
  59 F= -.82836011E+03 E0= -.82836011E+03  d E =-.828360E+03
   1 F= -.82836005E+03 E0= -.82836005E+03  d E =-.128241E-24

       N       E                     dE             d eps       ncg     rms          rms(c)
DAV:   1    -0.828360160802E+03   -0.82836E+03   -0.12290E-03   648   0.166E-01    0.675E-02
DAV:   2    -0.828360019494E+03    0.14131E-03   -0.36844E-04   384   0.974E-02    0.277E-02
DAV:   3    -0.828360077384E+03   -0.57890E-04   -0.85882E-04   584   0.588E-02    0.369E-02
DAV:   4    -0.828360054004E+03    0.23380E-04   -0.78270E-05   312   0.347E-02
   1 F= -.82836005E+03 E0= -.82836005E+03  d E =-.128241E-24

  free  energy   TOTEN  =      -828.36005400 eV
  energy  without entropy=     -828.36005400  energy(sigma->0) =     -828.36005400
```

It has 2 electrons more than the nominal charges would give. It started from PET-MAD's structure, slightly shaken. In 61 steps F fell by 1.93 eV, E0 ended at −828.3601 eV, and the largest force ended at 0.283 eV/Å. The relaxation hadn't ended, with about 0.15 eV still to gain, so the energy is an upper bound. Its electrons are even in number, and this run had no unpaired spins. The relaxation and the second sampling of k took 41 min of wall time on 16 CPU cores.

Its atoms are N 1 to 12, O 13 to 60, Ag 61 to 68 and In 69 to 78. These are the relaxed atoms nearest to the defect, and any others that moved far.

| Atom | From the defect (Å) | Offset x, y, z (Å) | Moved (Å) |
|---|---|---|---|
| In75 (the defect's) | 0.00 | 0.00 0.00 0.00 | 0.62 |
| O58 | 2.36 | −0.41 0.36 2.30 | 0.18 |
| O60 | 2.47 | −2.00 1.43 0.26 | 0.47 |
| O47 | 2.77 | −1.25 −2.46 −0.23 | 0.14 |
| Ag61 | 2.77 | 2.77 −0.07 −0.19 | 0.12 |
| O28 | 2.79 | 0.98 2.61 0.15 | 0.85 |
| O25 | 2.85 | 1.33 −1.89 1.66 | 0.22 |
| O56 | 3.01 | −1.20 2.24 −1.61 | 0.31 |
| N9 | 3.10 | −1.84 2.43 −0.55 | 0.10 |
| O19 | 3.10 | 0.58 0.04 −3.05 | 0.74 |
| O52 | 3.12 | 0.23 −2.01 −2.38 | 0.39 |
| O57 | 3.29 | −2.37 −1.73 1.48 | 0.20 |
| N4 | 3.32 | 1.53 −2.83 0.83 | 0.15 |
| O15 | 3.35 | 2.12 −2.58 −0.25 | 0.15 |
| N1 | 3.40 | 1.58 2.87 −0.91 | 0.47 |
| N10 | 3.53 | 0.67 −1.21 −3.25 | 0.31 |
| In69 | 3.64 | 1.19 1.39 3.15 | 0.37 |
| In77 | 4.13 | −0.54 −1.33 3.87 | 0.32 |
| O49 | 4.23 | −2.29 3.55 −0.24 | 0.48 |
| Ag67 | 4.25 | −1.45 1.13 −3.83 | 0.40 |
| O17 | 4.49 | 1.43 3.99 −1.50 | 0.92 |
| Ag62 | 4.69 | 2.69 1.23 −3.64 | 0.42 |
| O13 | 4.77 | 1.19 −1.65 −4.32 | 0.39 |
| Ag68 | 4.85 | −1.72 −4.09 −1.96 | 0.50 |

These pairs are much closer than any of their kind in the perfect crystal: Ag–In at 2.77 Å.

VASP's levels round the last filled one were these, in eV.

```
 k-point     1 :       0.1880    0.2700    0.1670
  band No.  band energies     occupation
    278       2.7211      2.00000
    279       2.8246      2.00000
    280       2.8944      2.00000
    281       2.9821      2.00000
    282       3.0537      2.00000
    283       3.6716      2.00000
    284       5.2086      0.00000
    285       5.2487      0.00000
    286       5.3960      0.00000
    287       5.4942      0.00000
    288       5.5406      0.00000
    289       5.5800      0.00000
```

The mean potential at the atoms differs from the perfect cell's so that −0.080 eV is added to each, and the perfect cell's highest filled level, 2.947 eV, is taken away. The shares are from VASP's projections on the atoms.

| Band | Level (eV) | Filling | Atoms spanned | Largest shares |
|---|---|---|---|---|
| 283 | 0.65 | 1.00 | 5 | In75 39%, Ag61 19%, O58 7% |
| 284 | 2.18 | 0.00 | 8.8 | N7 28%, O53 12%, O38 11% |

E_defect − E_perfect = −828.3601 − (−826.0454) = −2.315 eV.

With the second sampling of k the same atoms gave this.

```
   1 F= -.82831849E+03 E0= -.82831849E+03  d E =-.995983E-16
```

There the difference is −828.3185 − (−825.9976) = −2.321 eV. The error bar is √(0.006² + 0.155²), which is rounded to 0.16 eV.

Against the pure elements, with E_F = 0, E_f = −2.315 − (−22.216) + (−21.035) = −1.13 ± 0.16 eV. It becomes −1.13 − (−4.80) + (−0.85) = 2.81 eV when O-rich and −1.13 − (−4.30) + (−0.69) = 2.48 eV when O-poor. The first start shown for this charge has a formation energy lower by 0.032 eV, and that one counts.

##### Its transition levels

Its lowest states cross where E_F = (−1.17 − (−5.12))/2 = 1.98 eV, from +2 to 0.

#### The In-on-N antisite, on site N2

##### Charge 0

VASP printed this energy after each step of the relaxation, in eV, and then these last iterations.

```
   1 F= -.83832930E+03 E0= -.83832520E+03  d E =-.820987E-02  mag=    -0.0073
   1 F= -.83781815E+03 E0= -.83781159E+03  d E =-.837818E+03  mag=    -0.0004
   2 F= -.83905170E+03 E0= -.83904620E+03  d E =-.839052E+03  mag=    -1.0173
   3 F= -.83930291E+03 E0= -.83930291E+03  d E =-.839303E+03  mag=     1.5968
   4 F= -.83772498E+03 E0= -.83772498E+03  d E =-.837725E+03  mag=     2.0021
   5 F= -.83970705E+03 E0= -.83970705E+03  d E =-.839707E+03  mag=     2.0043
   6 F= -.83600998E+03 E0= -.83600996E+03  d E =-.836010E+03  mag=     1.9996
   7 F= -.83965254E+03 E0= -.83965254E+03  d E =-.839653E+03  mag=     2.0014
   8 F= -.83992442E+03 E0= -.83992442E+03  d E =-.839924E+03  mag=     2.0011
   9 F= -.83962454E+03 E0= -.83962454E+03  d E =-.839625E+03  mag=     1.9989
  10 F= -.84006475E+03 E0= -.84006475E+03  d E =-.840065E+03  mag=     2.0022
  11 F= -.83998285E+03 E0= -.83998285E+03  d E =-.839983E+03  mag=     2.0005
  12 F= -.84014046E+03 E0= -.84014046E+03  d E =-.840140E+03  mag=     2.0016
  13 F= -.84013473E+03 E0= -.84013473E+03  d E =-.840135E+03  mag=     1.9987
  14 F= -.83988207E+03 E0= -.83988207E+03  d E =-.839882E+03  mag=     2.0025
  15 F= -.84017101E+03 E0= -.84017101E+03  d E =-.840171E+03  mag=     1.9999
  16 F= -.83989948E+03 E0= -.83989948E+03  d E =-.839899E+03  mag=     2.0000
  17 F= -.84018937E+03 E0= -.84018937E+03  d E =-.840189E+03  mag=     1.9990
  18 F= -.84000950E+03 E0= -.84000950E+03  d E =-.840009E+03  mag=     2.0001
  19 F= -.84021274E+03 E0= -.84021274E+03  d E =-.840213E+03  mag=     1.9998
  20 F= -.84001830E+03 E0= -.84001830E+03  d E =-.840018E+03  mag=     2.0000
  21 F= -.84020478E+03 E0= -.84020478E+03  d E =-.840205E+03  mag=     2.0002
  22 F= -.84012391E+03 E0= -.84012391E+03  d E =-.840124E+03  mag=     2.0001
  23 F= -.84022594E+03 E0= -.84022594E+03  d E =-.840226E+03  mag=     1.9997
  24 F= -.84011979E+03 E0= -.84011979E+03  d E =-.840120E+03  mag=     2.0001
  25 F= -.84023717E+03 E0= -.84023717E+03  d E =-.840237E+03  mag=     2.0001
  26 F= -.84016682E+03 E0= -.84016682E+03  d E =-.840167E+03  mag=     1.9998
  27 F= -.84024514E+03 E0= -.84024514E+03  d E =-.840245E+03  mag=     1.9999
  28 F= -.84016328E+03 E0= -.84016328E+03  d E =-.840163E+03  mag=     1.9999
  29 F= -.84024761E+03 E0= -.84024761E+03  d E =-.840248E+03  mag=     2.0001
  30 F= -.84021100E+03 E0= -.84021100E+03  d E =-.840211E+03  mag=     2.0000
  31 F= -.84025134E+03 E0= -.84025134E+03  d E =-.840251E+03  mag=     2.0001
  32 F= -.84020713E+03 E0= -.84020713E+03  d E =-.840207E+03  mag=     1.9999
  33 F= -.84025783E+03 E0= -.84025783E+03  d E =-.840258E+03  mag=     2.0001
  34 F= -.84022823E+03 E0= -.84022823E+03  d E =-.840228E+03  mag=     2.0000
  35 F= -.84026022E+03 E0= -.84026022E+03  d E =-.840260E+03  mag=     2.0000
  36 F= -.84024794E+03 E0= -.84024794E+03  d E =-.840248E+03  mag=     2.0000
  37 F= -.84022633E+03 E0= -.84022633E+03  d E =-.840226E+03  mag=     2.0001
  38 F= -.84025951E+03 E0= -.84025951E+03  d E =-.840260E+03  mag=     2.0000
  39 F= -.84018655E+03 E0= -.84018655E+03  d E =-.840187E+03  mag=     1.9999
  40 F= -.84025359E+03 E0= -.84025359E+03  d E =-.840254E+03  mag=     2.0000
   1 F= -.84025356E+03 E0= -.84025356E+03  d E =-.484383E-29  mag=     2.0000

       N       E                     dE             d eps       ncg     rms          rms(c)
DAV:   1    -0.840253672367E+03   -0.84025E+03   -0.14337E-03  1368   0.170E-01    0.887E-02
DAV:   2    -0.840253548263E+03    0.12410E-03   -0.65225E-04   856   0.118E-01    0.563E-02
DAV:   3    -0.840253566315E+03   -0.18052E-04   -0.60155E-04   888   0.645E-02    0.342E-02
DAV:   4    -0.840253564965E+03    0.13500E-05   -0.99891E-05   624   0.398E-02
   1 F= -.84025356E+03 E0= -.84025356E+03  d E =-.484383E-29  mag=     2.0000

  free  energy   TOTEN  =      -840.25356496 eV
  energy  without entropy=     -840.25356496  energy(sigma->0) =     -840.25356496
```

It has 2 holes more than the nominal charges would give. It started from PET-MAD's structure, with the bonds round one or two ions bent to hold the extra charge, slightly shaken. In 42 steps F fell by 1.92 eV, E0 ended at −840.2536 eV, and the largest force ended at 0.507 eV/Å. The cell's moment is 2.00 μB. The relaxation and the second sampling of k took 103 min of wall time on 16 CPU cores.

Its atoms are N 1 to 11, O 12 to 59, Ag 60 to 68 and In 69 to 78. These are the relaxed atoms nearest to the defect, and any others that moved far or hold much spin, with the moments that VASP found in their spheres.

| Atom | From the defect (Å) | Offset x, y, z (Å) | Moved (Å) | Moment (μB) |
|---|---|---|---|---|
| In75 (the defect's) | 0.00 | 0.00 0.00 0.00 | 0.61 | −0.01 |
| O51 | 1.97 | −0.48 −1.87 0.40 | 1.43 | 0.23 |
| O12 | 1.98 | 0.82 1.01 −1.49 | 0.53 | 0.12 |
| O18 | 2.06 | 0.06 1.75 1.09 | 0.71 | 0.26 |
| O44 | 2.39 | −2.21 0.39 −0.82 | 0.67 | 0.00 |
| O19 | 2.70 | 2.67 −0.30 0.30 | 0.28 | 0.00 |
| O14 | 2.96 | 1.41 −0.63 2.53 | 0.08 | 0.02 |
| Ag61 | 3.19 | 1.32 2.86 −0.51 | 0.63 | 0.17 |
| O46 | 3.22 | −1.96 −0.39 2.53 | 0.19 | 0.02 |
| N6 | 3.26 | −3.23 0.43 −0.05 | 0.23 | 0.00 |
| Ag62 | 3.32 | 1.11 −2.84 1.31 | 0.82 | 0.20 |
| Ag67 | 3.36 | −1.54 2.86 −0.86 | 0.25 | 0.00 |
| N2 | 3.47 | 3.41 0.59 −0.24 | 0.05 | 0.00 |
| Ag68 | 3.54 | −2.43 −2.40 0.91 | 0.36 | 0.29 |
| Ag66 | 3.62 | −0.62 1.85 3.05 | 0.75 | 0.25 |
| In77 | 3.83 | 0.53 1.46 −3.50 | 0.42 | 0.00 |
| Ag65 | 4.47 | 3.81 −2.26 0.64 | 0.30 | 0.01 |
| O32 | 4.75 | −1.32 −3.75 2.59 | 0.49 | 0.01 |
| O55 | 4.76 | −1.99 4.19 1.08 | 0.45 | 0.00 |
| O59 | 4.91 | −2.60 3.03 2.86 | 0.78 | 0.02 |
| O27 | 5.27 | 0.19 4.39 2.91 | 0.75 | 0.02 |
| N1 | 5.30 | 0.90 4.83 2.00 | 0.42 | 0.00 |
| N9 | 5.31 | −2.48 4.13 2.23 | 0.31 | 0.00 |
| O48 | 5.38 | 2.07 −4.09 2.80 | 0.84 | 0.02 |

These pairs are much closer than any of their kind in the perfect crystal: Ag–Ag at 2.75 Å and Ag–Ag at 2.84 Å.

VASP's levels round the last filled one were these, in eV.

```
 spin component 1
 k-point     1 :       0.1880    0.2700    0.1670
  band No.  band energies     occupation
    282       2.9515      1.00000
    283       2.9737      1.00000
    284       3.0608      1.00000
    285       3.1485      1.00000
    286       3.2664      1.00000
    287       3.4715      1.00000
    288       5.3323      0.00000
    289       5.3817      0.00000
    290       5.5132      0.00000
    291       5.5729      0.00000
    292       5.6092      0.00000
    293       5.7666      0.00000
 spin component 2
 k-point     1 :       0.1880    0.2700    0.1670
  band No.  band energies     occupation
    280       2.9276      1.00000
    281       2.9985      1.00000
    282       3.0775      1.00000
    283       3.1289      1.00000
    284       3.2409      1.00000
    285       3.4077      1.00000
    286       3.8726      0.00000
    287       4.1251      0.00000
    288       5.3522      0.00000
    289       5.3963      0.00000
    290       5.5307      0.00000
    291       5.5861      0.00000
```

The mean potential at the atoms differs from the perfect cell's so that −0.226 eV is added to each, and the perfect cell's highest filled level, 2.947 eV, is taken away. The shares are from VASP's projections on the atoms.

| Spin | Band | Level (eV) | Filling | Atoms spanned | Largest shares |
|---|---|---|---|---|---|
| up | 287 | 0.30 | 1.00 | 7 | Ag66 27%, Ag61 18%, O18 15% |
| up | 288 | 2.16 | 0.00 | 26 | N4 14%, O17 6%, O14 5% |
| down | 285 | 0.24 | 1.00 | 10.2 | Ag61 21%, Ag66 14%, O12 13% |
| down | 286 | 0.70 | 0.00 | 5.7 | Ag68 30%, Ag62 22%, O51 18% |
| down | 287 | 0.95 | 0.00 | 6.1 | Ag66 28%, O18 20%, Ag61 19% |

E_defect − E_perfect = −840.2536 − (−826.0454) = −14.208 eV.

With the second sampling of k the same atoms gave this.

```
   1 F= -.84021877E+03 E0= -.84021877E+03  d E =-.291204E-21  mag=     2.0000
```

There the difference is −840.2188 − (−825.9976) = −14.221 eV. The error bar is √(0.013² + 0.013²), which is rounded to 0.02 eV.

Against the pure elements, with E_F = 0, E_f = −14.208 − (−22.216) + (−8.919) = −0.91 ± 0.02 eV. It becomes −0.91 − (−4.80) + (−0.77) = 3.12 eV when O-rich and −0.91 − (−4.30) + (0.06) = 3.45 eV when O-poor.

##### Charge −1

VASP printed this energy after each step of the relaxation, in eV, and then these last iterations.

```
   1 F= -.78269586E+03 E0= -.78269540E+03  d E =-.906070E-03  mag=     1.0000
   1 F= -.81483333E+03 E0= -.81483333E+03  d E =-.656538E-12  mag=    -1.0011
   1 F= -.82071143E+03 E0= -.82071143E+03  d E =-.666482E-29  mag=     1.0000
   1 F= -.82446892E+03 E0= -.82446892E+03  d E =-.677214E-29  mag=     0.9995
   1 F= -.82803361E+03 E0= -.82803361E+03  d E =-.108034E-16  mag=    -1.0000
   1 F= -.83124862E+03 E0= -.83124862E+03  d E =-.294412E-12  mag=    -0.9999
   1 F= -.83326311E+03 E0= -.83326311E+03  d E =-.607552E-12  mag=    -1.0134
   1 F= -.83392880E+03 E0= -.83392880E+03  d E =-.236920E-41  mag=    -1.0000
   1 F= -.83439570E+03 E0= -.83439570E+03  d E =-.229500E-11  mag=    -1.0005
   1 F= -.83452222E+03 E0= -.83452222E+03  d E =-.913058E-40  mag=    -1.0001
   1 F= -.83475713E+03 E0= -.83475713E+03  d E =-.219053E-31  mag=    -1.0000
   1 F= -.83491854E+03 E0= -.83491854E+03  d E =-.346475E-37  mag=    -1.0002
   1 F= -.83420544E+03 E0= -.83420544E+03  d E =-.677860E-16  mag=    -1.0000
   1 F= -.83517434E+03 E0= -.83517434E+03  d E =-.361696E-19  mag=    -1.0000
   1 F= -.83422544E+03 E0= -.83422544E+03  d E =-.370194E-28  mag=    -0.9999
   1 F= -.83528084E+03 E0= -.83528084E+03  d E =-.110866E-21  mag=    -1.0001
   1 F= -.83449695E+03 E0= -.83449695E+03  d E =-.238466E-22  mag=    -1.0001
   1 F= -.83525913E+03 E0= -.83525913E+03  d E =-.145043E-29  mag=    -0.9999
   1 F= -.83542844E+03 E0= -.83542844E+03  d E =-.214174E-25  mag=    -1.0000
   1 F= -.83553597E+03 E0= -.83553597E+03  d E =-.418196E-30  mag=    -1.0000
   1 F= -.83521415E+03 E0= -.83521415E+03  d E =-.783106E-28  mag=    -1.0000
   1 F= -.83560669E+03 E0= -.83560669E+03  d E =-.701364E-36  mag=    -1.0000
   1 F= -.83553225E+03 E0= -.83553225E+03  d E =-.103923E-31  mag=    -1.0000
   1 F= -.83566764E+03 E0= -.83566764E+03  d E =-.373191E-31  mag=    -1.0000
   1 F= -.83558531E+03 E0= -.83558531E+03  d E =-.670399E-24  mag=    -1.0000
   1 F= -.83572505E+03 E0= -.83572505E+03  d E =-.176731E-26  mag=    -1.0000
   1 F= -.83574460E+03 E0= -.83574460E+03  d E =-.102594E-19  mag=    -1.0000
   1 F= -.83548383E+03 E0= -.83548383E+03  d E =-.550224E-41  mag=    -1.0000
   1 F= -.83580163E+03 E0= -.83580163E+03  d E =-.754217E-20  mag=    -1.0000
   1 F= -.83559216E+03 E0= -.83559216E+03  d E =-.424057E-32  mag=    -1.0000
   1 F= -.83584818E+03 E0= -.83584818E+03  d E =-.171004E-15  mag=    -1.0000
   1 F= -.83579067E+03 E0= -.83579067E+03  d E =-.285868E-29  mag=    -1.0000
   1 F= -.83589274E+03 E0= -.83589274E+03  d E =-.156326E-37  mag=    -1.0000
   1 F= -.83589246E+03 E0= -.83589246E+03  d E =-.875663E-22  mag=    -1.0000
   1 F= -.83554223E+03 E0= -.83554223E+03  d E =-.288420E-24  mag=    -1.0000
   1 F= -.83589676E+03 E0= -.83589676E+03  d E =-.515818E-22  mag=    -1.0000
   1 F= -.83586194E+03 E0= -.83586194E+03  d E =-.236607E-19  mag=    -1.0000
   1 F= -.83595069E+03 E0= -.83595069E+03  d E =-.224495E-19  mag=    -1.0000
   1 F= -.83580668E+03 E0= -.83580668E+03  d E =-.107647E-12  mag=    -1.0000
   1 F= -.83598265E+03 E0= -.83598265E+03  d E =-.259762E-18  mag=    -1.0000
   1 F= -.83594667E+03 E0= -.83594667E+03  d E =-.227240E-20  mag=    -1.0000
   1 F= -.83601131E+03 E0= -.83601131E+03  d E =-.775202E-18  mag=    -1.0000
   1 F= -.83602314E+03 E0= -.83602314E+03  d E =-.519633E-18  mag=    -1.0000
   1 F= -.83591462E+03 E0= -.83591462E+03  d E =-.890721E-11  mag=    -1.0000
   1 F= -.83603952E+03 E0= -.83603952E+03  d E =-.249920E-17  mag=    -1.0000
   1 F= -.83593758E+03 E0= -.83593758E+03  d E =-.461012E-11  mag=    -1.0000
   1 F= -.83605644E+03 E0= -.83605644E+03  d E =-.323212E-14  mag=    -1.0000
   1 F= -.83604628E+03 E0= -.83604628E+03  d E =-.387974E-18  mag=    -1.0000
   1 F= -.83601043E+03 E0= -.83601043E+03  d E =-.801679E-19  mag=    -1.0000
   1 F= -.83607121E+03 E0= -.83607121E+03  d E =-.537065E-11  mag=    -1.0000
   1 F= -.83601435E+03 E0= -.83601435E+03  d E =-.476133E-20  mag=    -1.0000
   1 F= -.83608585E+03 E0= -.83608585E+03  d E =-.152469E-19  mag=    -1.0000
   1 F= -.83609368E+03 E0= -.83609368E+03  d E =-.841190E-20  mag=    -1.0000
   1 F= -.83605113E+03 E0= -.83605113E+03  d E =-.848728E-15  mag=    -1.0000
   1 F= -.83610534E+03 E0= -.83610534E+03  d E =-.907861E-19  mag=    -1.0000
   1 F= -.83607016E+03 E0= -.83607016E+03  d E =-.217710E-21  mag=    -1.0000
   1 F= -.83611343E+03 E0= -.83611343E+03  d E =-.831478E-20  mag=    -1.0000
   1 F= -.83611930E+03 E0= -.83611930E+03  d E =-.449387E-12  mag=    -1.0000
   1 F= -.83610392E+03 E0= -.83610392E+03  d E =-.416012E-12  mag=    -1.0000
   1 F= -.83610701E+03 E0= -.83610701E+03  d E =-.254132E-13  mag=    -1.0000

       N       E                     dE             d eps       ncg     rms          rms(c)
...
DAV:   4    -0.836106696199E+03    0.95329E-01   -0.10053E+00  1536   0.396E+00    0.193E+00
DAV:   5    -0.836109555645E+03   -0.28594E-02   -0.32427E-01  1464   0.202E+00    0.102E+00
DAV:   6    -0.836107670791E+03    0.18849E-02   -0.79850E-02  1536   0.930E-01    0.503E-01
DAV:   7    -0.836107711514E+03   -0.40723E-04   -0.25267E-02  1632   0.536E-01    0.333E-01
DAV:   8    -0.836107121263E+03    0.59025E-03   -0.36725E-03  1600   0.215E-01    0.216E-01
DAV:   9    -0.836107011821E+03    0.10944E-03   -0.13090E-03  1264   0.150E-01
   1 F= -.83610701E+03 E0= -.83610701E+03  d E =-.254132E-13  mag=    -1.0000

  free  energy   TOTEN  =      -836.10701182 eV
  energy  without entropy=     -836.10701182  energy(sigma->0) =     -836.10701182
```

It has 1 hole more than the nominal charges would give. It started from the perfect crystal's positions, with the bonds round one or two ions bent to hold the extra charge, slightly shaken. In 60 steps F fell by 53.41 eV, E0 ended at −836.1070 eV, and the largest force ended at 0.443 eV/Å. The relaxation hadn't ended, with about 0.07 eV still to gain, so the energy is an upper bound. The cell's moment is −1.00 μB. The relaxation and the second sampling of k took 114 min of wall time on 16 CPU cores.

Its atoms are N 1 to 11, O 12 to 59, Ag 60 to 68 and In 69 to 78. These are the relaxed atoms nearest to the defect, and any others that moved far or hold much spin, with the moments that VASP found in their spheres.

| Atom | From the defect (Å) | Offset x, y, z (Å) | Moved (Å) | Moment (μB) |
|---|---|---|---|---|
| In75 (the defect's) | 0.00 | 0.00 0.00 0.00 | 0.56 | 0.01 |
| O51 | 1.93 | −0.77 −1.40 1.08 | 1.22 | −0.02 |
| O12 | 1.96 | 0.13 1.40 −1.37 | 1.03 | −0.08 |
| O18 | 2.10 | 0.14 1.64 1.30 | 0.91 | −0.28 |
| O19 | 2.37 | 2.34 −0.39 0.04 | 0.55 | 0.00 |
| O44 | 2.75 | −2.56 0.30 −0.97 | 0.40 | 0.00 |
| O14 | 3.17 | 1.52 −0.75 2.68 | 0.32 | 0.00 |
| Ag62 | 3.18 | 0.56 −3.01 0.85 | 0.59 | 0.00 |
| Ag61 | 3.20 | 1.05 3.01 −0.26 | 0.89 | −0.17 |
| N2 | 3.21 | 3.15 0.52 −0.37 | 0.27 | 0.00 |
| O52 | 3.43 | −1.48 −2.45 −1.90 | 0.09 | 0.00 |
| Ag67 | 3.44 | −1.83 2.78 −0.88 | 0.21 | 0.00 |
| N6 | 3.53 | −3.51 0.42 −0.15 | 0.14 | 0.00 |
| O34 | 3.60 | 3.21 1.61 0.28 | 0.15 | 0.00 |
| Ag66 | 3.70 | −0.77 1.79 3.14 | 0.75 | −0.21 |
| In77 | 3.76 | 0.37 1.47 −3.44 | 0.43 | 0.00 |
| O46 | 3.79 | −2.73 −0.06 2.64 | 0.83 | 0.00 |
| Ag65 | 4.16 | 3.28 −2.40 0.90 | 0.60 | 0.00 |
| O53 | 4.64 | 1.20 −4.40 −0.81 | 0.40 | 0.00 |
| N11 | 4.75 | −2.85 −0.61 3.75 | 0.31 | 0.00 |
| O23 | 4.75 | 1.57 4.23 1.50 | 0.40 | −0.01 |
| O32 | 4.78 | −1.37 −3.81 2.54 | 0.42 | 0.00 |
| O30 | 4.95 | 4.31 −0.56 2.37 | 0.39 | 0.00 |
| O48 | 5.14 | 1.98 −3.95 2.63 | 0.58 | 0.00 |

These pairs are much closer than any of their kind in the perfect crystal: Ag–Ag at 2.73 Å and Ag–Ag at 2.79 Å.

VASP's levels round the last filled one were these, in eV.

```
 spin component 1
 k-point     1 :       0.1880    0.2700    0.1670
  band No.  band energies     occupation
    281       3.1548      1.00000
    282       3.1689      1.00000
    283       3.2862      1.00000
    284       3.4491      1.00000
    285       3.5236      1.00000
    286       3.9521      1.00000
    287       4.2152      0.00000
    288       5.3042      0.00000
    289       5.3690      0.00000
    290       5.4633      0.00000
    291       5.5143      0.00000
    292       5.6456      0.00000
 spin component 2
 k-point     1 :       0.1880    0.2700    0.1670
  band No.  band energies     occupation
    282       3.1259      1.00000
    283       3.2079      1.00000
    284       3.3442      1.00000
    285       3.4248      1.00000
    286       3.5616      1.00000
    287       3.9156      1.00000
    288       5.2976      0.00000
    289       5.3636      0.00000
    290       5.4594      0.00000
    291       5.5035      0.00000
    292       5.6376      0.00000
    293       5.7321      0.00000
```

The mean potential at the atoms differs from the perfect cell's so that −0.265 eV is added to each, and the perfect cell's highest filled level, 2.947 eV, is taken away. The shares are from VASP's projections on the atoms.

| Spin | Band | Level (eV) | Filling | Atoms spanned | Largest shares |
|---|---|---|---|---|---|
| up | 284 | 0.24 | 1.00 | 6.8 | Ag62 26%, O51 20%, Ag60 12% |
| up | 285 | 0.31 | 1.00 | 10.9 | O18 16%, Ag66 14%, Ag61 11% |
| up | 286 | 0.74 | 1.00 | 3.4 | Ag68 51%, O51 18%, Ag62 5% |
| up | 287 | 1.00 | 0.00 | 6.1 | Ag66 25%, O18 22%, Ag61 20% |
| down | 284 | 0.13 | 1.00 | 9.6 | Ag60 19%, O18 18%, Ag67 12% |
| down | 285 | 0.21 | 1.00 | 7.2 | Ag62 26%, O51 20%, Ag67 12% |
| down | 286 | 0.35 | 1.00 | 7.3 | Ag66 26%, Ag61 16%, O18 16% |
| down | 287 | 0.70 | 1.00 | 3 | Ag68 54%, O51 18%, Ag62 5% |
| down | 288 | 2.09 | 0.00 | 20.3 | N7 15%, N10 7%, O37 7% |

VASP's potentials at the atoms were these, in eV.

```
       1 -74.1768       2 -74.5148       3 -74.8722       4 -74.5703       5 -74.2414
       6 -74.1229       7 -74.9104       8 -74.9045       9 -74.3999      10 -75.0059
      11 -74.7969      12 -74.0906      13 -74.2650      14 -76.5500      15 -74.2592
      16 -76.2302      17 -76.5752      18 -74.0709      19 -76.5230      20 -77.0540
      21 -76.8018      22 -74.1161      23 -76.2169      24 -76.5231      25 -74.5829
      26 -76.8052      27 -76.1849      28 -76.4862      29 -74.2429      30 -76.8530
      31 -74.2225      32 -76.2748      33 -76.8883      34 -76.6279      35 -76.1846
      36 -76.8338      37 -76.8486      38 -74.4199      39 -76.2237      40 -76.7932
      41 -74.4244      42 -76.8648      43 -76.4288      44 -76.0769      45 -74.0425
      46 -76.7524      47 -74.2615      48 -76.3379      49 -76.8475      50 -76.2849
      51 -73.7020      52 -76.9417      53 -77.1557      54 -74.1761      55 -76.3500
      56 -76.7285      57 -74.5729      58 -76.9245      59 -76.5989      60 -77.9916
      61 -78.6702      62 -78.0756      63 -77.7620      64 -77.8620      65 -78.1936
      66 -78.6701      67 -77.6963      68 -77.4707      69-101.8770      70-101.8113
      71-101.9256      72-101.9390      73-101.8064      74-101.8316      75-101.5408
      76-101.7786      77-101.4312      78-101.8776
```

The point-charge model gives +0.188 eV for the images. Beyond 5.08 Å the 36 far atoms' potentials differ from the model's by −0.268 V, with a scatter of 0.113 V. So E_corr = 0.188 − (−1)(−0.268) = −0.079 eV.

E_defect − E_perfect = −836.1070 − (−826.0454) = −10.062 eV.

With the second sampling of k the same atoms gave this.

```
   1 F= -.83610739E+03 E0= -.83610739E+03  d E =-.185247E-19  mag=    -1.0000
```

There the difference is −836.1074 − (−825.9976) = −10.110 eV. The error bar is √(0.048² + 0.113² + 0.067²), which is rounded to 0.14 eV.

Against the pure elements, with E_F = 0, E_f = −10.062 + (−0.079) − (−22.216) + (−8.919) + (−1)(2.064) = 1.09 ± 0.14 eV. It becomes 1.09 − (−4.80) + (−0.77) = 5.12 eV when O-rich and 1.09 − (−4.30) + (0.06) = 5.45 eV when O-poor.

##### Its transition levels

Its lowest states cross where E_F = (1.09 − (−0.91))/1 = 2.00 eV, from 0 to −1. This leaves out charge −2, for which no run reached a usable energy, and which could add a level or replace one.

#### The Ag interstitial, from void 5

##### Charge +1

VASP printed this energy after each step of the relaxation, in eV, and then these last iterations.

```
   1 F= -.85013915E+03 E0= -.85013915E+03  d E =-.274768E-24
   1 F= -.84741076E+03 E0= -.84741076E+03  d E =-.847411E+03
   2 F= -.85010400E+03 E0= -.85010400E+03  d E =-.850104E+03
   3 F= -.85026850E+03 E0= -.85026850E+03  d E =-.850268E+03
   4 F= -.85030323E+03 E0= -.85030323E+03  d E =-.850303E+03
   5 F= -.84972044E+03 E0= -.84972044E+03  d E =-.849720E+03
   6 F= -.85035790E+03 E0= -.85035790E+03  d E =-.850358E+03
   7 F= -.85003155E+03 E0= -.85003155E+03  d E =-.850032E+03
   8 F= -.85041580E+03 E0= -.85041580E+03  d E =-.850416E+03
   9 F= -.85032837E+03 E0= -.85032837E+03  d E =-.850328E+03
  10 F= -.85044699E+03 E0= -.85044699E+03  d E =-.850447E+03
  11 F= -.85021873E+03 E0= -.85021873E+03  d E =-.850219E+03
  12 F= -.85046199E+03 E0= -.85046199E+03  d E =-.850462E+03
  13 F= -.85034169E+03 E0= -.85034169E+03  d E =-.850342E+03
  14 F= -.85046429E+03 E0= -.85046429E+03  d E =-.850464E+03
  15 F= -.85039389E+03 E0= -.85039389E+03  d E =-.850394E+03
  16 F= -.85048153E+03 E0= -.85048153E+03  d E =-.850482E+03
  17 F= -.85039642E+03 E0= -.85039642E+03  d E =-.850396E+03
  18 F= -.85048828E+03 E0= -.85048828E+03  d E =-.850488E+03
  19 F= -.85041494E+03 E0= -.85041494E+03  d E =-.850415E+03
  20 F= -.85048879E+03 E0= -.85048879E+03  d E =-.850489E+03
  21 F= -.85046331E+03 E0= -.85046331E+03  d E =-.850463E+03
  22 F= -.85048132E+03 E0= -.85048132E+03  d E =-.850481E+03
  23 F= -.85042863E+03 E0= -.85042863E+03  d E =-.850429E+03
  24 F= -.85049079E+03 E0= -.85049079E+03  d E =-.850491E+03
  25 F= -.85040572E+03 E0= -.85040572E+03  d E =-.850406E+03
   1 F= -.85049072E+03 E0= -.85049072E+03  d E =-.216500E-38

       N       E                     dE             d eps       ncg     rms          rms(c)
...
DAV:   5    -0.850493175347E+03   -0.48691E-02   -0.43378E-01   848   0.210E+00    0.124E+00
DAV:   6    -0.850493863127E+03   -0.68778E-03   -0.70715E-02   712   0.984E-01    0.626E-01
DAV:   7    -0.850491827317E+03    0.20358E-02   -0.16462E-02   824   0.539E-01    0.463E-01
DAV:   8    -0.850490875543E+03    0.95177E-03   -0.66477E-03   808   0.277E-01    0.174E-01
DAV:   9    -0.850490726879E+03    0.14866E-03   -0.16671E-03   624   0.136E-01    0.939E-02
DAV:  10    -0.850490719069E+03    0.78095E-05   -0.86960E-04   552   0.841E-02
   1 F= -.85049072E+03 E0= -.85049072E+03  d E =-.216500E-38

  free  energy   TOTEN  =      -850.49071907 eV
  energy  without entropy=     -850.49071907  energy(sigma->0) =     -850.49071907
```

At this charge every ion could keep its nominal one. It started from PET-MAD's structure, slightly shaken. In 27 steps F fell by 0.35 eV, E0 ended at −850.4907 eV, and the largest force ended at 0.384 eV/Å. Its electrons are even in number, and this run had no unpaired spins. The relaxation and the second sampling of k took 16 min of wall time on 16 CPU cores.

Its atoms are N 1 to 12, O 13 to 60, Ag 61 to 70 and In 71 to 79. These are the relaxed atoms nearest to the defect, and any others that moved far.

| Atom | From the defect (Å) | Offset x, y, z (Å) | Moved (Å) |
|---|---|---|---|
| Ag70 (the defect's) | 0.00 | 0.00 0.00 0.00 |  |
| O21 | 2.27 | 1.64 −1.47 −0.58 | 0.39 |
| O46 | 2.33 | −0.20 0.55 −2.26 | 0.21 |
| O13 | 2.36 | 0.10 2.28 0.58 | 0.74 |
| O52 | 2.38 | −1.05 0.96 1.91 | 0.33 |
| O53 | 2.49 | −2.10 −1.23 −0.50 | 0.08 |
| N10 | 2.73 | −0.61 2.11 1.63 | 0.56 |
| Ag63 | 2.78 | −0.07 −1.26 2.48 | 0.12 |
| O20 | 2.85 | 2.20 0.60 1.71 | 0.12 |
| N11 | 2.90 | 1.16 −2.63 −0.35 | 0.15 |
| O54 | 2.90 | 0.36 −2.82 0.59 | 0.22 |
| In73 | 3.32 | 1.50 −0.72 −2.87 | 0.16 |
| N7 | 3.40 | −2.32 −2.47 −0.29 | 0.06 |
| In79 | 3.44 | −1.93 −0.73 −2.75 | 0.06 |
| O19 | 3.98 | −0.89 3.10 2.34 | 0.58 |
| Ag62 | 4.52 | 1.43 4.27 0.46 | 0.39 |
| O49 | 4.77 | 1.44 −2.35 3.90 | 0.35 |
| O56 | 5.33 | 2.44 −3.88 2.71 | 0.40 |
| Ag67 | 5.56 | −2.21 2.90 4.21 | 0.42 |

These pairs are much closer than any of their kind in the perfect crystal: Ag–Ag at 2.78 Å.

VASP's levels round the last filled one were these, in eV.

```
 k-point     1 :       0.1880    0.2700    0.1670
  band No.  band energies     occupation
    282       2.9494      2.00000
    283       2.9825      2.00000
    284       3.0879      2.00000
    285       3.1509      2.00000
    286       3.2294      2.00000
    287       3.2556      2.00000
    288       5.1479      0.00000
    289       5.3806      0.00000
    290       5.4543      0.00000
    291       5.5560      0.00000
    292       5.6425      0.00000
    293       5.7715      0.00000
```

The mean potential at the atoms differs from the perfect cell's so that −0.210 eV is added to each, and the perfect cell's highest filled level, 2.947 eV, is taken away. The shares are from VASP's projections on the atoms.

| Band | Level (eV) | Filling | Atoms spanned | Largest shares |
|---|---|---|---|---|
| 287 | 0.10 | 1.00 | 8.1 | Ag61 28%, Ag62 15%, Ag67 11% |
| 288 | 1.99 | 0.00 | 9.4 | N11 27%, O54 12%, O59 9% |

VASP's potentials at the atoms were these, in eV.

```
       1 -74.0311       2 -74.1427       3 -74.6740       4 -74.8711       5 -74.1593
       6 -74.0827       7 -74.8935       8 -74.5726       9 -74.0067      10 -74.6156
      11 -75.0728      12 -74.8163      13 -76.7048      14 -74.1675      15 -76.9101
      16 -74.1086      17 -76.1020      18 -76.7951      19 -76.7424      20 -76.1724
      21 -77.2289      22 -76.7131      23 -74.4320      24 -75.9991      25 -76.8700
      26 -74.6103      27 -76.5789      28 -76.0049      29 -76.0854      30 -74.0923
      31 -76.5537      32 -74.4516      33 -76.2004      34 -76.5761      35 -76.2855
      36 -76.1179      37 -76.7094      38 -77.0221      39 -74.6035      40 -76.1089
      41 -76.5558      42 -74.4651      43 -76.8796      44 -76.2039      45 -76.0136
      46 -74.7091      47 -76.8265      48 -74.1413      49 -76.0254      50 -76.8705
      51 -76.1586      52 -76.7366      53 -77.0687      54 -77.1305      55 -74.4568
      56 -75.9510      57 -76.7495      58 -74.4659      59 -77.1857      60 -76.0741
      61 -77.6534      62 -77.9058      63 -78.3251      64 -77.7186      65 -77.9451
      66 -77.9287      67 -77.6755      68 -77.8492      69 -77.9475      70 -78.3778
      71-101.7945      72-101.7795      73-101.9273      74-101.9202      75-101.8213
      76-101.5952      77-101.7282      78-101.8601      79-101.8512
```

The point-charge model gives +0.188 eV for the images. Beyond 5.08 Å the 33 far atoms' potentials differ from the model's by −0.252 V, with a scatter of 0.092 V. So E_corr = 0.188 − (+1)(−0.252) = +0.440 eV.

E_defect − E_perfect = −850.4907 − (−826.0454) = −24.445 eV.

With the second sampling of k the same atoms gave this.

```
   1 F= -.85042988E+03 E0= -.85042988E+03  d E =-.315431E-25
```

There the difference is −850.4299 − (−825.9976) = −24.432 eV. The error bar is √(0.013² + 0.092² + 0.006²), which is rounded to 0.10 eV.

Against the pure elements, with E_F = 0, E_f = −24.445 + (0.440) − (−21.035) + (+1)(2.064) = −0.91 ± 0.10 eV. It becomes −0.91 − (−0.85) = −0.05 eV when O-rich and −0.91 − (−0.69) = −0.22 eV when O-poor.

##### Charge 0

VASP printed this energy after each step of the relaxation, in eV, and then these last iterations.

```
   1 F= -.84342050E+03 E0= -.84342050E+03  d E =-.195175E-06  mag=     0.9996
   1 F= -.84334256E+03 E0= -.84334256E+03  d E =-.843343E+03  mag=     1.0004
   2 F= -.84448099E+03 E0= -.84448099E+03  d E =-.844481E+03  mag=     0.9994
   3 F= -.84321133E+03 E0= -.84321133E+03  d E =-.843211E+03  mag=     1.0000
   4 F= -.84499025E+03 E0= -.84499025E+03  d E =-.844990E+03  mag=     1.0004
   5 F= -.84392308E+03 E0= -.84392308E+03  d E =-.843923E+03  mag=     1.0001
   6 F= -.84531888E+03 E0= -.84531888E+03  d E =-.845319E+03  mag=     0.9996
   7 F= -.84324122E+03 E0= -.84324122E+03  d E =-.843241E+03  mag=     0.9998
   8 F= -.84545632E+03 E0= -.84545632E+03  d E =-.845456E+03  mag=     1.0000
   9 F= -.84476308E+03 E0= -.84476308E+03  d E =-.844763E+03  mag=     0.9999
  10 F= -.84554652E+03 E0= -.84554652E+03  d E =-.845547E+03  mag=     0.9999
  11 F= -.84452121E+03 E0= -.84452121E+03  d E =-.844521E+03  mag=     1.0003
  12 F= -.84549761E+03 E0= -.84549761E+03  d E =-.845498E+03  mag=     1.0001
  13 F= -.84564595E+03 E0= -.84564595E+03  d E =-.845646E+03  mag=     1.0000
  14 F= -.84557759E+03 E0= -.84557759E+03  d E =-.845578E+03  mag=     1.0000
  15 F= -.84569865E+03 E0= -.84569865E+03  d E =-.845699E+03  mag=     0.9999
  16 F= -.84554438E+03 E0= -.84554438E+03  d E =-.845544E+03  mag=     1.0001
  17 F= -.84572540E+03 E0= -.84572540E+03  d E =-.845725E+03  mag=     1.0000
  18 F= -.84567076E+03 E0= -.84567076E+03  d E =-.845671E+03  mag=     1.0000
  19 F= -.84573983E+03 E0= -.84573983E+03  d E =-.845740E+03  mag=     1.0000
  20 F= -.84561336E+03 E0= -.84561336E+03  d E =-.845613E+03  mag=     1.0000
  21 F= -.84573673E+03 E0= -.84573673E+03  d E =-.845737E+03  mag=     1.0000
  22 F= -.84570703E+03 E0= -.84570703E+03  d E =-.845707E+03  mag=     0.9999
  23 F= -.84575078E+03 E0= -.84575078E+03  d E =-.845751E+03  mag=     1.0000
  24 F= -.84572969E+03 E0= -.84572969E+03  d E =-.845730E+03  mag=     1.0000
  25 F= -.84574846E+03 E0= -.84574846E+03  d E =-.845748E+03  mag=     1.0000
  26 F= -.84569189E+03 E0= -.84569189E+03  d E =-.845692E+03  mag=     1.0000
  27 F= -.84576338E+03 E0= -.84576338E+03  d E =-.845763E+03  mag=     1.0000
  28 F= -.84570645E+03 E0= -.84570645E+03  d E =-.845706E+03  mag=     1.0000
  29 F= -.84577172E+03 E0= -.84577172E+03  d E =-.845772E+03  mag=     1.0000
  30 F= -.84574507E+03 E0= -.84574507E+03  d E =-.845745E+03  mag=     1.0000
  31 F= -.84578142E+03 E0= -.84578142E+03  d E =-.845781E+03  mag=     1.0000
  32 F= -.84577568E+03 E0= -.84577568E+03  d E =-.845776E+03  mag=     1.0000
  33 F= -.84575190E+03 E0= -.84575190E+03  d E =-.845752E+03  mag=     1.0000
  34 F= -.84578969E+03 E0= -.84578969E+03  d E =-.845790E+03  mag=     1.0000
  35 F= -.84576035E+03 E0= -.84576035E+03  d E =-.845760E+03  mag=     1.0000
  36 F= -.84579877E+03 E0= -.84579877E+03  d E =-.845799E+03  mag=     1.0000
  37 F= -.84581081E+03 E0= -.84581081E+03  d E =-.845811E+03  mag=     1.0000
  38 F= -.84580976E+03 E0= -.84580976E+03  d E =-.845810E+03  mag=     1.0000
  39 F= -.84580092E+03 E0= -.84580092E+03  d E =-.845801E+03  mag=     1.0000
  40 F= -.84576427E+03 E0= -.84576427E+03  d E =-.845764E+03  mag=     1.0000
  41 F= -.84582627E+03 E0= -.84582627E+03  d E =-.845826E+03  mag=     1.0000
  42 F= -.84582500E+03 E0= -.84582500E+03  d E =-.845825E+03  mag=     1.0000
  43 F= -.84573052E+03 E0= -.84573052E+03  d E =-.845731E+03  mag=     1.0000
  44 F= -.84584304E+03 E0= -.84584304E+03  d E =-.845843E+03  mag=     1.0000
  45 F= -.84584583E+03 E0= -.84584583E+03  d E =-.845846E+03  mag=     1.0000
  46 F= -.84580766E+03 E0= -.84580766E+03  d E =-.845808E+03  mag=     1.0000
  47 F= -.84585431E+03 E0= -.84585431E+03  d E =-.845854E+03  mag=     1.0000
  48 F= -.84584855E+03 E0= -.84584855E+03  d E =-.845849E+03  mag=     1.0000
  49 F= -.84583557E+03 E0= -.84583557E+03  d E =-.845836E+03  mag=     1.0000
  50 F= -.84579670E+03 E0= -.84579670E+03  d E =-.845797E+03  mag=     1.0000
  51 F= -.84585370E+03 E0= -.84585370E+03  d E =-.845854E+03  mag=     1.0000
  52 F= -.84580187E+03 E0= -.84580187E+03  d E =-.845802E+03  mag=     1.0000
  53 F= -.84586107E+03 E0= -.84586107E+03  d E =-.845861E+03  mag=     1.0000
  54 F= -.84582386E+03 E0= -.84582386E+03  d E =-.845824E+03  mag=     1.0000
  55 F= -.84585884E+03 E0= -.84585884E+03  d E =-.845859E+03  mag=     1.0000
  56 F= -.84585348E+03 E0= -.84585348E+03  d E =-.845853E+03  mag=     1.0000
  57 F= -.84583082E+03 E0= -.84583082E+03  d E =-.845831E+03  mag=     1.0000
  58 F= -.84586110E+03 E0= -.84586110E+03  d E =-.845861E+03  mag=     1.0000
  59 F= -.84581764E+03 E0= -.84581764E+03  d E =-.845818E+03  mag=     1.0000
   1 F= -.84586109E+03 E0= -.84586109E+03  d E =-.351957E-36  mag=     1.0000

       N       E                     dE             d eps       ncg     rms          rms(c)
...
DAV:   6    -0.845862149056E+03    0.12053E-02   -0.10460E-01  1632   0.109E+00    0.454E-01
DAV:   7    -0.845861395980E+03    0.75308E-03   -0.26220E-02  1504   0.686E-01    0.486E-01
DAV:   8    -0.845861748783E+03   -0.35280E-03   -0.11478E-02  1824   0.485E-01    0.327E-01
DAV:   9    -0.845861329717E+03    0.41907E-03   -0.23846E-03  1648   0.196E-01    0.198E-01
DAV:  10    -0.845861081089E+03    0.24863E-03   -0.16928E-03  1176   0.110E-01    0.634E-02
DAV:  11    -0.845861086527E+03   -0.54375E-05   -0.40317E-04   752   0.650E-02
   1 F= -.84586109E+03 E0= -.84586109E+03  d E =-.351957E-36  mag=     1.0000

  free  energy   TOTEN  =      -845.86108653 eV
  energy  without entropy=     -845.86108653  energy(sigma->0) =     -845.86108653
```

It has 1 electron more than the nominal charges would give. It started from PET-MAD's structure, with the bonds round one or two ions bent to hold the extra charge, slightly shaken. In 61 steps F fell by 2.44 eV, E0 ended at −845.8611 eV, and the largest force ended at 0.317 eV/Å. The cell's moment is 1.00 μB. The relaxation and the second sampling of k took 94 min of wall time on 16 CPU cores.

Its atoms are N 1 to 12, O 13 to 60, Ag 61 to 70 and In 71 to 79. These are the relaxed atoms nearest to the defect, and any others that moved far or hold much spin, with the moments that VASP found in their spheres.

| Atom | From the defect (Å) | Offset x, y, z (Å) | Moved (Å) | Moment (μB) |
|---|---|---|---|---|
| Ag70 (the defect's) | 0.00 | 0.00 0.00 0.00 |  | 0.01 |
| O21 | 2.28 | 1.75 −1.34 −0.57 | 0.44 | 0.09 |
| O46 | 2.32 | −0.20 0.62 −2.23 | 0.20 | 0.01 |
| O52 | 2.38 | −1.02 1.07 1.86 | 0.36 | 0.00 |
| O13 | 2.42 | 0.18 2.35 0.54 | 0.74 | 0.00 |
| O53 | 2.50 | −2.15 −1.15 −0.56 | 0.19 | 0.00 |
| Ag63 | 2.71 | 0.34 −1.19 2.41 | 0.34 | 0.01 |
| O54 | 2.74 | 0.32 −2.67 0.54 | 0.37 | 0.17 |
| N10 | 2.76 | −0.61 2.22 1.53 | 0.55 | 0.00 |
| N11 | 2.92 | 1.37 −2.56 −0.24 | 0.29 | 0.34 |
| O20 | 3.23 | 2.37 0.69 2.08 | 0.31 | 0.00 |
| In73 | 3.24 | 1.53 −0.71 −2.76 | 0.11 | 0.01 |
| N7 | 3.38 | −2.38 −2.37 −0.33 | 0.17 | 0.00 |
| O29 | 3.47 | 3.13 1.50 0.17 | 0.43 | 0.00 |
| O19 | 4.02 | −0.99 3.24 2.16 | 0.59 | 0.00 |
| O33 | 4.24 | −1.68 −2.31 3.14 | 0.55 | 0.00 |
| Ag62 | 4.60 | 1.61 4.29 0.43 | 0.52 | 0.00 |
| Ag69 | 4.74 | −3.82 −1.28 2.50 | 0.46 | 0.00 |
| O36 | 4.81 | −4.53 0.68 1.46 | 0.35 | 0.00 |
| In74 | 4.84 | −0.19 −3.93 −2.82 | 0.34 | 0.01 |
| O49 | 4.97 | 1.19 −2.43 4.17 | 0.71 | 0.00 |
| O18 | 5.03 | 1.17 0.18 −4.89 | 0.33 | 0.00 |
| O56 | 5.15 | 2.40 −3.61 2.77 | 0.64 | 0.00 |
| N9 | 5.47 | 1.70 −3.52 3.83 | 0.31 | 0.00 |

These pairs are much closer than any of their kind in the perfect crystal: Ag–Ag at 2.71 Å.

VASP's levels round the last filled one were these, in eV.

```
 spin component 1
 k-point     1 :       0.1880    0.2700    0.1670
  band No.  band energies     occupation
    283       3.0001      1.00000
    284       3.0532      1.00000
    285       3.1291      1.00000
    286       3.1768      1.00000
    287       3.2609      1.00000
    288       3.9616      1.00000
    289       5.3801      0.00000
    290       5.4598      0.00000
    291       5.5220      0.00000
    292       5.6333      0.00000
    293       5.6983      0.00000
    294       5.8181      0.00000
 spin component 2
 k-point     1 :       0.1880    0.2700    0.1670
  band No.  band energies     occupation
    282       2.9288      1.00000
    283       3.0416      1.00000
    284       3.0628      1.00000
    285       3.1402      1.00000
    286       3.2135      1.00000
    287       3.2669      1.00000
    288       5.1406      0.00000
    289       5.4100      0.00000
    290       5.4944      0.00000
    291       5.6194      0.00000
    292       5.6921      0.00000
    293       5.7628      0.00000
```

The mean potential at the atoms differs from the perfect cell's so that −0.256 eV is added to each, and the perfect cell's highest filled level, 2.947 eV, is taken away. The shares are from VASP's projections on the atoms.

| Spin | Band | Level (eV) | Filling | Atoms spanned | Largest shares |
|---|---|---|---|---|---|
| up | 288 | 0.76 | 1.00 | 7.3 | N11 25%, O54 18%, O21 13% |
| up | 289 | 2.18 | 0.00 | 12.7 | N7 22%, O38 10%, O53 8% |
| down | 287 | 0.06 | 1.00 | 6.3 | Ag67 37%, Ag62 6%, O60 6% |
| down | 288 | 1.94 | 0.00 | 24.2 | N11 13%, O54 8%, O59 5% |

E_defect − E_perfect = −845.8611 − (−826.0454) = −19.816 eV.

With the second sampling of k the same atoms gave this.

```
   1 F= -.84581661E+03 E0= -.84581661E+03  d E =-.353162E-15  mag=     1.0000
```

There the difference is −845.8166 − (−825.9976) = −19.819 eV. The error bar is √(0.003² + 0.006²), which is rounded to 0.01 eV.

Against the pure elements, with E_F = 0, E_f = −19.816 − (−21.035) = 1.22 ± 0.01 eV. It becomes 1.22 − (−0.85) = 2.07 eV when O-rich and 1.22 − (−0.69) = 1.91 eV when O-poor.

##### Charge −1

VASP printed this energy after each step of the relaxation, in eV, and then these last iterations.

```
   1 F= -.83948605E+03 E0= -.83948311E+03  d E =-.587881E-02
   1 F= -.83859016E+03 E0= -.83859016E+03  d E =-.838590E+03
   2 F= -.83990216E+03 E0= -.83990216E+03  d E =-.839902E+03
   3 F= -.84004461E+03 E0= -.84004461E+03  d E =-.840045E+03
   4 F= -.83922658E+03 E0= -.83922658E+03  d E =-.839227E+03
   5 F= -.84051425E+03 E0= -.84051425E+03  d E =-.840514E+03
   6 F= -.83880523E+03 E0= -.83880523E+03  d E =-.838805E+03
   7 F= -.84060741E+03 E0= -.84060741E+03  d E =-.840607E+03
   8 F= -.84028153E+03 E0= -.84028153E+03  d E =-.840282E+03
   9 F= -.84091308E+03 E0= -.84091308E+03  d E =-.840913E+03
  10 F= -.83985659E+03 E0= -.83985659E+03  d E =-.839857E+03
  11 F= -.84099203E+03 E0= -.84099203E+03  d E =-.840992E+03
  12 F= -.84029251E+03 E0= -.84029251E+03  d E =-.840293E+03
  13 F= -.84113311E+03 E0= -.84113311E+03  d E =-.841133E+03
  14 F= -.84068378E+03 E0= -.84068378E+03  d E =-.840684E+03
  15 F= -.84111831E+03 E0= -.84111831E+03  d E =-.841118E+03
  16 F= -.84056419E+03 E0= -.84056419E+03  d E =-.840564E+03
  17 F= -.84122879E+03 E0= -.84122879E+03  d E =-.841229E+03
  18 F= -.84102610E+03 E0= -.84102610E+03  d E =-.841026E+03
  19 F= -.84128884E+03 E0= -.84128884E+03  d E =-.841289E+03
  20 F= -.84100100E+03 E0= -.84100100E+03  d E =-.841001E+03
  21 F= -.84132154E+03 E0= -.84132154E+03  d E =-.841322E+03
  22 F= -.84120736E+03 E0= -.84120736E+03  d E =-.841207E+03
  23 F= -.84135210E+03 E0= -.84135210E+03  d E =-.841352E+03
  24 F= -.84132323E+03 E0= -.84132323E+03  d E =-.841323E+03
  25 F= -.84137505E+03 E0= -.84137505E+03  d E =-.841375E+03
  26 F= -.84139101E+03 E0= -.84139101E+03  d E =-.841391E+03
  27 F= -.84126367E+03 E0= -.84126367E+03  d E =-.841264E+03
  28 F= -.84140619E+03 E0= -.84140619E+03  d E =-.841406E+03
  29 F= -.84140229E+03 E0= -.84140229E+03  d E =-.841402E+03
  30 F= -.84132319E+03 E0= -.84132319E+03  d E =-.841323E+03
  31 F= -.84143198E+03 E0= -.84143198E+03  d E =-.841432E+03
  32 F= -.84135226E+03 E0= -.84135226E+03  d E =-.841352E+03
  33 F= -.84144965E+03 E0= -.84144965E+03  d E =-.841450E+03
  34 F= -.84145052E+03 E0= -.84145052E+03  d E =-.841451E+03
  35 F= -.84142209E+03 E0= -.84142209E+03  d E =-.841422E+03
  36 F= -.84146093E+03 E0= -.84146093E+03  d E =-.841461E+03
  37 F= -.84143024E+03 E0= -.84143024E+03  d E =-.841430E+03
  38 F= -.84146969E+03 E0= -.84146969E+03  d E =-.841470E+03
  39 F= -.84145007E+03 E0= -.84145007E+03  d E =-.841450E+03
  40 F= -.84144641E+03 E0= -.84144641E+03  d E =-.841446E+03
  41 F= -.84136498E+03 E0= -.84136498E+03  d E =-.841365E+03
  42 F= -.84146661E+03 E0= -.84146661E+03  d E =-.841467E+03
  43 F= -.84142223E+03 E0= -.84142223E+03  d E =-.841422E+03
  44 F= -.84147018E+03 E0= -.84147018E+03  d E =-.841470E+03
  45 F= -.84144015E+03 E0= -.84144015E+03  d E =-.841440E+03
   1 F= -.84147020E+03 E0= -.84147020E+03  d E =-.110589E-35

       N       E                     dE             d eps       ncg     rms          rms(c)
...
DAV:   4    -0.841463580792E+03    0.30748E-01   -0.10724E+00   896   0.371E+00    0.176E+00
DAV:   5    -0.841470546322E+03   -0.69655E-02   -0.24622E-01   792   0.148E+00    0.944E-01
DAV:   6    -0.841473063150E+03   -0.25168E-02   -0.59008E-02   704   0.714E-01    0.615E-01
DAV:   7    -0.841471149872E+03    0.19133E-02   -0.96482E-03   736   0.407E-01    0.479E-01
DAV:   8    -0.841470243425E+03    0.90645E-03   -0.67728E-03   680   0.246E-01    0.164E-01
DAV:   9    -0.841470195957E+03    0.47468E-04   -0.14474E-03   624   0.117E-01
   1 F= -.84147020E+03 E0= -.84147020E+03  d E =-.110589E-35

  free  energy   TOTEN  =      -841.47019596 eV
  energy  without entropy=     -841.47019596  energy(sigma->0) =     -841.47019596
```

It has 2 electrons more than the nominal charges would give. It started from PET-MAD's structure, slightly shaken. In 47 steps F fell by 1.98 eV, E0 ended at −841.4702 eV, and the largest force ended at 0.298 eV/Å. Its electrons are even in number, and this run had no unpaired spins. The relaxation and the second sampling of k took 33 min of wall time on 16 CPU cores.

Its atoms are N 1 to 12, O 13 to 60, Ag 61 to 70 and In 71 to 79. These are the relaxed atoms nearest to the defect, and any others that moved far.

| Atom | From the defect (Å) | Offset x, y, z (Å) | Moved (Å) |
|---|---|---|---|
| Ag70 (the defect's) | 0.00 | 0.00 0.00 0.00 |  |
| O21 | 2.29 | 1.82 −1.33 −0.40 | 0.75 |
| O46 | 2.34 | −0.44 0.77 −2.17 | 0.23 |
| O13 | 2.43 | −0.03 2.37 0.53 | 0.60 |
| O52 | 2.46 | −1.30 1.10 1.77 | 0.24 |
| O54 | 2.59 | 0.11 −2.56 0.42 | 0.46 |
| O53 | 2.60 | −2.35 −0.97 −0.55 | 0.21 |
| Ag63 | 2.70 | −0.18 −1.23 2.39 | 0.16 |
| N10 | 2.82 | −0.87 2.24 1.48 | 0.41 |
| In73 | 2.97 | 1.30 −0.66 −2.58 | 0.20 |
| N11 | 2.97 | 1.36 −2.64 −0.17 | 0.58 |
| O20 | 3.23 | 2.13 1.06 2.18 | 0.42 |
| N7 | 3.35 | −2.51 −2.20 −0.30 | 0.16 |
| O29 | 3.38 | 2.94 1.64 0.23 | 0.39 |
| Ag66 | 3.52 | 2.66 −1.14 2.00 | 0.65 |
| O59 | 3.73 | 1.19 −3.20 −1.49 | 0.40 |
| O19 | 4.08 | −1.27 3.27 2.08 | 0.51 |
| Ag62 | 4.70 | 1.21 4.51 0.48 | 0.39 |
| O49 | 4.80 | 0.97 −2.23 4.14 | 0.65 |
| O18 | 4.86 | 0.95 0.30 −4.76 | 0.33 |
| Ag69 | 4.86 | −4.03 −1.11 2.48 | 0.43 |
| O37 | 4.88 | 4.73 −1.01 −0.65 | 0.33 |
| O56 | 4.95 | 2.29 −3.36 2.81 | 0.70 |
| O36 | 5.05 | −4.72 0.90 1.53 | 0.31 |

These pairs are much closer than any of their kind in the perfect crystal: N–Ag at 2.35 Å, Ag–Ag at 2.70 Å, Ag–Ag at 2.87 Å and In–Ag at 2.97 Å.

VASP's levels round the last filled one were these, in eV.

```
 k-point     1 :       0.1880    0.2700    0.1670
  band No.  band energies     occupation
    283       2.9451      2.00000
    284       3.0567      2.00000
    285       3.1280      2.00000
    286       3.1604      2.00000
    287       3.3825      2.00000
    288       3.7886      2.00000
    289       5.3218      0.00000
    290       5.4640      0.00000
    291       5.5309      0.00000
    292       5.6480      0.00000
    293       5.7162      0.00000
    294       5.8104      0.00000
```

The mean potential at the atoms differs from the perfect cell's so that −0.304 eV is added to each, and the perfect cell's highest filled level, 2.947 eV, is taken away. The shares are from VASP's projections on the atoms.

| Band | Level (eV) | Filling | Atoms spanned | Largest shares |
|---|---|---|---|---|
| 287 | 0.13 | 1.00 | 5 | Ag65 38%, O54 18%, Ag70 8% |
| 288 | 0.54 | 1.00 | 8.3 | O54 19%, Ag68 19%, N11 17% |
| 289 | 2.07 | 0.00 | 8 | N7 29%, O38 12%, O53 10% |

VASP's potentials at the atoms were these, in eV.

```
       1 -74.2711       2 -74.3623       3 -74.7346       4 -74.7539       5 -74.1434
       6 -74.2605       7 -74.9433       8 -74.6104       9 -74.1596      10 -74.6266
      11 -71.0010      12 -74.9216      13 -76.6715      14 -74.1017      15 -76.7084
      16 -74.0971      17 -76.2961      18 -76.6370      19 -76.7681      20 -76.4586
      21 -75.3233      22 -76.7579      23 -74.4352      24 -76.2288      25 -76.7411
      26 -74.4448      27 -76.6698      28 -76.2840      29 -76.2533      30 -74.2738
      31 -76.5511      32 -74.0355      33 -76.1830      34 -76.6003      35 -76.4831
      36 -76.2353      37 -76.7713      38 -76.9947      39 -74.5716      40 -76.1394
      41 -76.6089      42 -74.2982      43 -76.8971      44 -76.0994      45 -76.1442
      46 -74.3720      47 -76.8867      48 -73.9635      49 -76.1487      50 -76.9606
      51 -76.2565      52 -76.6609      53 -77.0445      54 -75.0015      55 -74.3827
      56 -76.2374      57 -76.8576      58 -74.4093      59 -75.2931      60 -76.2681
      61 -77.8941      62 -77.9831      63 -78.3001      64 -77.8678      65 -77.9325
      66 -78.2726      67 -77.8397      68 -77.9986      69 -78.0039      70 -78.2921
      71-101.8837      72-101.8412      73-101.8032      74-101.7506      75-101.8952
      76-101.6810      77-101.6186      78-101.8402      79-101.7679
```

The point-charge model gives +0.188 eV for the images. Beyond 5.08 Å the 32 far atoms' potentials differ from the model's by −0.319 V, with a scatter of 0.143 V. So E_corr = 0.188 − (−1)(−0.319) = −0.131 eV.

E_defect − E_perfect = −841.4702 − (−826.0454) = −15.425 eV.

With the second sampling of k the same atoms gave this.

```
   1 F= -.84141286E+03 E0= -.84141286E+03  d E =-.285559E-33
```

There the difference is −841.4129 − (−825.9976) = −15.415 eV. The error bar is √(0.010² + 0.143² + 0.006²), which is rounded to 0.14 eV.

Against the pure elements, with E_F = 0, E_f = −15.425 + (−0.131) − (−21.035) + (−1)(2.064) = 3.42 ± 0.14 eV. It becomes 3.42 − (−0.85) = 4.27 eV when O-rich and 3.42 − (−0.69) = 4.10 eV when O-poor.

##### Its transition levels

Its lowest states cross where E_F = (1.22 − (−0.91))/1 = 2.12 eV, from +1 to 0 and E_F = (3.42 − (1.22))/1 = 2.20 eV, from 0 to −1.

#### The Ag-on-In antisite, on site In3

##### Charge 0

VASP printed this energy after each step of the relaxation, in eV, and then these last iterations.

```
   1 F= -.81923944E+03 E0= -.81923944E+03  d E =-.197753E-34  mag=     0.0003
   1 F= -.81905411E+03 E0= -.81905411E+03  d E =-.819054E+03  mag=    -0.0000
   2 F= -.81964711E+03 E0= -.81964711E+03  d E =-.819647E+03  mag=    -0.0000
   3 F= -.81795780E+03 E0= -.81795780E+03  d E =-.817958E+03  mag=     0.0000
   4 F= -.81995143E+03 E0= -.81995143E+03  d E =-.819951E+03  mag=     0.0000
   5 F= -.81758908E+03 E0= -.81758908E+03  d E =-.817589E+03  mag=    -0.0000
   6 F= -.81998209E+03 E0= -.81998209E+03  d E =-.819982E+03  mag=    -0.0000
   7 F= -.81945267E+03 E0= -.81945267E+03  d E =-.819453E+03  mag=     0.0000
   8 F= -.82014224E+03 E0= -.82014224E+03  d E =-.820142E+03  mag=     0.0000
   9 F= -.81972799E+03 E0= -.81972799E+03  d E =-.819728E+03  mag=     0.0000
  10 F= -.82021191E+03 E0= -.82021191E+03  d E =-.820212E+03  mag=    -0.0000
  11 F= -.81973589E+03 E0= -.81973589E+03  d E =-.819736E+03  mag=     0.0000
  12 F= -.82024858E+03 E0= -.82024858E+03  d E =-.820249E+03  mag=    -0.0000
  13 F= -.82004981E+03 E0= -.82004981E+03  d E =-.820050E+03  mag=     0.0000
  14 F= -.82026643E+03 E0= -.82026643E+03  d E =-.820266E+03  mag=    -0.0000
  15 F= -.82011637E+03 E0= -.82011637E+03  d E =-.820116E+03  mag=     0.0000
  16 F= -.82029719E+03 E0= -.82029719E+03  d E =-.820297E+03  mag=    -0.0000
  17 F= -.82012568E+03 E0= -.82012568E+03  d E =-.820126E+03  mag=    -0.0000
  18 F= -.82031312E+03 E0= -.82031312E+03  d E =-.820313E+03  mag=    -0.0000
  19 F= -.82024572E+03 E0= -.82024572E+03  d E =-.820246E+03  mag=     0.0000
  20 F= -.82032997E+03 E0= -.82032997E+03  d E =-.820330E+03  mag=     0.0000
  21 F= -.82031461E+03 E0= -.82031461E+03  d E =-.820315E+03  mag=    -0.0000
  22 F= -.82026551E+03 E0= -.82026551E+03  d E =-.820266E+03  mag=     0.0000
  23 F= -.82033980E+03 E0= -.82033980E+03  d E =-.820340E+03  mag=     0.0000
  24 F= -.82026081E+03 E0= -.82026081E+03  d E =-.820261E+03  mag=     0.0000
  25 F= -.82035159E+03 E0= -.82035159E+03  d E =-.820352E+03  mag=     0.0000
  26 F= -.82034234E+03 E0= -.82034234E+03  d E =-.820342E+03  mag=    -0.0000
  27 F= -.82029132E+03 E0= -.82029132E+03  d E =-.820291E+03  mag=    -0.0000
  28 F= -.82036614E+03 E0= -.82036614E+03  d E =-.820366E+03  mag=     0.0000
  29 F= -.82026217E+03 E0= -.82026217E+03  d E =-.820262E+03  mag=    -0.0000
  30 F= -.82036880E+03 E0= -.82036880E+03  d E =-.820369E+03  mag=     0.0000
  31 F= -.82032807E+03 E0= -.82032807E+03  d E =-.820328E+03  mag=    -0.0000
  32 F= -.82038359E+03 E0= -.82038359E+03  d E =-.820384E+03  mag=     0.0000
  33 F= -.82035955E+03 E0= -.82035955E+03  d E =-.820360E+03  mag=     0.0000
  34 F= -.82039187E+03 E0= -.82039187E+03  d E =-.820392E+03  mag=    -0.0000
  35 F= -.82038786E+03 E0= -.82038786E+03  d E =-.820388E+03  mag=    -0.0000
  36 F= -.82037370E+03 E0= -.82037370E+03  d E =-.820374E+03  mag=     0.0000
  37 F= -.82034466E+03 E0= -.82034466E+03  d E =-.820345E+03  mag=     0.0000
  38 F= -.82039509E+03 E0= -.82039509E+03  d E =-.820395E+03  mag=    -0.0000
  39 F= -.82033927E+03 E0= -.82033927E+03  d E =-.820339E+03  mag=     0.0000
  40 F= -.82040395E+03 E0= -.82040395E+03  d E =-.820404E+03  mag=     0.0000
  41 F= -.82039013E+03 E0= -.82039013E+03  d E =-.820390E+03  mag=    -0.0000
  42 F= -.82039640E+03 E0= -.82039640E+03  d E =-.820396E+03  mag=    -0.0000
  43 F= -.82030713E+03 E0= -.82030713E+03  d E =-.820307E+03  mag=     0.0000
  44 F= -.82040238E+03 E0= -.82040238E+03  d E =-.820402E+03  mag=     0.0000
  45 F= -.82036591E+03 E0= -.82036591E+03  d E =-.820366E+03  mag=    -0.0000
  46 F= -.82039502E+03 E0= -.82039502E+03  d E =-.820395E+03  mag=     0.0000
  47 F= -.82038854E+03 E0= -.82038854E+03  d E =-.820389E+03  mag=     0.0000
   1 F= -.82038854E+03 E0= -.82038854E+03  d E =-.292007E-11  mag=     0.0000
   1 F= -.82040396E+03 E0= -.82040396E+03  d E =-.108045E-34  mag=    -0.0000

       N       E                     dE             d eps       ncg     rms          rms(c)
...
DAV:   5    -0.820415857848E+03   -0.40423E-02   -0.12325E+00  1360   0.254E+00    0.151E+00
DAV:   6    -0.820410648624E+03    0.52092E-02   -0.14767E-01  1536   0.130E+00    0.983E-01
DAV:   7    -0.820405907296E+03    0.47413E-02   -0.41748E-02  1360   0.653E-01    0.510E-01
DAV:   8    -0.820403985621E+03    0.19217E-02   -0.13900E-02  1696   0.386E-01    0.182E-01
DAV:   9    -0.820403935990E+03    0.49631E-04   -0.48726E-03  1280   0.195E-01    0.127E-01
DAV:  10    -0.820403957297E+03   -0.21307E-04   -0.78483E-04  1056   0.976E-02
   1 F= -.82040396E+03 E0= -.82040396E+03  d E =-.108045E-34  mag=    -0.0000

  free  energy   TOTEN  =      -820.40395730 eV
  energy  without entropy=     -820.40395730  energy(sigma->0) =     -820.40395730
```

It has 2 holes more than the nominal charges would give. It started from PET-MAD's structure, with the bonds round one or two ions bent to hold the extra charge, slightly shaken. In 50 steps F fell by 1.16 eV, E0 ended at −820.4040 eV, and the largest force ended at 0.220 eV/Å. The cell's moment is 0.00 μB. The relaxation and the second sampling of k took 62 min of wall time on 16 CPU cores.

Its atoms are N 1 to 12, O 13 to 60, Ag 61 to 70 and In 71 to 78. These are the relaxed atoms nearest to the defect, and any others that moved far or hold much spin, with the moments that VASP found in their spheres.

| Atom | From the defect (Å) | Offset x, y, z (Å) | Moved (Å) | Moment (μB) |
|---|---|---|---|---|
| Ag70 (the defect's) | 0.00 | 0.00 0.00 0.00 | 0.04 | 0.00 |
| O46 | 2.04 | 1.62 1.24 0.07 | 0.22 | 0.00 |
| O30 | 2.04 | −1.61 1.21 0.35 | 0.15 | 0.00 |
| O32 | 2.05 | 1.59 −1.24 −0.34 | 0.09 | 0.00 |
| O16 | 2.05 | −1.61 −1.26 −0.10 | 0.22 | 0.00 |
| O50 | 2.74 | −0.43 1.02 −2.51 | 0.62 | 0.00 |
| O53 | 2.80 | 0.35 −0.91 2.62 | 0.70 | 0.00 |
| N12 | 3.24 | 0.25 2.05 −2.50 | 0.23 | 0.00 |
| N7 | 3.25 | −0.29 −1.96 2.58 | 0.21 | 0.00 |
| O43 | 3.37 | 0.00 −2.89 1.73 | 0.21 | 0.00 |
| In73 | 3.37 | 3.37 −0.02 −0.07 | 0.09 | 0.00 |
| In76 | 3.38 | −3.38 −0.03 0.07 | 0.05 | 0.00 |
| O57 | 3.41 | 0.00 2.99 −1.64 | 0.21 | 0.00 |
| In75 | 3.62 | −1.60 3.24 0.11 | 0.23 | 0.00 |
| O13 | 3.88 | 1.71 2.14 2.75 | 0.39 | 0.00 |
| O33 | 4.01 | 1.60 −0.87 −3.57 | 0.35 | 0.00 |
| O47 | 4.18 | 1.17 2.24 −3.32 | 0.34 | 0.00 |
| O28 | 4.27 | −2.00 −2.51 −2.81 | 0.44 | 0.00 |
| O17 | 4.55 | −1.60 −0.84 −4.18 | 0.37 | 0.00 |
| O54 | 4.99 | 2.75 −2.23 3.51 | 0.35 | 0.00 |
| O31 | 5.05 | −2.87 2.11 −3.57 | 0.42 | 0.00 |
| O36 | 5.63 | −2.55 1.34 4.84 | 0.32 | 0.00 |
| O40 | 6.00 | 2.62 −2.29 −4.88 | 0.47 | 0.00 |
| Ag67 | 6.02 | 2.07 4.49 −3.43 | 0.35 | 0.00 |

VASP's levels round the last filled one were these, in eV. The second spin's were the same.

```
 spin component 1
 k-point     1 :       0.1880    0.2700    0.1670
  band No.  band energies     occupation
    276       2.5838      1.00000
    277       2.6288      1.00000
    278       2.6970      1.00000
    279       2.7712      1.00000
    280       2.8344      1.00000
    281       2.9356      1.00000
    282       3.6689      0.00000
    283       5.0829      0.00000
    284       5.1706      0.00000
    285       5.2490      0.00000
    286       5.3598      0.00000
    287       5.3989      0.00000
```

The mean potential at the atoms differs from the perfect cell's so that +0.102 eV is added to each, and the perfect cell's highest filled level, 2.947 eV, is taken away. The shares are from VASP's projections on the atoms.

| Band | Level (eV) | Filling | Atoms spanned | Largest shares |
|---|---|---|---|---|
| 281 | 0.09 | 1.00 | 9.1 | Ag62 22%, Ag67 18%, Ag69 12% |
| 282 | 0.82 | 0.00 | 4.5 | Ag70 41%, O30 11%, O46 11% |

E_defect − E_perfect = −820.4040 − (−826.0454) = 5.641 eV.

With the second sampling of k the same atoms gave this.

```
   1 F= -.82031440E+03 E0= -.82031440E+03  d E =-.639109E-13  mag=     0.0000
```

There the difference is −820.3144 − (−825.9976) = 5.683 eV. The error bar is √(0.042² + 0.006²), which is rounded to 0.04 eV.

Against the pure elements, with E_F = 0, E_f = 5.641 + (−22.216) − (−21.035) = 4.46 ± 0.04 eV. It becomes 4.46 + (−4.80) − (−0.85) = 0.51 eV when O-rich and 4.46 + (−4.30) − (−0.69) = 0.85 eV when O-poor.

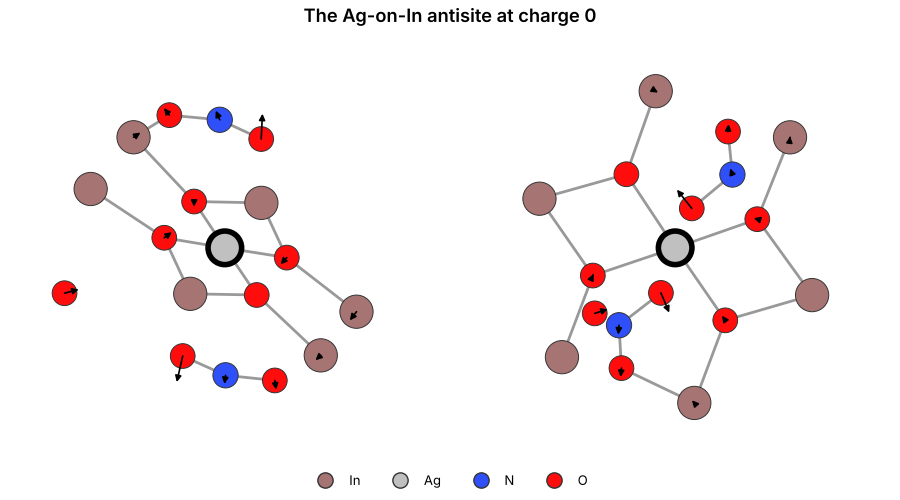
The relaxed atoms within 3.9 Å of the Ag-on-In antisite at charge 0, in two views. The defect's own atom has a thick black ring. An arrow starts at an atom's new place and shows the move that brought it there, at true scale, where that is over 0.1 Å.

##### Charge −1

VASP printed this energy after each step of the relaxation, in eV, and then these last iterations.

```
   1 F= -.81511564E+03 E0= -.81511564E+03  d E =-.205597E-31  mag=     1.0000
   1 F= -.81563483E+03 E0= -.81563483E+03  d E =-.815635E+03  mag=     1.0000
   2 F= -.81471203E+03 E0= -.81471203E+03  d E =-.814712E+03  mag=     1.0000
   3 F= -.81597606E+03 E0= -.81597606E+03  d E =-.815976E+03  mag=     1.0000
   4 F= -.81580776E+03 E0= -.81580776E+03  d E =-.815808E+03  mag=     1.0000
   5 F= -.81632881E+03 E0= -.81632881E+03  d E =-.816329E+03  mag=     1.0000
   6 F= -.81569334E+03 E0= -.81569334E+03  d E =-.815693E+03  mag=     1.0000
   7 F= -.81651612E+03 E0= -.81651612E+03  d E =-.816516E+03  mag=     1.0000
   8 F= -.81606297E+03 E0= -.81606297E+03  d E =-.816063E+03  mag=     1.0000
   9 F= -.81653811E+03 E0= -.81653811E+03  d E =-.816538E+03  mag=     1.0000
  10 F= -.81540361E+03 E0= -.81540361E+03  d E =-.815404E+03  mag=     1.0000
  11 F= -.81659849E+03 E0= -.81659849E+03  d E =-.816598E+03  mag=     1.0000
  12 F= -.81628421E+03 E0= -.81628421E+03  d E =-.816284E+03  mag=     1.0000
  13 F= -.81664839E+03 E0= -.81664839E+03  d E =-.816648E+03  mag=     1.0000
  14 F= -.81619442E+03 E0= -.81619442E+03  d E =-.816194E+03  mag=     1.0000
  15 F= -.81666148E+03 E0= -.81666148E+03  d E =-.816661E+03  mag=     1.0000
  16 F= -.81627600E+03 E0= -.81627600E+03  d E =-.816276E+03  mag=     1.0000
  17 F= -.81671120E+03 E0= -.81671120E+03  d E =-.816711E+03  mag=     1.0000
  18 F= -.81657808E+03 E0= -.81657808E+03  d E =-.816578E+03  mag=     1.0000
  19 F= -.81673764E+03 E0= -.81673764E+03  d E =-.816738E+03  mag=     1.0000
  20 F= -.81660467E+03 E0= -.81660467E+03  d E =-.816605E+03  mag=     1.0000
  21 F= -.81674310E+03 E0= -.81674310E+03  d E =-.816743E+03  mag=     1.0000
  22 F= -.81663205E+03 E0= -.81663205E+03  d E =-.816632E+03  mag=     1.0000
  23 F= -.81676669E+03 E0= -.81676669E+03  d E =-.816767E+03  mag=     1.0000
  24 F= -.81672769E+03 E0= -.81672769E+03  d E =-.816728E+03  mag=     1.0000
  25 F= -.81678238E+03 E0= -.81678238E+03  d E =-.816782E+03  mag=     1.0000
  26 F= -.81678163E+03 E0= -.81678163E+03  d E =-.816782E+03  mag=     1.0000
  27 F= -.81674222E+03 E0= -.81674222E+03  d E =-.816742E+03  mag=     1.0000
  28 F= -.81680033E+03 E0= -.81680033E+03  d E =-.816800E+03  mag=     1.0000
  29 F= -.81679476E+03 E0= -.81679476E+03  d E =-.816795E+03  mag=     1.0000
  30 F= -.81676246E+03 E0= -.81676246E+03  d E =-.816762E+03  mag=     1.0000
  31 F= -.81681650E+03 E0= -.81681650E+03  d E =-.816817E+03  mag=     1.0000
  32 F= -.81680802E+03 E0= -.81680802E+03  d E =-.816808E+03  mag=     1.0000
  33 F= -.81672538E+03 E0= -.81672538E+03  d E =-.816725E+03  mag=     1.0000
  34 F= -.81683241E+03 E0= -.81683241E+03  d E =-.816832E+03  mag=     1.0000
  35 F= -.81683218E+03 E0= -.81683218E+03  d E =-.816832E+03  mag=     1.0000
  36 F= -.81679035E+03 E0= -.81679035E+03  d E =-.816790E+03  mag=     1.0000
  37 F= -.81685058E+03 E0= -.81685058E+03  d E =-.816851E+03  mag=     1.0000
  38 F= -.81684137E+03 E0= -.81684137E+03  d E =-.816841E+03  mag=     1.0000
  39 F= -.81681314E+03 E0= -.81681314E+03  d E =-.816813E+03  mag=     1.0000
  40 F= -.81685609E+03 E0= -.81685609E+03  d E =-.816856E+03  mag=     1.0000
  41 F= -.81677861E+03 E0= -.81677861E+03  d E =-.816779E+03  mag=     1.0000
  42 F= -.81686176E+03 E0= -.81686176E+03  d E =-.816862E+03  mag=     1.0000
  43 F= -.81684413E+03 E0= -.81684413E+03  d E =-.816844E+03  mag=     1.0000
  44 F= -.81683276E+03 E0= -.81683276E+03  d E =-.816833E+03  mag=     1.0000
  45 F= -.81674981E+03 E0= -.81674981E+03  d E =-.816750E+03  mag=     1.0000
  46 F= -.81685659E+03 E0= -.81685659E+03  d E =-.816857E+03  mag=     1.0000
  47 F= -.81678280E+03 E0= -.81678280E+03  d E =-.816783E+03  mag=     1.0000
   1 F= -.81685654E+03 E0= -.81685654E+03  d E =-.781613E-21  mag=     1.0000

       N       E                     dE             d eps       ncg     rms          rms(c)
...
DAV:   4    -0.816877808097E+03   -0.10160E+00   -0.16360E+00  1640   0.390E+00    0.207E+00
DAV:   5    -0.816863762258E+03    0.14046E-01   -0.37134E-01  1680   0.199E+00    0.120E+00
DAV:   6    -0.816860238750E+03    0.35235E-02   -0.63695E-02  1704   0.841E-01    0.659E-01
DAV:   7    -0.816857034835E+03    0.32039E-02   -0.15230E-02  1520   0.449E-01    0.356E-01
DAV:   8    -0.816856532412E+03    0.50242E-03   -0.69070E-03  1664   0.244E-01    0.122E-01
DAV:   9    -0.816856538362E+03   -0.59501E-05   -0.15411E-03  1200   0.128E-01
   1 F= -.81685654E+03 E0= -.81685654E+03  d E =-.781613E-21  mag=     1.0000

  free  energy   TOTEN  =      -816.85653836 eV
  energy  without entropy=     -816.85653836  energy(sigma->0) =     -816.85653836
```

It has 1 hole more than the nominal charges would give. It started from the perfect crystal's positions, with the bonds round one or two ions bent to hold the extra charge, slightly shaken. In 49 steps F fell by 1.74 eV, E0 ended at −816.8565 eV, and the largest force ended at 0.391 eV/Å. The cell's moment is 1.00 μB. The relaxation and the second sampling of k took 54 min of wall time on 16 CPU cores.

Its atoms are N 1 to 12, O 13 to 60, Ag 61 to 70 and In 71 to 78. These are the relaxed atoms nearest to the defect, and any others that moved far or hold much spin, with the moments that VASP found in their spheres.

| Atom | From the defect (Å) | Offset x, y, z (Å) | Moved (Å) | Moment (μB) |
|---|---|---|---|---|
| Ag70 (the defect's) | 0.00 | 0.00 0.00 0.00 | 0.02 | 0.45 |
| O46 | 2.17 | 1.74 1.30 0.06 | 0.22 | 0.11 |
| O16 | 2.17 | −1.73 −1.31 −0.11 | 0.20 | 0.11 |
| O32 | 2.18 | 1.73 −1.28 −0.37 | 0.07 | 0.11 |
| O30 | 2.19 | −1.75 1.26 0.37 | 0.10 | 0.12 |
| O50 | 2.68 | −0.38 0.93 −2.48 | 0.53 | 0.00 |
| O53 | 2.77 | 0.32 −0.83 2.62 | 0.64 | 0.00 |
| N12 | 3.21 | 0.25 1.99 −2.50 | 0.19 | 0.00 |
| N7 | 3.21 | −0.30 −1.90 2.57 | 0.18 | 0.00 |
| O43 | 3.32 | 0.02 −2.82 1.75 | 0.20 | 0.00 |
| In73 | 3.37 | 3.37 −0.01 −0.09 | 0.08 | 0.00 |
| O57 | 3.39 | −0.03 2.94 −1.68 | 0.19 | 0.00 |
| In76 | 3.40 | −3.40 −0.03 0.08 | 0.07 | 0.00 |
| In75 | 3.63 | −1.62 3.24 0.15 | 0.17 | 0.00 |
| O13 | 3.93 | 1.78 2.16 2.76 | 0.33 | 0.00 |
| O33 | 3.97 | 1.60 −0.95 −3.51 | 0.42 | 0.00 |
| O38 | 4.19 | −1.25 −2.14 3.38 | 0.32 | 0.00 |
| O28 | 4.33 | −1.98 −2.60 −2.85 | 0.37 | 0.00 |
| O31 | 5.00 | −2.77 2.08 −3.60 | 0.34 | 0.00 |
| O40 | 6.00 | 2.61 −2.29 −4.89 | 0.48 | 0.00 |

VASP's levels round the last filled one were these, in eV.

```
 spin component 1
 k-point     1 :       0.1880    0.2700    0.1670
  band No.  band energies     occupation
    277       2.5523      1.00000
    278       2.6470      1.00000
    279       2.6945      1.00000
    280       2.7758      1.00000
    281       2.8384      1.00000
    282       3.4616      1.00000
    283       5.1010      0.00000
    284       5.1954      0.00000
    285       5.2515      0.00000
    286       5.3727      0.00000
    287       5.4129      0.00000
    288       5.5066      0.00000
 spin component 2
 k-point     1 :       0.1880    0.2700    0.1670
  band No.  band energies     occupation
    276       2.5278      1.00000
    277       2.5658      1.00000
    278       2.6549      1.00000
    279       2.6972      1.00000
    280       2.7808      1.00000
    281       2.8416      1.00000
    282       4.4173      0.00000
    283       5.1044      0.00000
    284       5.2121      0.00000
    285       5.2576      0.00000
    286       5.3789      0.00000
    287       5.4190      0.00000
```

The mean potential at the atoms differs from the perfect cell's so that +0.086 eV is added to each, and the perfect cell's highest filled level, 2.947 eV, is taken away. The shares are from VASP's projections on the atoms.

| Spin | Band | Level (eV) | Filling | Atoms spanned | Largest shares |
|---|---|---|---|---|---|
| up | 282 | 0.60 | 1.00 | 4.5 | Ag70 41%, O30 12%, O32 11% |
| up | 283 | 2.24 | 0.00 | 16.7 | N11 14%, N3 14%, N4 7% |
| down | 281 | −0.02 | 1.00 | 11.8 | Ag69 17%, Ag62 16%, Ag67 11% |
| down | 282 | 1.56 | 0.00 | 3.5 | Ag70 50%, O30 9%, O16 9% |

VASP's potentials at the atoms were these, in eV.

```
       1 -74.4606       2 -74.5971       3 -75.1826       4 -75.0712       5 -74.5812
       6 -74.6029       7 -74.8804       8 -75.1231       9 -74.6135      10 -74.6457
      11 -75.2430      12 -74.6945      13 -76.5787      14 -74.5243      15 -77.0371
      16 -74.3437      17 -76.4901      18 -77.0871      19 -76.6967      20 -76.5939
      21 -77.2546      22 -77.1604      23 -75.0119      24 -76.4873      25 -77.0023
      26 -74.8470      27 -77.1028      28 -76.3778      29 -76.5068      30 -74.2304
      31 -77.1238      32 -74.2821      33 -76.5853      34 -77.1201      35 -76.6057
      36 -76.6381      37 -77.1943      38 -77.0014      39 -74.8986      40 -76.5260
      41 -77.0560      42 -74.7193      43 -76.9070      44 -76.6518      45 -76.5459
      46 -74.3209      47 -76.6879      48 -74.4863      49 -76.6580      50 -76.5872
      51 -76.7294      52 -76.6552      53 -76.8233      54 -77.2664      55 -74.8095
      56 -76.5894      57 -76.7037      58 -74.8619      59 -77.1737      60 -76.5537
      61 -78.2971      62 -78.2630      63 -78.6081      64 -78.1421      65 -78.4391
      66 -78.3705      67 -78.2384      68 -78.3291      69 -78.3089      70 -79.3090
      71-102.1719      72-102.3420      73-101.9130      74-102.1280      75-102.0183
      76-101.9105      77-102.2909      78-102.1754
```

The point-charge model gives +0.188 eV for the images. Beyond 5.08 Å the 33 far atoms' potentials differ from the model's by +0.103 V, with a scatter of 0.105 V. So E_corr = 0.188 − (−1)(0.103) = +0.291 eV.

E_defect − E_perfect = −816.8565 − (−826.0454) = 9.189 eV.

With the second sampling of k the same atoms gave this.

```
   1 F= -.81679804E+03 E0= -.81679804E+03  d E =-.958043E-26  mag=     1.0000
```

There the difference is −816.7980 − (−825.9976) = 9.200 eV. The error bar is √(0.011² + 0.105² + 0.011²), which is rounded to 0.11 eV.

Against the pure elements, with E_F = 0, E_f = 9.189 + (0.291) + (−22.216) − (−21.035) + (−1)(2.064) = 6.24 ± 0.11 eV. It becomes 6.24 + (−4.80) − (−0.85) = 2.29 eV when O-rich and 6.24 + (−4.30) − (−0.69) = 2.62 eV when O-poor.

##### Charge −2

VASP printed this energy after each step of the relaxation, in eV, and then these last iterations.

```
   1 F= -.81104942E+03 E0= -.81104899E+03  d E =-.860363E-03
   1 F= -.81129574E+03 E0= -.81129574E+03  d E =-.811296E+03
   2 F= -.81106360E+03 E0= -.81106360E+03  d E =-.811064E+03
   3 F= -.81153189E+03 E0= -.81153189E+03  d E =-.811532E+03
   4 F= -.81097923E+03 E0= -.81097923E+03  d E =-.810979E+03
   5 F= -.81192640E+03 E0= -.81192640E+03  d E =-.811926E+03
   6 F= -.80948402E+03 E0= -.80948402E+03  d E =-.809484E+03
   7 F= -.81185147E+03 E0= -.81185147E+03  d E =-.811851E+03
   8 F= -.81207543E+03 E0= -.81207543E+03  d E =-.812075E+03
   9 F= -.81191763E+03 E0= -.81191763E+03  d E =-.811918E+03
  10 F= -.81216866E+03 E0= -.81216866E+03  d E =-.812169E+03
  11 F= -.81215355E+03 E0= -.81215355E+03  d E =-.812154E+03
  12 F= -.81170743E+03 E0= -.81170743E+03  d E =-.811707E+03
  13 F= -.81221472E+03 E0= -.81221472E+03  d E =-.812215E+03
  14 F= -.81208293E+03 E0= -.81208293E+03  d E =-.812083E+03
  15 F= -.81222674E+03 E0= -.81222674E+03  d E =-.812227E+03
  16 F= -.81200665E+03 E0= -.81200665E+03  d E =-.812007E+03
  17 F= -.81226719E+03 E0= -.81226719E+03  d E =-.812267E+03
  18 F= -.81205834E+03 E0= -.81205834E+03  d E =-.812058E+03
  19 F= -.81225876E+03 E0= -.81225876E+03  d E =-.812259E+03
  20 F= -.81213086E+03 E0= -.81213086E+03  d E =-.812131E+03
  21 F= -.81228730E+03 E0= -.81228730E+03  d E =-.812287E+03
  22 F= -.81225576E+03 E0= -.81225576E+03  d E =-.812256E+03
  23 F= -.81229656E+03 E0= -.81229656E+03  d E =-.812297E+03
  24 F= -.81228060E+03 E0= -.81228060E+03  d E =-.812281E+03
  25 F= -.81221085E+03 E0= -.81221085E+03  d E =-.812211E+03
  26 F= -.81230551E+03 E0= -.81230551E+03  d E =-.812306E+03
  27 F= -.81223415E+03 E0= -.81223415E+03  d E =-.812234E+03
  28 F= -.81231496E+03 E0= -.81231496E+03  d E =-.812315E+03
  29 F= -.81228576E+03 E0= -.81228576E+03  d E =-.812286E+03
  30 F= -.81232676E+03 E0= -.81232676E+03  d E =-.812327E+03
  31 F= -.81232949E+03 E0= -.81232949E+03  d E =-.812329E+03
  32 F= -.81229752E+03 E0= -.81229752E+03  d E =-.812298E+03
  33 F= -.81233890E+03 E0= -.81233890E+03  d E =-.812339E+03
  34 F= -.81231359E+03 E0= -.81231359E+03  d E =-.812314E+03
  35 F= -.81234940E+03 E0= -.81234940E+03  d E =-.812349E+03
  36 F= -.81235649E+03 E0= -.81235649E+03  d E =-.812356E+03
  37 F= -.81232444E+03 E0= -.81232444E+03  d E =-.812324E+03
  38 F= -.81236673E+03 E0= -.81236673E+03  d E =-.812367E+03
  39 F= -.81237801E+03 E0= -.81237801E+03  d E =-.812378E+03
  40 F= -.81234805E+03 E0= -.81234805E+03  d E =-.812348E+03
  41 F= -.81238786E+03 E0= -.81238786E+03  d E =-.812388E+03
  42 F= -.81239444E+03 E0= -.81239444E+03  d E =-.812394E+03
  43 F= -.81236876E+03 E0= -.81236876E+03  d E =-.812369E+03
  44 F= -.81239090E+03 E0= -.81239090E+03  d E =-.812391E+03
  45 F= -.81237820E+03 E0= -.81237820E+03  d E =-.812378E+03
  46 F= -.81233077E+03 E0= -.81233077E+03  d E =-.812331E+03
  47 F= -.81240503E+03 E0= -.81240503E+03  d E =-.812405E+03
  48 F= -.81233908E+03 E0= -.81233908E+03  d E =-.812339E+03
  49 F= -.81241198E+03 E0= -.81241198E+03  d E =-.812412E+03
  50 F= -.81238276E+03 E0= -.81238276E+03  d E =-.812383E+03
  51 F= -.81242244E+03 E0= -.81242244E+03  d E =-.812422E+03
  52 F= -.81239822E+03 E0= -.81239822E+03  d E =-.812398E+03
  53 F= -.81242960E+03 E0= -.81242960E+03  d E =-.812430E+03
  54 F= -.81242344E+03 E0= -.81242344E+03  d E =-.812423E+03
  55 F= -.81241478E+03 E0= -.81241478E+03  d E =-.812415E+03
  56 F= -.81239776E+03 E0= -.81239776E+03  d E =-.812398E+03
  57 F= -.81234464E+03 E0= -.81234464E+03  d E =-.812345E+03
  58 F= -.81242510E+03 E0= -.81242510E+03  d E =-.812425E+03
  59 F= -.81239753E+03 E0= -.81239753E+03  d E =-.812398E+03
   1 F= -.81242504E+03 E0= -.81242504E+03  d E =-.573712E-33

       N       E                     dE             d eps       ncg     rms          rms(c)
...
DAV:   5    -0.812425942186E+03   -0.88029E-02   -0.23077E-01   752   0.136E+00    0.902E-01
DAV:   6    -0.812426694190E+03   -0.75200E-03   -0.52937E-02   696   0.746E-01    0.504E-01
DAV:   7    -0.812425563661E+03    0.11305E-02   -0.13016E-02   672   0.432E-01    0.348E-01
DAV:   8    -0.812425067311E+03    0.49635E-03   -0.52641E-03   768   0.291E-01    0.121E-01
DAV:   9    -0.812425040133E+03    0.27178E-04   -0.16994E-03   640   0.129E-01    0.104E-01
DAV:  10    -0.812425038856E+03    0.12767E-05   -0.31299E-04   336   0.672E-02
   1 F= -.81242504E+03 E0= -.81242504E+03  d E =-.573712E-33

  free  energy   TOTEN  =      -812.42503886 eV
  energy  without entropy=     -812.42503886  energy(sigma->0) =     -812.42503886
```

At this charge every ion could keep its nominal one. It started from the perfect crystal's positions, slightly shaken. In 61 steps F fell by 1.38 eV, E0 ended at −812.4250 eV, and the largest force ended at 0.436 eV/Å. Its electrons are even in number, and this run had no unpaired spins. The relaxation and the second sampling of k took 43 min of wall time on 16 CPU cores.

Its atoms are N 1 to 12, O 13 to 60, Ag 61 to 70 and In 71 to 78. These are the relaxed atoms nearest to the defect, and any others that moved far.

| Atom | From the defect (Å) | Offset x, y, z (Å) | Moved (Å) |
|---|---|---|---|
| Ag70 (the defect's) | 0.00 | 0.00 0.00 0.00 | 0.26 |
| O46 | 2.27 | 1.87 1.28 −0.06 | 0.17 |
| O16 | 2.31 | −1.82 −1.37 −0.35 | 0.27 |
| O30 | 2.42 | −2.00 1.32 0.34 | 0.47 |
| O32 | 2.43 | 1.86 −1.43 −0.62 | 0.20 |
| O50 | 2.60 | −0.38 0.73 −2.47 | 0.40 |
| O53 | 2.63 | 0.26 −0.83 2.49 | 0.65 |
| N7 | 3.10 | −0.35 −1.91 2.41 | 0.25 |
| N12 | 3.18 | 0.20 1.80 −2.61 | 0.19 |
| O43 | 3.24 | 0.00 −2.82 1.59 | 0.28 |
| O57 | 3.31 | 0.02 2.78 −1.79 | 0.14 |
| In73 | 3.41 | 3.38 −0.06 −0.39 | 0.12 |
| In76 | 3.42 | −3.42 −0.05 −0.19 | 0.08 |
| In75 | 3.57 | −1.58 3.21 −0.01 | 0.08 |
| O13 | 3.86 | 1.83 2.08 2.69 | 0.33 |
| O33 | 4.05 | 1.44 −1.16 −3.61 | 0.69 |
| O38 | 4.07 | −1.32 −2.14 3.20 | 0.42 |
| O52 | 4.89 | 0.92 1.43 4.58 | 0.38 |
| O44 | 5.02 | 1.79 −3.29 −3.34 | 0.43 |
| Ag69 | 5.18 | −1.18 −0.62 5.01 | 0.32 |
| O20 | 5.90 | 4.26 1.35 3.85 | 0.36 |
| O40 | 6.06 | 0.96 −3.11 5.11 | 0.55 |

VASP's levels round the last filled one were these, in eV.

```
 k-point     1 :       0.1880    0.2700    0.1670
  band No.  band energies     occupation
    277       2.7640      2.00000
    278       2.8118      2.00000
    279       2.9850      2.00000
    280       3.1556      2.00000
    281       3.3163      2.00000
    282       4.4494      2.00000
    283       5.1097      0.00000
    284       5.1914      0.00000
    285       5.2495      0.00000
    286       5.3621      0.00000
    287       5.4213      0.00000
    288       5.5150      0.00000
```

The mean potential at the atoms differs from the perfect cell's so that +0.088 eV is added to each, and the perfect cell's highest filled level, 2.947 eV, is taken away. The shares are from VASP's projections on the atoms.

| Band | Level (eV) | Filling | Atoms spanned | Largest shares |
|---|---|---|---|---|
| 279 | 0.13 | 1.00 | 2.9 | Ag70 55%, O32 15%, O30 15% |
| 280 | 0.30 | 1.00 | 2.3 | Ag70 63%, O46 16%, O16 13% |
| 281 | 0.46 | 1.00 | 1.7 | Ag70 76%, O30 4%, O50 3% |
| 282 | 1.59 | 1.00 | 2.5 | Ag70 61%, O30 8%, O16 7% |
| 283 | 2.25 | 0.00 | 14.9 | N3 20%, O37 8%, O22 7% |

VASP's potentials at the atoms were these, in eV.

```
       1 -74.6195       2 -74.7361       3 -75.2056       4 -75.0205       5 -74.7526
       6 -74.7288       7 -74.7119       8 -75.0925       9 -74.7052      10 -74.7465
      11 -75.1841      12 -74.8114      13 -76.6534      14 -74.3001      15 -76.9890
      16 -73.7665      17 -76.6515      18 -76.9897      19 -76.7895      20 -76.7497
      21 -77.1645      22 -77.1950      23 -74.9587      24 -76.6130      25 -77.0063
      26 -74.9414      27 -77.1143      28 -76.5347      29 -76.6165      30 -73.6148
      31 -77.0659      32 -73.6577      33 -76.7538      34 -77.0656      35 -76.7357
      36 -76.7524      37 -77.2264      38 -76.8435      39 -74.7488      40 -76.7198
      41 -77.0509      42 -74.8553      43 -76.7320      44 -76.9381      45 -76.6885
      46 -73.7532      47 -76.8582      48 -74.3862      49 -76.7355      50 -76.8230
      51 -76.8499      52 -76.8299      53 -76.7300      54 -77.2180      55 -74.7841
      56 -76.7133      57 -76.9166      58 -74.8925      59 -77.1457      60 -76.6348
      61 -78.3381      62 -78.3429      63 -78.7225      64 -78.3749      65 -78.4649
      66 -78.4701      67 -78.4574      68 -78.4339      69 -78.5082      70 -77.0335
      71-102.1049      72-102.2929      73-101.5529      74-101.9837      75-101.9661
      76-101.5223      77-102.3389      78-102.0102
```

The point-charge model gives +0.753 eV for the images. Beyond 5.08 Å the 32 far atoms' potentials differ from the model's by +0.091 V, with a scatter of 0.175 V. So E_corr = 0.753 − (−2)(0.091) = +0.935 eV.

E_defect − E_perfect = −812.4250 − (−826.0454) = 13.620 eV.

With the second sampling of k the same atoms gave this.

```
   1 F= -.81239143E+03 E0= -.81239143E+03  d E =-.237288E-35
```

There the difference is −812.3914 − (−825.9976) = 13.606 eV. The error bar is √(0.014² + 0.350² + 0.011²), which is rounded to 0.35 eV.

Against the pure elements, with E_F = 0, E_f = 13.620 + (0.935) + (−22.216) − (−21.035) + (−2)(2.064) = 9.25 ± 0.35 eV. It becomes 9.25 + (−4.80) − (−0.85) = 5.30 eV when O-rich and 9.25 + (−4.30) − (−0.69) = 5.63 eV when O-poor.

##### Its transition levels

Its lowest states cross where E_F = (6.24 − (4.46))/1 = 1.77 eV, from 0 to −1 and E_F = (9.25 − (6.24))/1 = 3.01 eV, from −1 to −2.

#### The Ag-on-N antisite, on site N2

##### Charge −3

VASP printed this energy after each step of the relaxation, in eV, and then these last iterations.

```
   1 F= -.74241030E+03 E0= -.74240928E+03  d E =-.204126E-02  mag=    -0.9988
   1 F= -.79862309E+03 E0= -.79862308E+03  d E =-.276358E-04  mag=    -1.0011
   1 F= -.80715653E+03 E0= -.80715624E+03  d E =-.583330E-03  mag=    -1.0010
   1 F= -.81221527E+03 E0= -.81221456E+03  d E =-.141650E-02  mag=     3.0000
   1 F= -.81581507E+03 E0= -.81581507E+03  d E =-.416335E-06  mag=     3.0110
   1 F= -.81816492E+03 E0= -.81816357E+03  d E =-.269811E-02  mag=     1.0481
   1 F= -.81897727E+03 E0= -.81897553E+03  d E =-.348401E-02  mag=     1.0000
   1 F= -.81902363E+03 E0= -.81902363E+03  d E =-.275653E-26  mag=     0.9998
   1 F= -.81841420E+03 E0= -.81841420E+03  d E =-.465268E-32  mag=     1.0000
   1 F= -.82005475E+03 E0= -.82005475E+03  d E =-.196383E-23  mag=     1.0000
   1 F= -.82026600E+03 E0= -.82026600E+03  d E =-.872628E-11  mag=     0.9696
   1 F= -.81925516E+03 E0= -.81925516E+03  d E =-.229120E-10  mag=     0.9853
   1 F= -.82086347E+03 E0= -.82086347E+03  d E =-.282590E-32  mag=    -1.0765
   1 F= -.82006680E+03 E0= -.82006680E+03  d E =-.493171E-22  mag=    -0.9994
   1 F= -.82112280E+03 E0= -.82112280E+03  d E =-.626832E-13  mag=    -1.0000
   1 F= -.82075846E+03 E0= -.82075846E+03  d E =-.997975E-13  mag=    -0.9983
   1 F= -.82143973E+03 E0= -.82143973E+03  d E =-.966375E-27  mag=    -1.0000
   1 F= -.82060589E+03 E0= -.82060589E+03  d E =-.114771E-11  mag=    -0.9999
   1 F= -.82164031E+03 E0= -.82164031E+03  d E =-.138403E-22  mag=    -1.0000
   1 F= -.82067024E+03 E0= -.82067024E+03  d E =-.612110E-33  mag=    -1.0008
   1 F= -.82176717E+03 E0= -.82176717E+03  d E =-.306869E-35  mag=    -0.9999
   1 F= -.82152503E+03 E0= -.82152503E+03  d E =-.284609E-30  mag=    -1.0000
   1 F= -.82185150E+03 E0= -.82185150E+03  d E =-.171439E-32  mag=    -0.9998
   1 F= -.82174813E+03 E0= -.82174813E+03  d E =-.180135E-37  mag=    -1.0000
   1 F= -.82193593E+03 E0= -.82193593E+03  d E =-.207981E-15  mag=    -0.9994
   1 F= -.82198492E+03 E0= -.82198492E+03  d E =-.144128E-17  mag=    -1.0000
   1 F= -.82121336E+03 E0= -.82121336E+03  d E =-.578860E-28  mag=    -1.0000
   1 F= -.82200847E+03 E0= -.82200847E+03  d E =-.289170E-12  mag=    -1.0000
   1 F= -.82145775E+03 E0= -.82145775E+03  d E =-.144750E-21  mag=    -1.0000
   1 F= -.82206339E+03 E0= -.82206339E+03  d E =-.153594E-25  mag=    -1.0003
   1 F= -.82165217E+03 E0= -.82165217E+03  d E =-.111645E-20  mag=    -1.0000
   1 F= -.82213323E+03 E0= -.82213323E+03  d E =-.837755E-33  mag=    -1.0002
   1 F= -.82210425E+03 E0= -.82210425E+03  d E =-.478637E-18  mag=    -1.0000
   1 F= -.82218714E+03 E0= -.82218714E+03  d E =-.774942E-35  mag=    -1.0000
   1 F= -.82223952E+03 E0= -.82223952E+03  d E =-.210036E-19  mag=    -1.0000
   1 F= -.82213221E+03 E0= -.82213221E+03  d E =-.133747E-28  mag=    -1.0000
   1 F= -.82227927E+03 E0= -.82227927E+03  d E =-.876088E-24  mag=    -1.0000
   1 F= -.82231655E+03 E0= -.82231655E+03  d E =-.256963E-34  mag=    -1.0000
   1 F= -.82229594E+03 E0= -.82229594E+03  d E =-.743310E-37  mag=    -1.0000
   1 F= -.82237810E+03 E0= -.82237810E+03  d E =-.962639E-25  mag=    -1.0000
   1 F= -.82245036E+03 E0= -.82245036E+03  d E =-.479756E-20  mag=    -0.9996
   1 F= -.82195301E+03 E0= -.82195301E+03  d E =-.122239E-15  mag=    -0.9986
   1 F= -.82216004E+03 E0= -.82216004E+03  d E =-.843028E-27  mag=    -1.0000
   1 F= -.82252849E+03 E0= -.82252849E+03  d E =-.111407E-19  mag=    -0.9997
   1 F= -.82256121E+03 E0= -.82256121E+03  d E =-.387787E-16  mag=    -1.0000
   1 F= -.82235682E+03 E0= -.82235682E+03  d E =-.139923E-35  mag=    -1.0000
   1 F= -.82259873E+03 E0= -.82259873E+03  d E =-.977762E-12  mag=    -1.0000
   1 F= -.82239294E+03 E0= -.82239294E+03  d E =-.148132E-14  mag=    -1.0000
   1 F= -.82263135E+03 E0= -.82263135E+03  d E =-.228167E-39  mag=    -1.0000
   1 F= -.82251874E+03 E0= -.82251874E+03  d E =-.802161E-20  mag=    -1.0000
   1 F= -.82266620E+03 E0= -.82266620E+03  d E =-.580609E-39  mag=    -1.0000
   1 F= -.82265222E+03 E0= -.82265222E+03  d E =-.308358E-36  mag=    -1.0000
   1 F= -.82258887E+03 E0= -.82258887E+03  d E =-.605428E-19  mag=    -1.0000
   1 F= -.82268975E+03 E0= -.82268975E+03  d E =-.222471E-34  mag=    -1.0000
   1 F= -.82269923E+03 E0= -.82269923E+03  d E =-.377536E-13  mag=    -1.0000
   1 F= -.82263611E+03 E0= -.82263611E+03  d E =-.362359E-13  mag=    -1.0001
   1 F= -.82272652E+03 E0= -.82272652E+03  d E =-.298979E-11  mag=    -1.0000
   1 F= -.82273267E+03 E0= -.82273267E+03  d E =-.908790E-34  mag=    -1.0000
   1 F= -.82267972E+03 E0= -.82267972E+03  d E =-.227602E-37  mag=    -1.0000
   1 F= -.82275737E+03 E0= -.82275737E+03  d E =-.643295E-38  mag=    -1.0000

       N       E                     dE             d eps       ncg     rms          rms(c)
...
DAV:   5    -0.822759981674E+03    0.20816E-02   -0.41244E-01  1448   0.224E+00    0.138E+00
DAV:   6    -0.822760624303E+03   -0.64263E-03   -0.97072E-02  1376   0.110E+00    0.615E-01
DAV:   7    -0.822757972235E+03    0.26521E-02   -0.21928E-02  1544   0.528E-01    0.387E-01
DAV:   8    -0.822757371113E+03    0.60112E-03   -0.89738E-03  1448   0.289E-01    0.182E-01
DAV:   9    -0.822757399895E+03   -0.28781E-04   -0.22558E-03  1376   0.153E-01    0.135E-01
DAV:  10    -0.822757369971E+03    0.29923E-04   -0.58284E-04   928   0.784E-02
   1 F= -.82275737E+03 E0= -.82275737E+03  d E =-.643295E-38  mag=    -1.0000

  free  energy   TOTEN  =      -822.75736997 eV
  energy  without entropy=     -822.75736997  energy(sigma->0) =     -822.75736997
```

It has 1 hole more than the nominal charges would give. It started from the perfect crystal's positions, with the bonds round one or two ions bent to hold the extra charge, slightly shaken. In 60 steps F fell by 80.35 eV, E0 ended at −822.7574 eV, and the largest force ended at 0.712 eV/Å. The relaxation hadn't ended, with about 0.06 eV still to gain, so the energy is an upper bound. The cell's moment is −1.00 μB. The relaxation and the second sampling of k took 250 min of wall time on 16 CPU cores.

Its atoms are N 1 to 11, O 12 to 59, Ag 60 to 69 and In 70 to 78. These are the relaxed atoms nearest to the defect, and any others that moved far or hold much spin, with the moments that VASP found in their spheres.

| Atom | From the defect (Å) | Offset x, y, z (Å) | Moved (Å) | Moment (μB) |
|---|---|---|---|---|
| Ag66 (the defect's) | 0.00 | 0.00 0.00 0.00 | 0.66 | 0.00 |
| O51 | 1.92 | −0.83 −1.30 1.15 | 1.21 | −0.02 |
| O12 | 1.97 | 0.82 1.40 −1.11 | 0.83 | 0.00 |
| O18 | 1.98 | −0.31 1.51 1.24 | 0.77 | 0.00 |
| O19 | 2.81 | 2.71 −0.21 0.69 | 0.34 | 0.00 |
| Ag62 | 2.86 | 0.29 −2.81 0.41 | 0.79 | −0.02 |
| Ag68 | 3.12 | −1.14 2.86 −0.48 | 0.82 | 0.00 |
| O44 | 3.18 | −2.85 0.50 −1.30 | 0.19 | 0.00 |
| O14 | 3.23 | 1.33 −0.72 2.86 | 0.35 | 0.00 |
| O52 | 3.41 | −1.78 −2.28 −1.80 | 0.19 | 0.00 |
| N2 | 3.45 | 3.40 0.62 0.02 | 0.15 | 0.00 |
| O45 | 3.46 | 0.27 −0.56 −3.41 | 0.43 | −0.01 |
| N6 | 3.53 | −3.46 0.68 −0.20 | 0.13 | 0.00 |
| In77 | 3.54 | 0.45 1.50 −3.18 | 0.62 | 0.00 |
| Ag60 | 3.55 | 1.75 1.77 2.54 | 0.35 | 0.00 |
| Ag61 | 3.75 | 1.81 3.22 −0.62 | 0.38 | 0.00 |
| Ag69 | 3.76 | −2.81 −2.15 1.28 | 0.33 | 0.00 |
| O20 | 3.79 | 2.04 −2.61 −1.84 | 0.37 | −0.12 |
| Ag67 | 3.82 | −1.05 1.92 3.12 | 0.51 | 0.00 |
| O46 | 3.96 | −2.74 0.01 2.86 | 0.80 | 0.00 |
| O34 | 4.08 | 3.64 1.75 0.58 | 0.44 | 0.00 |
| Ag65 | 4.12 | 3.21 −2.42 0.86 | 0.65 | 0.00 |
| O53 | 4.59 | 1.21 −4.37 −0.73 | 0.50 | −0.13 |
| O23 | 4.67 | 1.51 4.07 1.74 | 0.35 | 0.00 |
| N10 | 4.72 | 1.94 −3.93 −1.74 | 0.54 | −0.35 |

These pairs are much closer than any of their kind in the perfect crystal: Ag–Ag at 2.86 Å and Ag–Ag at 2.87 Å.

VASP's levels round the last filled one were these, in eV.

```
 spin component 1
 k-point     1 :       0.1880    0.2700    0.1670
  band No.  band energies     occupation
    281       3.1404      1.00000
    282       3.3243      1.00000
    283       3.4164      1.00000
    284       3.7259      1.00000
    285       3.7852      1.00000
    286       3.8346      1.00000
    287       4.6855      0.00000
    288       5.1999      0.00000
    289       5.2740      0.00000
    290       5.4266      0.00000
    291       5.5498      0.00000
    292       5.6672      0.00000
 spin component 2
 k-point     1 :       0.1880    0.2700    0.1670
  band No.  band energies     occupation
    282       3.3030      1.00000
    283       3.3805      1.00000
    284       3.7245      1.00000
    285       3.7635      1.00000
    286       3.8056      1.00000
    287       4.0344      1.00000
    288       4.6895      0.00000
    289       5.2036      0.00000
    290       5.3676      0.00000
    291       5.4463      0.00000
    292       5.6192      0.00000
    293       5.7098      0.00000
```

The mean potential at the atoms differs from the perfect cell's so that −0.249 eV is added to each, and the perfect cell's highest filled level, 2.947 eV, is taken away. The shares are from VASP's projections on the atoms.

| Spin | Band | Level (eV) | Filling | Atoms spanned | Largest shares |
|---|---|---|---|---|---|
| up | 282 | 0.13 | 1.00 | 7.9 | Ag61 28%, O12 12%, Ag69 12% |
| up | 283 | 0.22 | 1.00 | 9.9 | O51 17%, Ag62 16%, Ag66 14% |
| up | 284 | 0.53 | 1.00 | 6.9 | O18 24%, Ag67 22%, Ag68 13% |
| up | 285 | 0.59 | 1.00 | 7.1 | O18 21%, Ag67 20%, Ag68 19% |
| up | 286 | 0.64 | 1.00 | 6.7 | Ag69 26%, O51 23%, Ag62 10% |
| up | 287 | 1.49 | 0.00 | 6.1 | Ag66 31%, O18 19%, O51 13% |
| up | 288 | 2.00 | 0.00 | 8.8 | N7 28%, O52 11%, O37 11% |
| up | 289 | 2.08 | 0.00 | 32.7 | N3 9%, N10 6%, N8 5% |
| down | 282 | 0.11 | 1.00 | 10.8 | Ag61 18%, Ag69 15%, Ag62 12% |
| down | 283 | 0.18 | 1.00 | 9.8 | Ag61 20%, O51 12%, Ag66 12% |
| down | 284 | 0.53 | 1.00 | 7.1 | O18 23%, Ag67 22%, Ag68 12% |
| down | 285 | 0.57 | 1.00 | 10 | O18 17%, Ag68 16%, Ag67 14% |
| down | 286 | 0.61 | 1.00 | 10.6 | O51 16%, Ag69 16%, Ag62 10% |
| down | 287 | 0.84 | 1.00 | 8.5 | N10 23%, O53 15%, O20 12% |
| down | 288 | 1.49 | 0.00 | 6 | Ag66 32%, O18 19%, O51 12% |
| down | 289 | 2.01 | 0.00 | 8.2 | N7 29%, O37 11%, O52 11% |

VASP's potentials at the atoms were these, in eV.

```
       1 -74.3990       2 -74.4140       3 -75.0957       4 -74.6635       5 -74.4296
       6 -74.3381       7 -75.1283       8 -74.9571       9 -74.2557      10 -72.4558
      11 -74.8779      12 -73.7807      13 -74.2409      14 -76.6915      15 -74.4310
      16 -76.3768      17 -76.5982      18 -74.0618      19 -76.5216      20 -75.9123
      21 -77.0911      22 -74.3294      23 -76.4090      24 -76.5972      25 -74.6500
      26 -76.9578      27 -76.3412      28 -76.3496      29 -74.3399      30 -76.8228
      31 -74.2412      32 -76.3398      33 -76.8410      34 -76.5023      35 -76.3604
      36 -77.0864      37 -77.2238      38 -74.6466      39 -76.3974      40 -76.8997
      41 -74.2750      42 -77.0957      43 -76.4943      44 -76.2722      45 -74.2854
      46 -76.9078      47 -74.2134      48 -76.2222      49 -76.8906      50 -76.3769
      51 -74.0947      52 -77.1709      53 -76.0959      54 -74.4765      55 -76.1965
      56 -76.7331      57 -74.4080      58 -76.0171      59 -76.2525      60 -77.9467
      61 -78.3575      62 -78.8938      63 -77.8940      64 -78.1235      65 -78.3043
      66 -80.0093      67 -78.2101      68 -77.6763      69 -77.9533      70-102.0107
      71-101.9894      72-101.9458      73-102.0928      74-102.0135      75-102.0293
      76-101.8233      77-101.7238      78-102.0965
```

N10, 4.7 Å away, lies 2.5 V from the far atoms' median, and its moment has gone from 0.00 to −0.35 μB, so it holds a carrier. So the alignment leaves out O58.

The point-charge model gives +1.694 eV for the images. Beyond 5.08 Å the 34 remaining far atoms' potentials differ from the model's by −0.322 V, with a scatter of 0.139 V. So E_corr = 1.694 − (−3)(−0.322) = +0.728 eV.

E_defect − E_perfect = −822.7574 − (−826.0454) = 3.288 eV.

With the second sampling of k the same atoms gave this.

```
   1 F= -.82275225E+03 E0= -.82275225E+03  d E =-.326923E-40  mag=    -1.0000
```

There the difference is −822.7523 − (−825.9976) = 3.245 eV. The error bar is √(0.043² + 0.416² + 0.059²), which is rounded to 0.42 eV.

Against the pure elements, with E_F = 0, E_f = 3.288 + (0.728) − (−21.035) + (−8.919) + (−3)(2.064) = 9.94 ± 0.42 eV. It becomes 9.94 − (−0.85) + (−0.77) = 10.02 eV when O-rich and 9.94 − (−0.69) + (0.06) = 10.68 eV when O-poor.

##### Charge −4

VASP printed this energy after each step of the relaxation, in eV, and then these last iterations.

```
   1 F= -.76839194E+03 E0= -.76838957E+03  d E =-.473730E-02
   1 F= -.80275863E+03 E0= -.80275805E+03  d E =-.802759E+03
   1 F= -.80760600E+03 E0= -.80760588E+03  d E =-.243978E-03
   1 F= -.81084173E+03 E0= -.81084155E+03  d E =-.353370E-03
   1 F= -.81295256E+03 E0= -.81295256E+03  d E =-.994358E-08
   1 F= -.81424844E+03 E0= -.81424844E+03  d E =-.245177E-07
   1 F= -.81513461E+03 E0= -.81512841E+03  d E =-.124031E-01
   1 F= -.81546201E+03 E0= -.81546034E+03  d E =-.335161E-02
   1 F= -.81553269E+03 E0= -.81553268E+03  d E =-.152838E-04
   1 F= -.81430709E+03 E0= -.81430628E+03  d E =-.162496E-02
   1 F= -.81627393E+03 E0= -.81627387E+03  d E =-.126036E-03
   1 F= -.81594147E+03 E0= -.81594146E+03  d E =-.229418E-04
   1 F= -.81675948E+03 E0= -.81675948E+03  d E =-.630699E-05
   1 F= -.81558473E+03 E0= -.81558469E+03  d E =-.775698E-04
   1 F= -.81700907E+03 E0= -.81700907E+03  d E =-.494409E-05
   1 F= -.81714150E+03 E0= -.81714150E+03  d E =-.300383E-05
   1 F= -.81608039E+03 E0= -.81608039E+03  d E =-.436110E-07
   1 F= -.81702302E+03 E0= -.81702302E+03  d E =-.524760E-07
   1 F= -.81733541E+03 E0= -.81733541E+03  d E =-.100995E-05
   1 F= -.81745642E+03 E0= -.81745642E+03  d E =-.140432E-06
   1 F= -.81678512E+03 E0= -.81678512E+03  d E =-.141826E-07
   1 F= -.81755164E+03 E0= -.81755164E+03  d E =-.831994E-08
   1 F= -.81760907E+03 E0= -.81760907E+03  d E =-.917328E-09
   1 F= -.81715030E+03 E0= -.81715030E+03  d E =-.488761E-11
   1 F= -.81764093E+03 E0= -.81764093E+03  d E =-.138806E-09
   1 F= -.81724882E+03 E0= -.81724882E+03  d E =-.305043E-10
   1 F= -.81773817E+03 E0= -.81773817E+03  d E =-.164505E-10
   1 F= -.81749483E+03 E0= -.81749483E+03  d E =-.276642E-12
   1 F= -.81782943E+03 E0= -.81782943E+03  d E =-.227023E-11
   1 F= -.81782363E+03 E0= -.81782363E+03  d E =-.203302E-11
   1 F= -.81735843E+03 E0= -.81735843E+03  d E =-.533357E-15
   1 F= -.81786424E+03 E0= -.81786424E+03  d E =-.112034E-12
   1 F= -.81740445E+03 E0= -.81740445E+03  d E =-.267294E-12
   1 F= -.81789901E+03 E0= -.81789901E+03  d E =-.176355E-15
   1 F= -.81775247E+03 E0= -.81775247E+03  d E =-.474433E-13
   1 F= -.81794834E+03 E0= -.81794834E+03  d E =-.996671E-17
   1 F= -.81785852E+03 E0= -.81785852E+03  d E =-.280902E-12
   1 F= -.81797984E+03 E0= -.81797984E+03  d E =-.455312E-18
   1 F= -.81798416E+03 E0= -.81798416E+03  d E =-.790722E-15
   1 F= -.81778546E+03 E0= -.81778546E+03  d E =-.158959E-16
   1 F= -.81797947E+03 E0= -.81797947E+03  d E =-.852370E-15
   1 F= -.81785923E+03 E0= -.81785923E+03  d E =-.525585E-17
   1 F= -.81799772E+03 E0= -.81799772E+03  d E =-.442293E-14
   1 F= -.81793652E+03 E0= -.81793652E+03  d E =-.252739E-19
   1 F= -.81801756E+03 E0= -.81801756E+03  d E =-.485403E-14
   1 F= -.81798282E+03 E0= -.81798282E+03  d E =-.451224E-24
   1 F= -.81803442E+03 E0= -.81803442E+03  d E =-.354722E-18
   1 F= -.81798720E+03 E0= -.81798720E+03  d E =-.115651E-22
   1 F= -.81804337E+03 E0= -.81804337E+03  d E =-.138013E-17
   1 F= -.81800958E+03 E0= -.81800958E+03  d E =-.102836E-19
   1 F= -.81805472E+03 E0= -.81805472E+03  d E =-.506907E-23
   1 F= -.81801453E+03 E0= -.81801453E+03  d E =-.163563E-20
   1 F= -.81806548E+03 E0= -.81806548E+03  d E =-.317421E-20
   1 F= -.81803365E+03 E0= -.81803365E+03  d E =-.145400E-16
   1 F= -.81807713E+03 E0= -.81807713E+03  d E =-.174273E-18
   1 F= -.81808446E+03 E0= -.81808446E+03  d E =-.100454E-17
   1 F= -.81806011E+03 E0= -.81806011E+03  d E =-.499939E-11
   1 F= -.81810128E+03 E0= -.81810128E+03  d E =-.167960E-20
   1 F= -.81811115E+03 E0= -.81811115E+03  d E =-.585363E-18
   1 F= -.81806554E+03 E0= -.81806554E+03  d E =-.162647E-19
   1 F= -.81811113E+03 E0= -.81811113E+03  d E =-.555385E-18

       N       E                     dE             d eps       ncg     rms          rms(c)
...
DAV:   7    -0.818125907982E+03    0.40600E-01   -0.25869E-01   736   0.178E+00    0.122E+00
DAV:   8    -0.818113028089E+03    0.12880E-01   -0.10416E-01   904   0.112E+00    0.727E-01
DAV:   9    -0.818112245837E+03    0.78225E-03   -0.39479E-02   792   0.670E-01    0.390E-01
DAV:  10    -0.818111322677E+03    0.92316E-03   -0.10741E-02   736   0.312E-01    0.209E-01
DAV:  11    -0.818111147662E+03    0.17502E-03   -0.34435E-03   688   0.180E-01    0.107E-01
DAV:  12    -0.818111130962E+03    0.16700E-04   -0.64250E-04   488   0.101E-01
   1 F= -.81811113E+03 E0= -.81811113E+03  d E =-.555385E-18

  free  energy   TOTEN  =      -818.11113096 eV
  energy  without entropy=     -818.11113096  energy(sigma->0) =     -818.11113096
```

At this charge every ion could keep its nominal one. It started from the perfect crystal's positions, slightly shaken. In 61 steps F fell by 49.72 eV, E0 ended at −818.1111 eV, and the largest force ended at 0.402 eV/Å. The relaxation hadn't ended, with about 0.07 eV still to gain, so the energy is an upper bound. Its electrons are even in number, and this run had no unpaired spins. The relaxation and the second sampling of k took 100 min of wall time on 16 CPU cores.

Its atoms are N 1 to 11, O 12 to 59, Ag 60 to 69 and In 70 to 78. These are the relaxed atoms nearest to the defect, and any others that moved far.

| Atom | From the defect (Å) | Offset x, y, z (Å) | Moved (Å) |
|---|---|---|---|
| Ag66 (the defect's) | 0.00 | 0.00 0.00 0.00 | 0.80 |
| O51 | 2.06 | −0.43 −1.93 −0.56 | 1.71 |
| O18 | 2.12 | 0.08 1.88 0.97 | 0.77 |
| O12 | 2.25 | 1.29 1.16 −1.43 | 0.73 |
| Ag62 | 2.82 | 0.84 −2.50 0.99 | 0.41 |
| Ag68 | 3.02 | −0.79 2.79 −0.83 | 0.93 |
| Ag69 | 3.12 | −2.29 −2.04 0.58 | 0.49 |
| O19 | 3.14 | 3.09 −0.31 0.49 | 0.43 |
| O46 | 3.14 | −1.79 −0.59 2.51 | 0.26 |
| O14 | 3.16 | 1.60 −0.58 2.66 | 0.40 |
| N6 | 3.40 | −3.23 0.91 −0.56 | 0.29 |
| O44 | 3.41 | −2.95 0.38 −1.67 | 0.49 |
| Ag60 | 3.50 | 2.02 1.91 2.12 | 0.37 |
| Ag67 | 3.52 | −0.84 1.97 2.79 | 0.50 |
| O35 | 3.57 | −3.54 0.20 0.44 | 0.68 |
| In77 | 3.73 | 0.71 1.43 −3.37 | 0.77 |
| Ag61 | 3.76 | 2.02 3.05 −0.85 | 0.42 |
| N2 | 3.81 | 3.77 0.52 −0.18 | 0.37 |
| O50 | 3.86 | −3.16 2.17 −0.43 | 0.77 |
| O20 | 3.98 | 2.18 −2.57 −2.11 | 0.30 |
| O52 | 4.00 | −2.16 −2.44 −2.32 | 0.81 |
| O34 | 4.30 | 3.94 1.68 0.35 | 0.54 |
| O28 | 4.45 | 4.25 0.27 −1.30 | 0.42 |
| Ag65 | 4.51 | 3.73 −2.45 0.67 | 0.39 |

These pairs are much closer than any of their kind in the perfect crystal: Ag–Ag at 2.82 Å and Ag–Ag at 2.83 Å.

VASP's levels round the last filled one were these, in eV.

```
 k-point     1 :       0.1880    0.2700    0.1670
  band No.  band energies     occupation
    282       3.5241      2.00000
    283       3.8860      2.00000
    284       3.9438      2.00000
    285       4.2270      2.00000
    286       4.3940      2.00000
    287       4.8356      2.00000
    288       5.1430      0.00000
    289       5.3151      0.00000
    290       5.4257      0.00000
    291       5.4806      0.00000
    292       5.6140      0.00000
    293       5.7522      0.00000
```

The mean potential at the atoms differs from the perfect cell's so that −0.190 eV is added to each, and the perfect cell's highest filled level, 2.947 eV, is taken away. The shares are from VASP's projections on the atoms.

| Band | Level (eV) | Filling | Atoms spanned | Largest shares |
|---|---|---|---|---|
| 282 | 0.39 | 1.00 | 7.8 | O51 23%, O18 19%, Ag67 11% |
| 283 | 0.75 | 1.00 | 10.7 | Ag67 14%, O18 14%, Ag69 13% |
| 284 | 0.81 | 1.00 | 9.8 | O12 17%, Ag68 17%, Ag62 11% |
| 285 | 1.09 | 1.00 | 9.4 | O51 16%, Ag67 15%, Ag66 14% |
| 286 | 1.26 | 1.00 | 8.1 | O51 23%, Ag66 15%, Ag69 12% |
| 287 | 1.70 | 1.00 | 7 | Ag66 31%, O51 16%, O12 11% |
| 288 | 2.01 | 0.00 | 8.6 | N3 27%, O36 12%, O21 12% |

VASP's potentials at the atoms were these, in eV.

```
       1 -74.3190       2 -74.1916       3 -75.2212       4 -74.7537       5 -74.3486
       6 -74.4370       7 -74.7215       8 -74.9944       9 -74.5170      10 -75.0276
      11 -74.7131      12 -73.0694      13 -74.4812      14 -76.9160      15 -74.5107
      16 -76.3296      17 -76.7846      18 -73.4132      19 -76.3280      20 -77.0017
      21 -77.2704      22 -74.3562      23 -76.2341      24 -76.8868      25 -74.7425
      26 -77.1135      27 -76.2789      28 -76.1294      29 -74.3796      30 -76.8387
      31 -74.4308      32 -76.1936      33 -76.9103      34 -76.2982      35 -76.5659
      36 -77.2412      37 -76.8823      38 -74.6118      39 -76.2419      40 -76.9327
      41 -74.4891      42 -76.7942      43 -76.3617      44 -76.5428      45 -74.3691
      46 -76.6111      47 -74.5026      48 -76.5867      49 -76.6903      50 -76.5156
      51 -72.9199      52 -76.9333      53 -76.9235      54 -74.8223      55 -76.4923
      56 -76.5913      57 -74.4591      58 -76.9011      59 -76.5819      60 -77.6558
      61 -78.2958      62 -78.0527      63 -78.1168      64 -78.1027      65 -78.3703
      66 -77.8949      67 -78.1609      68 -77.8614      69 -77.6778      70-102.1151
      71-102.1811      72-102.2393      73-102.2464      74-102.1746      75-102.2713
      76-102.0892      77-101.6700      78-102.1860
```

The point-charge model gives +3.011 eV for the images. Beyond 5.08 Å the 36 far atoms' potentials differ from the model's by −0.314 V, with a scatter of 0.151 V. So E_corr = 3.011 − (−4)(−0.314) = +1.755 eV.

E_defect − E_perfect = −818.1111 − (−826.0454) = 7.934 eV.

With the second sampling of k the same atoms gave this.

```
   1 F= -.81803864E+03 E0= -.81803864E+03  d E =-.155076E-15
```

There the difference is −818.0386 − (−825.9976) = 7.959 eV. The error bar is √(0.025² + 0.603² + 0.069²), which is rounded to 0.61 eV.

Against the pure elements, with E_F = 0, E_f = 7.934 + (1.755) − (−21.035) + (−8.919) + (−4)(2.064) = 13.55 ± 0.61 eV. It becomes 13.55 − (−0.85) + (−0.77) = 13.63 eV when O-rich and 13.55 − (−0.69) + (0.06) = 14.29 eV when O-poor.

##### Its transition levels

Of these states, that at −3 is lowest for every Fermi level in the gap. This leaves out charges −2 and −1, for which no run reached a usable energy, and which could add a level.

#### The N vacancy, on site N3

##### Charge −1

VASP printed this energy after each step of the relaxation, in eV, and then these last iterations.

```
   1 F= -.80381055E+03 E0= -.80381055E+03  d E =-.165232E-11  mag=     0.0002
   1 F= -.80703779E+03 E0= -.80703779E+03  d E =-.807038E+03  mag=    -4.0032
   2 F= -.80717946E+03 E0= -.80717946E+03  d E =-.807179E+03  mag=    -3.9968
   3 F= -.80576136E+03 E0= -.80576136E+03  d E =-.805761E+03  mag=    -4.0000
   4 F= -.80813890E+03 E0= -.80813890E+03  d E =-.808139E+03  mag=    -4.0003
   5 F= -.80742407E+03 E0= -.80742407E+03  d E =-.807424E+03  mag=    -4.0001
   6 F= -.80853399E+03 E0= -.80853399E+03  d E =-.808534E+03  mag=    -4.0004
   7 F= -.80905706E+03 E0= -.80905706E+03  d E =-.809057E+03  mag=    -3.9991
   8 F= -.80925709E+03 E0= -.80925709E+03  d E =-.809257E+03  mag=    -3.9995
   9 F= -.80860928E+03 E0= -.80860928E+03  d E =-.808609E+03  mag=    -4.0001
  10 F= -.80938110E+03 E0= -.80938110E+03  d E =-.809381E+03  mag=    -4.0003
  11 F= -.80892601E+03 E0= -.80892601E+03  d E =-.808926E+03  mag=    -4.0000
  12 F= -.80953794E+03 E0= -.80953794E+03  d E =-.809538E+03  mag=    -3.9997
  13 F= -.80936613E+03 E0= -.80936613E+03  d E =-.809366E+03  mag=    -4.0001
  14 F= -.80966641E+03 E0= -.80966641E+03  d E =-.809666E+03  mag=    -3.9999
  15 F= -.80962409E+03 E0= -.80962409E+03  d E =-.809624E+03  mag=    -4.0000
  16 F= -.80976675E+03 E0= -.80976675E+03  d E =-.809767E+03  mag=    -4.0000
  17 F= -.80981747E+03 E0= -.80981747E+03  d E =-.809817E+03  mag=    -4.0000
  18 F= -.80933268E+03 E0= -.80933268E+03  d E =-.809333E+03  mag=    -4.0000
  19 F= -.80976080E+03 E0= -.80976080E+03  d E =-.809761E+03  mag=    -4.0000
  20 F= -.80988791E+03 E0= -.80988791E+03  d E =-.809888E+03  mag=    -4.0000
  21 F= -.80990478E+03 E0= -.80990478E+03  d E =-.809905E+03  mag=    -4.0000
  22 F= -.80964021E+03 E0= -.80964021E+03  d E =-.809640E+03  mag=    -4.0000
  23 F= -.80994531E+03 E0= -.80994531E+03  d E =-.809945E+03  mag=    -4.0000
  24 F= -.80976658E+03 E0= -.80976658E+03  d E =-.809767E+03  mag=    -4.0000
  25 F= -.80990500E+03 E0= -.80990500E+03  d E =-.809905E+03  mag=    -4.0000
  26 F= -.80997811E+03 E0= -.80997811E+03  d E =-.809978E+03  mag=    -4.0000
  27 F= -.80999222E+03 E0= -.80999222E+03  d E =-.809992E+03  mag=    -4.0000
  28 F= -.80989440E+03 E0= -.80989440E+03  d E =-.809894E+03  mag=    -4.0000
  29 F= -.80999839E+03 E0= -.80999839E+03  d E =-.809998E+03  mag=    -4.0000
  30 F= -.80994916E+03 E0= -.80994916E+03  d E =-.809949E+03  mag=    -4.0000
  31 F= -.80999461E+03 E0= -.80999461E+03  d E =-.809995E+03  mag=    -4.0000
  32 F= -.80997314E+03 E0= -.80997314E+03  d E =-.809973E+03  mag=    -4.0000
  33 F= -.81000613E+03 E0= -.81000613E+03  d E =-.810006E+03  mag=    -4.0000
  34 F= -.80998222E+03 E0= -.80998222E+03  d E =-.809982E+03  mag=    -4.0000
  35 F= -.81001368E+03 E0= -.81001368E+03  d E =-.810014E+03  mag=    -4.0000
  36 F= -.80999966E+03 E0= -.80999966E+03  d E =-.810000E+03  mag=    -4.0000
  37 F= -.81000124E+03 E0= -.81000124E+03  d E =-.810001E+03  mag=    -4.0000
  38 F= -.80993955E+03 E0= -.80993955E+03  d E =-.809940E+03  mag=    -4.0000
  39 F= -.81001698E+03 E0= -.81001698E+03  d E =-.810017E+03  mag=    -4.0000
  40 F= -.80994842E+03 E0= -.80994842E+03  d E =-.809948E+03  mag=    -4.0000
  41 F= -.81002362E+03 E0= -.81002362E+03  d E =-.810024E+03  mag=    -4.0000
  42 F= -.81001287E+03 E0= -.81001287E+03  d E =-.810013E+03  mag=    -4.0000
  43 F= -.81000800E+03 E0= -.81000800E+03  d E =-.810008E+03  mag=    -4.0000
  44 F= -.80993152E+03 E0= -.80993152E+03  d E =-.809932E+03  mag=    -4.0000
  45 F= -.81000822E+03 E0= -.81000822E+03  d E =-.810008E+03  mag=    -4.0000
  46 F= -.80995768E+03 E0= -.80995768E+03  d E =-.809958E+03  mag=    -4.0000
  47 F= -.81002533E+03 E0= -.81002533E+03  d E =-.810025E+03  mag=    -4.0000
  48 F= -.81000386E+03 E0= -.81000386E+03  d E =-.810004E+03  mag=    -4.0000
   1 F= -.81002526E+03 E0= -.81002526E+03  d E =-.328700E-35  mag=    -4.0000

       N       E                     dE             d eps       ncg     rms          rms(c)
...
DAV:   5    -0.810032423250E+03   -0.10646E-01   -0.42503E-01  1664   0.214E+00    0.135E+00
DAV:   6    -0.810025663937E+03    0.67593E-02   -0.83418E-02  1512   0.101E+00    0.733E-01
DAV:   7    -0.810026963873E+03   -0.12999E-02   -0.34605E-02  1512   0.538E-01    0.580E-01
DAV:   8    -0.810025760745E+03    0.12031E-02   -0.54659E-03  1392   0.267E-01    0.420E-01
DAV:   9    -0.810025354034E+03    0.40671E-03   -0.38231E-03  1416   0.227E-01    0.206E-01
DAV:  10    -0.810025255680E+03    0.98354E-04   -0.13260E-03  1168   0.135E-01
   1 F= -.81002526E+03 E0= -.81002526E+03  d E =-.328700E-35  mag=    -4.0000

  free  energy   TOTEN  =      -810.02525568 eV
  energy  without entropy=     -810.02525568  energy(sigma->0) =     -810.02525568
```

It has 4 holes more than the nominal charges would give. It started from the perfect crystal's positions, with the bonds round one or two ions bent to hold the extra charge, slightly shaken. In 50 steps F fell by 6.21 eV, E0 ended at −810.0253 eV, and the largest force ended at 0.325 eV/Å. The cell's moment is −4.00 μB. The relaxation and the second sampling of k took 101 min of wall time on 16 CPU cores.

Its atoms are N 1 to 11, O 12 to 59, Ag 60 to 68 and In 69 to 77. These are the relaxed atoms nearest to the defect, and any others that moved far or hold much spin, with the moments that VASP found in their spheres.

| Atom | From the defect (Å) | Offset x, y, z (Å) | Moved (Å) | Moment (μB) |
|---|---|---|---|---|
| O20 | 1.42 | 0.56 1.31 0.02 | 0.37 | −0.87 |
| O58 | 1.49 | 0.49 −0.87 −1.11 | 0.33 | −0.55 |
| O53 | 1.56 | −0.85 −1.02 0.83 | 0.77 | −0.96 |
| Ag62 | 2.00 | −0.92 0.98 1.48 | 1.27 | −0.40 |
| Ag67 | 2.47 | 0.91 −2.25 0.46 | 0.83 | −0.35 |
| In71 | 2.79 | 0.36 1.78 −2.11 | 0.29 | 0.01 |
| In72 | 3.04 | −1.25 −1.41 −2.39 | 0.47 | 0.01 |
| O31 | 3.06 | −1.35 0.60 −2.68 | 0.05 | −0.02 |
| O21 | 3.27 | 3.06 −0.51 1.04 | 0.30 | 0.00 |
| O42 | 3.43 | −3.19 −0.90 −0.87 | 0.17 | 0.00 |
| N3 | 3.46 | 3.46 −0.06 −0.06 | 0.14 | 0.00 |
| O52 | 3.47 | −3.26 1.19 −0.17 | 0.13 | 0.00 |
| N7 | 3.54 | −3.54 −0.03 −0.01 | 0.18 | 0.00 |
| O47 | 3.58 | 2.04 0.64 −2.87 | 0.16 | −0.03 |
| Ag64 | 3.63 | −2.22 −2.75 0.87 | 0.43 | −0.12 |
| O48 | 3.71 | 0.51 0.09 3.68 | 0.30 | 0.00 |
| O32 | 3.97 | −2.46 0.40 3.09 | 1.01 | −0.04 |
| O51 | 4.04 | −1.88 2.94 2.04 | 0.41 | −0.05 |
| O19 | 4.18 | 1.32 3.13 2.44 | 0.38 | 0.00 |
| O12 | 4.31 | −0.69 4.20 0.70 | 0.34 | 0.00 |
| N5 | 4.49 | −2.46 −0.75 3.68 | 0.53 | 0.00 |
| O18 | 5.58 | 3.00 −4.15 2.21 | 0.33 | −0.01 |
| O43 | 5.66 | −1.43 −0.04 −5.48 | 1.01 | −0.02 |
| Ag60 | 6.87 | −2.69 −2.94 −5.60 | 0.44 | 0.00 |

VASP's levels round the last filled one were these, in eV.

```
 spin component 1
 k-point     1 :       0.1880    0.2700    0.1670
  band No.  band energies     occupation
    273       2.4852      1.00000
    274       2.5409      1.00000
    275       2.6010      1.00000
    276       2.6267      1.00000
    277       2.6781      1.00000
    278       2.7454      1.00000
    279       3.4276      0.00000
    280       3.9233      0.00000
    281       4.1749      0.00000
    282       4.3487      0.00000
    283       4.9852      0.00000
    284       5.1508      0.00000
 spin component 2
 k-point     1 :       0.1880    0.2700    0.1670
  band No.  band energies     occupation
    277       2.5172      1.00000
    278       2.5964      1.00000
    279       2.6360      1.00000
    280       2.6767      1.00000
    281       2.7330      1.00000
    282       2.8192      1.00000
    283       4.9762      0.00000
    284       5.1284      0.00000
    285       5.1981      0.00000
    286       5.2349      0.00000
    287       5.3413      0.00000
    288       5.5784      0.00000
```

The mean potential at the atoms differs from the perfect cell's so that +0.109 eV is added to each, and the perfect cell's highest filled level, 2.947 eV, is taken away. The shares are from VASP's projections on the atoms.

| Spin | Band | Level (eV) | Filling | Atoms spanned | Largest shares |
|---|---|---|---|---|---|
| up | 278 | −0.09 | 1.00 | 9.9 | Ag60 24%, Ag61 12%, Ag66 11% |
| up | 279 | 0.59 | 0.00 | 6.1 | Ag67 26%, O53 25%, O58 14% |
| up | 280 | 1.09 | 0.00 | 5.5 | O53 29%, Ag62 25%, Ag64 12% |
| up | 281 | 1.34 | 0.00 | 5.2 | O53 33%, O58 19%, Ag67 16% |
| up | 282 | 1.51 | 0.00 | 2 | O20 68%, O58 14%, Ag62 4% |
| down | 282 | −0.02 | 1.00 | 9.3 | Ag62 25%, O53 12%, Ag64 10% |
| down | 283 | 2.14 | 0.00 | 6.7 | N7 32%, O37 14%, O52 13% |

VASP's potentials at the atoms were these, in eV.

```
       1 -74.7498       2 -74.7982       3 -75.2430       4 -74.7198       5 -74.5411
       6 -74.5719       7 -75.4041       8 -75.1492       9 -74.3751      10 -74.5956
      11 -75.2326      12 -76.4721      13 -74.3052      14 -76.6126      15 -74.4588
      16 -76.8016      17 -76.6637      18 -76.5078      19 -76.8756      20 -75.2422
      21 -77.2854      22 -74.7787      23 -76.7238      24 -76.7048      25 -74.9518
      26 -77.1676      27 -76.7786      28 -76.7481      29 -74.5920      30 -77.1079
      31 -74.3339      32 -76.6731      33 -77.1299      34 -76.9845      35 -76.5887
      36 -77.2792      37 -77.4065      38 -74.9701      39 -76.6362      40 -77.1291
      41 -74.7031      42 -77.3434      43 -76.4544      44 -76.4397      45 -74.3159
      46 -77.2172      47 -74.1684      48 -76.3363      49 -77.2192      50 -76.6664
      51 -76.7037      52 -77.3969      53 -75.9962      54 -74.8800      55 -76.2529
      56 -77.1893      57 -74.8080      58 -74.9096      59 -76.3757      60 -78.4357
      61 -78.4421      62 -79.9547      63 -78.4623      64 -78.8836      65 -78.4909
      66 -78.1578      67 -79.6911      68 -78.5048      69-102.2821      70-102.2212
      71-101.7757      72-102.0400      73-102.2981      74-102.0346      75-101.9253
      76-102.1912      77-102.0451
```

The point-charge model gives +0.188 eV for the images. Beyond 5.08 Å the 35 far atoms' potentials differ from the model's by +0.077 V, with a scatter of 0.199 V. So E_corr = 0.188 − (−1)(0.077) = +0.265 eV.

E_defect − E_perfect = −810.0253 − (−826.0454) = 16.020 eV.

With the second sampling of k the same atoms gave this.

```
   1 F= -.80993099E+03 E0= -.80993099E+03  d E =-.893405E-22  mag=    -2.0000
```

There the difference is −809.9310 − (−825.9976) = 16.067 eV. The error bar is √(0.047² + 0.199² + 0.006²), which is rounded to 0.21 eV.

Against the pure elements, with E_F = 0, E_f = 16.020 + (0.265) + (−8.919) + (−1)(2.064) = 5.30 ± 0.21 eV. It becomes 5.30 + (−0.77) = 4.53 eV when O-rich and 5.30 + (0.06) = 5.36 eV when O-poor.

##### Charge −2

VASP printed this energy after each step of the relaxation, in eV, and then these last iterations.

```
   1 F= -.80064859E+03 E0= -.80064859E+03  d E =-.125711E-06  mag=     3.0001
   1 F= -.80358589E+03 E0= -.80358589E+03  d E =-.803586E+03  mag=     3.0000
   2 F= -.80468489E+03 E0= -.80468489E+03  d E =-.804685E+03  mag=     3.0000
   3 F= -.80448076E+03 E0= -.80448076E+03  d E =-.804481E+03  mag=     3.0000
   4 F= -.80516223E+03 E0= -.80516223E+03  d E =-.805162E+03  mag=     3.0000
   5 F= -.80561778E+03 E0= -.80561778E+03  d E =-.805618E+03  mag=     3.0000
   6 F= -.80568123E+03 E0= -.80568123E+03  d E =-.805681E+03  mag=     3.0000
   7 F= -.80557337E+03 E0= -.80557337E+03  d E =-.805573E+03  mag=     3.0000
   8 F= -.80603083E+03 E0= -.80603083E+03  d E =-.806031E+03  mag=     3.0000
   9 F= -.80594982E+03 E0= -.80594982E+03  d E =-.805950E+03  mag=     3.0000
  10 F= -.80620840E+03 E0= -.80620840E+03  d E =-.806208E+03  mag=     3.0000
  11 F= -.80640215E+03 E0= -.80640215E+03  d E =-.806402E+03  mag=     3.0000
  12 F= -.80638713E+03 E0= -.80638713E+03  d E =-.806387E+03  mag=     3.0000
  13 F= -.80564530E+03 E0= -.80564530E+03  d E =-.805645E+03  mag=     3.0000
  14 F= -.80646091E+03 E0= -.80646091E+03  d E =-.806461E+03  mag=     3.0000
  15 F= -.80609359E+03 E0= -.80609359E+03  d E =-.806094E+03  mag=     3.0000
  16 F= -.80653587E+03 E0= -.80653587E+03  d E =-.806536E+03  mag=     3.0000
  17 F= -.80625046E+03 E0= -.80625046E+03  d E =-.806250E+03  mag=     3.0000
  18 F= -.80660611E+03 E0= -.80660611E+03  d E =-.806606E+03  mag=     3.0000
  19 F= -.80631562E+03 E0= -.80631562E+03  d E =-.806316E+03  mag=     3.0000
  20 F= -.80665769E+03 E0= -.80665769E+03  d E =-.806658E+03  mag=     3.0000
  21 F= -.80658776E+03 E0= -.80658776E+03  d E =-.806588E+03  mag=     3.0000
  22 F= -.80669012E+03 E0= -.80669012E+03  d E =-.806690E+03  mag=     3.0000
  23 F= -.80665969E+03 E0= -.80665969E+03  d E =-.806660E+03  mag=     3.0000
  24 F= -.80671890E+03 E0= -.80671890E+03  d E =-.806719E+03  mag=     3.0000
  25 F= -.80671776E+03 E0= -.80671776E+03  d E =-.806718E+03  mag=     3.0000
  26 F= -.80664157E+03 E0= -.80664157E+03  d E =-.806642E+03  mag=     3.0000
  27 F= -.80672471E+03 E0= -.80672471E+03  d E =-.806725E+03  mag=     3.0000
  28 F= -.80648703E+03 E0= -.80648703E+03  d E =-.806487E+03  mag=     3.0000
  29 F= -.80674589E+03 E0= -.80674589E+03  d E =-.806746E+03  mag=     3.0000
  30 F= -.80662017E+03 E0= -.80662017E+03  d E =-.806620E+03  mag=     3.0000
  31 F= -.80677476E+03 E0= -.80677476E+03  d E =-.806775E+03  mag=     3.0000
  32 F= -.80667361E+03 E0= -.80667361E+03  d E =-.806674E+03  mag=     3.0000
  33 F= -.80679020E+03 E0= -.80679020E+03  d E =-.806790E+03  mag=     3.0000
  34 F= -.80672187E+03 E0= -.80672187E+03  d E =-.806722E+03  mag=     3.0000
  35 F= -.80679936E+03 E0= -.80679936E+03  d E =-.806799E+03  mag=     3.0000
  36 F= -.80679581E+03 E0= -.80679581E+03  d E =-.806796E+03  mag=     3.0000
  37 F= -.80676747E+03 E0= -.80676747E+03  d E =-.806767E+03  mag=     3.0000
  38 F= -.80680804E+03 E0= -.80680804E+03  d E =-.806808E+03  mag=     3.0000
  39 F= -.80676484E+03 E0= -.80676484E+03  d E =-.806765E+03  mag=     3.0000
  40 F= -.80681317E+03 E0= -.80681317E+03  d E =-.806813E+03  mag=     3.0000
  41 F= -.80681418E+03 E0= -.80681418E+03  d E =-.806814E+03  mag=     3.0000
  42 F= -.80678250E+03 E0= -.80678250E+03  d E =-.806783E+03  mag=     3.0000
  43 F= -.80681704E+03 E0= -.80681704E+03  d E =-.806817E+03  mag=     3.0000
  44 F= -.80678682E+03 E0= -.80678682E+03  d E =-.806787E+03  mag=     3.0000
  45 F= -.80682029E+03 E0= -.80682029E+03  d E =-.806820E+03  mag=     3.0000
  46 F= -.80680789E+03 E0= -.80680789E+03  d E =-.806808E+03  mag=     3.0000
  47 F= -.80680506E+03 E0= -.80680506E+03  d E =-.806805E+03  mag=     3.0000
  48 F= -.80675140E+03 E0= -.80675140E+03  d E =-.806751E+03  mag=     3.0000
  49 F= -.80682170E+03 E0= -.80682170E+03  d E =-.806822E+03  mag=     3.0000
  50 F= -.80677658E+03 E0= -.80677658E+03  d E =-.806777E+03  mag=     3.0000
   1 F= -.80682166E+03 E0= -.80682166E+03  d E =-.741952E-11  mag=     3.0000

       N       E                     dE             d eps       ncg     rms          rms(c)
...
DAV:   5    -0.806823052096E+03   -0.37334E-02   -0.29157E-01  1592   0.172E+00    0.110E+00
DAV:   6    -0.806823804329E+03   -0.75223E-03   -0.68196E-02  1248   0.814E-01    0.548E-01
DAV:   7    -0.806822331481E+03    0.14728E-02   -0.15273E-02  1496   0.516E-01    0.467E-01
DAV:   8    -0.806821938768E+03    0.39271E-03   -0.48224E-03  1552   0.247E-01    0.279E-01
DAV:   9    -0.806821718137E+03    0.22063E-03   -0.13640E-03  1144   0.124E-01    0.141E-01
DAV:  10    -0.806821664710E+03    0.53426E-04   -0.99517E-04  1152   0.990E-02
   1 F= -.80682166E+03 E0= -.80682166E+03  d E =-.741952E-11  mag=     3.0000

  free  energy   TOTEN  =      -806.82166471 eV
  energy  without entropy=     -806.82166471  energy(sigma->0) =     -806.82166471
```

It has 3 holes more than the nominal charges would give. It started from the perfect crystal's positions, with the bonds round one or two ions bent to hold the extra charge, slightly shaken. In 52 steps F fell by 6.17 eV, E0 ended at −806.8217 eV, and the largest force ended at 0.217 eV/Å. The cell's moment is 3.00 μB. The relaxation and the second sampling of k took 51 min of wall time on 16 CPU cores.

Its atoms are N 1 to 11, O 12 to 59, Ag 60 to 68 and In 69 to 77. These are the relaxed atoms nearest to the defect, and any others that moved far or hold much spin, with the moments that VASP found in their spheres.

| Atom | From the defect (Å) | Offset x, y, z (Å) | Moved (Å) | Moment (μB) |
|---|---|---|---|---|
| O20 | 1.40 | 0.54 1.29 −0.01 | 0.34 | 0.78 |
| O58 | 1.56 | 0.56 −0.80 −1.21 | 0.44 | 0.36 |
| O53 | 1.75 | −0.78 −1.05 1.17 | 0.74 | 0.67 |
| Ag62 | 2.01 | −1.04 0.98 1.42 | 1.30 | 0.32 |
| Ag67 | 2.33 | 0.90 −2.09 0.48 | 0.90 | 0.28 |
| In71 | 2.75 | 0.41 1.71 −2.12 | 0.33 | −0.01 |
| Ag65 | 2.94 | 1.79 0.97 2.13 | 0.82 | 0.01 |
| In72 | 2.99 | −1.18 −1.41 −2.35 | 0.53 | 0.00 |
| O31 | 3.06 | −1.34 0.60 −2.69 | 0.05 | 0.00 |
| O21 | 3.33 | 3.14 −0.52 0.99 | 0.37 | 0.00 |
| O42 | 3.38 | −3.15 −0.88 −0.85 | 0.13 | 0.00 |
| O52 | 3.48 | −3.25 1.22 −0.18 | 0.12 | 0.00 |
| N3 | 3.53 | 3.53 −0.06 −0.11 | 0.20 | 0.00 |
| N7 | 3.54 | −3.54 0.00 −0.02 | 0.18 | 0.00 |
| Ag64 | 3.60 | −2.20 −2.68 0.94 | 0.42 | 0.10 |
| O32 | 4.09 | −2.57 0.35 3.16 | 0.89 | 0.04 |
| O51 | 4.11 | −1.96 2.96 2.07 | 0.33 | 0.02 |
| O19 | 4.25 | 1.36 3.14 2.53 | 0.48 | 0.00 |
| O39 | 4.28 | −2.08 −1.79 3.28 | 0.32 | 0.03 |
| O12 | 4.28 | −0.72 4.16 0.72 | 0.33 | 0.00 |
| O28 | 4.61 | 2.22 3.99 0.69 | 0.36 | 0.00 |
| N5 | 4.68 | −2.62 −0.77 3.80 | 0.44 | 0.00 |
| N2 | 4.82 | 1.77 4.10 1.83 | 0.30 | 0.00 |
| O43 | 5.57 | −1.58 0.02 −5.34 | 1.06 | 0.02 |

VASP's levels round the last filled one were these, in eV.

```
 spin component 1
 k-point     1 :       0.1880    0.2700    0.1670
  band No.  band energies     occupation
    277       2.6041      1.00000
    278       2.6727      1.00000
    279       2.7066      1.00000
    280       2.7739      1.00000
    281       3.0079      1.00000
    282       3.1872      1.00000
    283       4.9314      0.00000
    284       5.0755      0.00000
    285       5.1876      0.00000
    286       5.2309      0.00000
    287       5.3930      0.00000
    288       5.5801      0.00000
 spin component 2
 k-point     1 :       0.1880    0.2700    0.1670
  band No.  band energies     occupation
    274       2.6159      1.00000
    275       2.6605      1.00000
    276       2.7233      1.00000
    277       2.7540      1.00000
    278       2.8501      1.00000
    279       3.0859      1.00000
    280       4.1571      0.00000
    281       4.2916      0.00000
    282       4.3176      0.00000
    283       4.9384      0.00000
    284       5.0975      0.00000
    285       5.2160      0.00000
```

The mean potential at the atoms differs from the perfect cell's so that +0.073 eV is added to each, and the perfect cell's highest filled level, 2.947 eV, is taken away. The shares are from VASP's projections on the atoms.

| Spin | Band | Level (eV) | Filling | Atoms spanned | Largest shares |
|---|---|---|---|---|---|
| up | 281 | 0.13 | 1.00 | 9.5 | Ag64 18%, Ag67 17%, O53 16% |
| up | 282 | 0.31 | 1.00 | 7.1 | Ag62 23%, Ag67 20%, O53 18% |
| up | 283 | 2.06 | 0.00 | 5.6 | N7 35%, O37 16%, O52 14% |
| down | 279 | 0.21 | 1.00 | 4.1 | O53 44%, Ag64 18%, Ag67 10% |
| down | 280 | 1.28 | 0.00 | 5.4 | O53 29%, Ag62 27%, Ag64 11% |
| down | 281 | 1.42 | 0.00 | 6.1 | O20 29%, Ag67 17%, O53 14% |
| down | 282 | 1.44 | 0.00 | 5.2 | O20 33%, Ag67 18%, O58 17% |
| down | 283 | 2.06 | 0.00 | 5.7 | N7 34%, O37 16%, O52 13% |

VASP's potentials at the atoms were these, in eV.

```
       1 -74.7560       2 -74.8379       3 -75.3388       4 -74.8180       5 -74.3901
       6 -74.5636       7 -75.4538       8 -75.0845       9 -74.4108      10 -74.6736
      11 -75.2657      12 -76.5398      13 -74.3157      14 -76.7072      15 -74.5228
      16 -76.7711      17 -76.7444      18 -76.6135      19 -76.9267      20 -75.0665
      21 -77.3889      22 -74.8472      23 -76.6957      24 -76.7850      25 -74.9199
      26 -77.2624      27 -76.7594      28 -76.7445      29 -74.7039      30 -77.0263
      31 -74.2049      32 -76.4404      33 -77.0302      34 -76.9898      35 -76.5364
      36 -77.3773      37 -77.4393      38 -74.9912      39 -76.4893      40 -77.0401
      41 -74.5755      42 -77.4123      43 -76.2826      44 -76.4147      45 -74.2617
      46 -77.2261      47 -74.1119      48 -76.4079      49 -77.2521      50 -76.5388
      51 -76.7188      52 -77.4670      53 -74.8324      54 -74.6726      55 -76.3228
      56 -77.1858      57 -74.7549      58 -74.4511      59 -76.4282      60 -78.4706
      61 -78.4950      62 -79.6142      63 -78.3912      64 -78.6946      65 -78.4520
      66 -78.1683      67 -79.2752      68 -78.3861      69-102.3716      70-102.2828
      71-101.8093      72-101.9563      73-102.3520      74-102.1080      75-101.8326
      76-102.1610      77-102.0956
```

The point-charge model gives +0.753 eV for the images. Beyond 5.08 Å the 35 far atoms' potentials differ from the model's by +0.010 V, with a scatter of 0.173 V. So E_corr = 0.753 − (−2)(0.010) = +0.774 eV.

E_defect − E_perfect = −806.8217 − (−826.0454) = 19.224 eV.

With the second sampling of k the same atoms gave this.

```
   1 F= -.80680635E+03 E0= -.80680635E+03  d E =-.319955E-27  mag=     3.0000
```

There the difference is −806.8063 − (−825.9976) = 19.191 eV. The error bar is √(0.032² + 0.346² + 0.006²), which is rounded to 0.35 eV.

Against the pure elements, with E_F = 0, E_f = 19.224 + (0.774) + (−8.919) + (−2)(2.064) = 6.95 ± 0.35 eV. It becomes 6.95 + (−0.77) = 6.18 eV when O-rich and 6.95 + (0.06) = 7.01 eV when O-poor.

##### Charge −3

VASP printed this energy after each step of the relaxation, in eV, and then these last iterations.

```
   1 F= -.79600612E+03 E0= -.79600181E+03  d E =-.862139E-02  mag=     1.3963
   1 F= -.79879930E+03 E0= -.79879930E+03  d E =-.798799E+03  mag=     0.0000
   2 F= -.80046050E+03 E0= -.80046050E+03  d E =-.800461E+03  mag=    -0.0000
   3 F= -.80005465E+03 E0= -.80005465E+03  d E =-.800055E+03  mag=    -0.0000
   4 F= -.80100127E+03 E0= -.80100127E+03  d E =-.801001E+03  mag=     0.0000
   5 F= -.80147777E+03 E0= -.80147777E+03  d E =-.801478E+03  mag=     0.0000
   6 F= -.80173239E+03 E0= -.80173239E+03  d E =-.801732E+03  mag=    -0.0000
   7 F= -.80141441E+03 E0= -.80141441E+03  d E =-.801414E+03  mag=    -0.0000
   8 F= -.80200587E+03 E0= -.80200587E+03  d E =-.802006E+03  mag=    -0.0000
   9 F= -.80209879E+03 E0= -.80209879E+03  d E =-.802099E+03  mag=     0.0000
  10 F= -.80101999E+03 E0= -.80101999E+03  d E =-.801020E+03  mag=     0.0000
  11 F= -.80229540E+03 E0= -.80229540E+03  d E =-.802295E+03  mag=    -0.0000
  12 F= -.80233806E+03 E0= -.80233806E+03  d E =-.802338E+03  mag=     0.0000
  13 F= -.80202832E+03 E0= -.80202832E+03  d E =-.802028E+03  mag=    -0.0000
  14 F= -.80253605E+03 E0= -.80253605E+03  d E =-.802536E+03  mag=    -0.0000
  15 F= -.80256090E+03 E0= -.80256090E+03  d E =-.802561E+03  mag=    -0.0000
  16 F= -.80167244E+03 E0= -.80167244E+03  d E =-.801672E+03  mag=     0.0000
  17 F= -.80264687E+03 E0= -.80264687E+03  d E =-.802647E+03  mag=     0.0000
  18 F= -.80176609E+03 E0= -.80176609E+03  d E =-.801766E+03  mag=    -0.0000
  19 F= -.80278904E+03 E0= -.80278904E+03  d E =-.802789E+03  mag=     0.0000
  20 F= -.80251915E+03 E0= -.80251915E+03  d E =-.802519E+03  mag=     0.0000
  21 F= -.80290177E+03 E0= -.80290177E+03  d E =-.802902E+03  mag=    -0.0000
  22 F= -.80282604E+03 E0= -.80282604E+03  d E =-.802826E+03  mag=     0.0000
  23 F= -.80295508E+03 E0= -.80295508E+03  d E =-.802955E+03  mag=    -0.0000
  24 F= -.80295665E+03 E0= -.80295665E+03  d E =-.802957E+03  mag=     0.0000
  25 F= -.80265062E+03 E0= -.80265062E+03  d E =-.802651E+03  mag=    -0.0000
  26 F= -.80301131E+03 E0= -.80301131E+03  d E =-.803011E+03  mag=    -0.0000
  27 F= -.80279391E+03 E0= -.80279391E+03  d E =-.802794E+03  mag=     0.0000
  28 F= -.80304549E+03 E0= -.80304549E+03  d E =-.803045E+03  mag=    -0.0000
  29 F= -.80297670E+03 E0= -.80297670E+03  d E =-.802977E+03  mag=    -0.0000
  30 F= -.80307239E+03 E0= -.80307239E+03  d E =-.803072E+03  mag=    -0.0000
  31 F= -.80306963E+03 E0= -.80306963E+03  d E =-.803070E+03  mag=    -0.0000
  32 F= -.80301435E+03 E0= -.80301435E+03  d E =-.803014E+03  mag=    -0.0000
  33 F= -.80309659E+03 E0= -.80309659E+03  d E =-.803097E+03  mag=    -0.0000
  34 F= -.80306205E+03 E0= -.80306205E+03  d E =-.803062E+03  mag=    -0.0000
  35 F= -.80311509E+03 E0= -.80311509E+03  d E =-.803115E+03  mag=     0.0000
  36 F= -.80312770E+03 E0= -.80312770E+03  d E =-.803128E+03  mag=    -0.0000
  37 F= -.80298342E+03 E0= -.80298342E+03  d E =-.802983E+03  mag=    -0.0000
  38 F= -.80312349E+03 E0= -.80312349E+03  d E =-.803123E+03  mag=    -0.0000
  39 F= -.80308554E+03 E0= -.80308554E+03  d E =-.803086E+03  mag=    -0.0000
  40 F= -.80313659E+03 E0= -.80313659E+03  d E =-.803137E+03  mag=     0.0000
  41 F= -.80311178E+03 E0= -.80311178E+03  d E =-.803112E+03  mag=     0.0000
  42 F= -.80315747E+03 E0= -.80315747E+03  d E =-.803157E+03  mag=    -0.0000
  43 F= -.80310040E+03 E0= -.80310040E+03  d E =-.803100E+03  mag=     0.0000
  44 F= -.80317164E+03 E0= -.80317164E+03  d E =-.803172E+03  mag=    -0.0000
  45 F= -.80317633E+03 E0= -.80317633E+03  d E =-.803176E+03  mag=     0.0000
  46 F= -.80314090E+03 E0= -.80314090E+03  d E =-.803141E+03  mag=     0.0000
  47 F= -.80318446E+03 E0= -.80318446E+03  d E =-.803184E+03  mag=     0.0000
  48 F= -.80315822E+03 E0= -.80315822E+03  d E =-.803158E+03  mag=     0.0000
  49 F= -.80319050E+03 E0= -.80319050E+03  d E =-.803191E+03  mag=     0.0000
  50 F= -.80319143E+03 E0= -.80319143E+03  d E =-.803191E+03  mag=    -0.0000
  51 F= -.80317799E+03 E0= -.80317799E+03  d E =-.803178E+03  mag=    -0.0000
  52 F= -.80317767E+03 E0= -.80317767E+03  d E =-.803178E+03  mag=    -0.0000
  53 F= -.80308253E+03 E0= -.80308253E+03  d E =-.803083E+03  mag=     0.0000
  54 F= -.80319799E+03 E0= -.80319799E+03  d E =-.803198E+03  mag=    -0.0000
  55 F= -.80317431E+03 E0= -.80317431E+03  d E =-.803174E+03  mag=    -0.0000
  56 F= -.80320732E+03 E0= -.80320732E+03  d E =-.803207E+03  mag=    -0.0000
  57 F= -.80321495E+03 E0= -.80321495E+03  d E =-.803215E+03  mag=    -0.0000
  58 F= -.80319291E+03 E0= -.80319291E+03  d E =-.803193E+03  mag=    -0.0000
  59 F= -.80322003E+03 E0= -.80322003E+03  d E =-.803220E+03  mag=    -0.0000
   1 F= -.80322058E+03 E0= -.80322058E+03  d E =-.319934E-11  mag=    -0.0000

       N       E                     dE             d eps       ncg     rms          rms(c)
DAV:   1    -0.803220583012E+03   -0.80322E+03   -0.87780E-06   640   0.819E-03    0.491E-03
DAV:   2    -0.803220583306E+03   -0.29408E-06   -0.25211E-06   640   0.492E-03    0.491E-03
DAV:   3    -0.803220583389E+03   -0.82378E-07   -0.11985E-06   616   0.273E-03
   1 F= -.80322058E+03 E0= -.80322058E+03  d E =-.319934E-11  mag=    -0.0000

  free  energy   TOTEN  =      -803.22058339 eV
  energy  without entropy=     -803.22058339  energy(sigma->0) =     -803.22058339
```

It has 2 holes more than the nominal charges would give. It started from the perfect crystal's positions, with the bonds round one or two ions bent to hold the extra charge, slightly shaken. In 61 steps F fell by 7.21 eV, E0 ended at −803.2206 eV, and the largest force ended at 0.189 eV/Å. The relaxation hadn't ended, with about 0.11 eV still to gain, so the energy is an upper bound. The cell's moment is 0.00 μB. The relaxation and the second sampling of k took 155 min of wall time on 16 CPU cores.

Its atoms are N 1 to 11, O 12 to 59, Ag 60 to 68 and In 69 to 77. These are the relaxed atoms nearest to the defect, and any others that moved far or hold much spin, with the moments that VASP found in their spheres.

| Atom | From the defect (Å) | Offset x, y, z (Å) | Moved (Å) | Moment (μB) |
|---|---|---|---|---|
| O53 | 1.58 | −1.18 −0.81 0.68 | 0.84 | −0.21 |
| O58 | 1.61 | 0.63 −0.86 −1.21 | 0.44 | −0.17 |
| Ag67 | 1.80 | 0.84 −1.41 0.75 | 1.42 | −0.26 |
| O20 | 1.83 | 0.45 1.77 0.17 | 0.70 | 0.33 |
| Ag62 | 2.14 | −1.18 1.16 1.35 | 1.31 | 0.27 |
| In71 | 2.51 | 0.44 1.56 −1.91 | 0.59 | 0.00 |
| Ag65 | 2.78 | 1.69 1.15 1.89 | 0.98 | 0.01 |
| In72 | 2.91 | −1.17 −1.47 −2.22 | 0.69 | 0.00 |
| O31 | 3.01 | −1.32 0.51 −2.65 | 0.11 | 0.00 |
| O21 | 3.42 | 3.23 −0.42 1.05 | 0.40 | 0.00 |
| O42 | 3.57 | −3.33 −0.87 −0.98 | 0.34 | 0.00 |
| Ag64 | 3.58 | −2.15 −2.69 0.97 | 0.39 | 0.03 |
| O52 | 3.59 | −3.36 1.22 −0.27 | 0.25 | 0.00 |
| N7 | 3.60 | −3.60 −0.01 −0.09 | 0.25 | 0.00 |
| O38 | 3.84 | −1.38 −3.38 −1.18 | 0.31 | 0.01 |
| O32 | 4.14 | −2.55 0.34 3.24 | 0.80 | 0.02 |
| O12 | 4.51 | −0.76 4.38 0.78 | 0.41 | 0.00 |
| O19 | 4.52 | 1.49 3.28 2.74 | 0.74 | 0.00 |
| In73 | 4.61 | 0.43 −4.22 −1.80 | 0.34 | 0.00 |
| N5 | 4.64 | −2.51 −0.80 3.82 | 0.43 | 0.00 |
| O50 | 4.71 | −0.42 −4.09 2.30 | 0.32 | 0.00 |
| O28 | 4.74 | 2.25 4.08 0.84 | 0.41 | 0.00 |
| N2 | 5.00 | 1.80 4.22 1.98 | 0.43 | 0.00 |
| O16 | 5.42 | 3.67 −0.20 3.98 | 0.40 | 0.00 |

VASP's levels round the last filled one were these, in eV.

```
 spin component 1
 k-point     1 :       0.1880    0.2700    0.1670
  band No.  band energies     occupation
    276       2.6769      1.00000
    277       2.7656      1.00000
    278       2.8652      1.00000
    279       3.0591      1.00000
    280       3.1650      1.00000
    281       3.5301      1.00000
    282       4.1917      0.00000
    283       4.8954      0.00000
    284       5.0442      0.00000
    285       5.1550      0.00000
    286       5.2486      0.00000
    287       5.4235      0.00000
 spin component 2
 k-point     1 :       0.1880    0.2700    0.1670
  band No.  band energies     occupation
    276       2.7049      1.00000
    277       2.8425      1.00000
    278       2.9177      1.00000
    279       3.0277      1.00000
    280       3.1877      1.00000
    281       3.3505      1.00000
    282       4.3215      0.00000
    283       4.8989      0.00000
    284       5.0377      0.00000
    285       5.1538      0.00000
    286       5.2639      0.00000
    287       5.4234      0.00000
```

The mean potential at the atoms differs from the perfect cell's so that +0.062 eV is added to each, and the perfect cell's highest filled level, 2.947 eV, is taken away. The shares are from VASP's projections on the atoms.

| Spin | Band | Level (eV) | Filling | Atoms spanned | Largest shares |
|---|---|---|---|---|---|
| up | 279 | 0.17 | 1.00 | 5.1 | O53 39%, Ag64 15%, Ag62 10% |
| up | 280 | 0.28 | 1.00 | 4.2 | O20 38%, Ag65 29%, Ag62 6% |
| up | 281 | 0.64 | 1.00 | 5.9 | Ag62 27%, O53 20%, Ag64 20% |
| up | 282 | 1.31 | 0.00 | 4.4 | Ag67 32%, O53 31%, O58 15% |
| up | 283 | 2.01 | 0.00 | 7 | N7 30%, O37 14%, O52 12% |
| down | 279 | 0.14 | 1.00 | 8.8 | Ag67 20%, O53 17%, O20 14% |
| down | 280 | 0.30 | 1.00 | 9.5 | O53 16%, Ag64 14%, Ag65 13% |
| down | 281 | 0.46 | 1.00 | 4.3 | O20 43%, Ag65 18%, Ag62 8% |
| down | 282 | 1.44 | 0.00 | 4.8 | Ag62 35%, O20 25%, O53 13% |
| down | 283 | 2.01 | 0.00 | 7.9 | N7 28%, O37 13%, O52 11% |

VASP's potentials at the atoms were these, in eV.

```
       1 -74.8349       2 -74.9615       3 -75.3579       4 -74.6547       5 -74.4645
       6 -74.6406       7 -75.4817       8 -75.1141       9 -74.7614      10 -74.6486
      11 -75.3411      12 -76.5335      13 -74.1571      14 -76.5128      15 -74.4953
      16 -76.7882      17 -76.5741      18 -76.5626      19 -77.0422      20 -73.8171
      21 -77.4690      22 -74.7075      23 -76.7612      24 -76.6011      25 -74.8816
      26 -77.3653      27 -76.8654      28 -76.8696      29 -74.6218      30 -77.0302
      31 -74.0645      32 -76.4803      33 -76.9935      34 -77.1324      35 -76.5804
      36 -77.4220      37 -77.4718      38 -74.9863      39 -76.4829      40 -77.1068
      41 -74.3928      42 -77.3912      43 -76.3469      44 -76.4483      45 -74.0352
      46 -77.2763      47 -73.9872      48 -76.7868      49 -77.3563      50 -76.5488
      51 -76.6597      52 -77.4953      53 -74.4158      54 -74.3410      55 -76.8194
      56 -77.2633      57 -74.7766      58 -74.2901      59 -76.7424      60 -78.5702
      61 -78.4853      62 -79.3923      63 -78.5607      64 -78.6225      65 -78.5281
      66 -78.3492      67 -79.5991      68 -78.4799      69-102.4176      70-102.2280
      71-101.5974      72-101.8701      73-102.2539      74-102.0366      75-101.7517
      76-102.0166      77-102.0837
```

The point-charge model gives +1.694 eV for the images. Beyond 5.08 Å the 33 far atoms' potentials differ from the model's by −0.025 V, with a scatter of 0.253 V. So E_corr = 1.694 − (−3)(−0.025) = +1.617 eV.

E_defect − E_perfect = −803.2206 − (−826.0454) = 22.825 eV.

With the second sampling of k the same atoms gave this.

```
   1 F= -.80320419E+03 E0= -.80320419E+03  d E =-.572916E-20  mag=    -0.0000
```

There the difference is −803.2042 − (−825.9976) = 22.793 eV. The error bar is √(0.031² + 0.760² + 0.115²), which is rounded to 0.77 eV.

Against the pure elements, with E_F = 0, E_f = 22.825 + (1.617) + (−8.919) + (−3)(2.064) = 9.33 ± 0.77 eV. It becomes 9.33 + (−0.77) = 8.56 eV when O-rich and 9.33 + (0.06) = 9.39 eV when O-poor.

##### Charge −4

VASP printed this energy after each step of the relaxation, in eV, and then these last iterations.

```
   1 F= -.79185477E+03 E0= -.79185466E+03  d E =-.235878E-03  mag=     3.0005
   1 F= -.79417918E+03 E0= -.79417619E+03  d E =-.794179E+03  mag=     1.2601
   2 F= -.79551525E+03 E0= -.79551523E+03  d E =-.795515E+03  mag=     1.0000
   3 F= -.79516266E+03 E0= -.79516266E+03  d E =-.795163E+03  mag=     1.0000
   4 F= -.79609674E+03 E0= -.79609674E+03  d E =-.796097E+03  mag=     1.0000
   5 F= -.79685690E+03 E0= -.79685690E+03  d E =-.796857E+03  mag=     1.0000
   6 F= -.79738629E+03 E0= -.79738629E+03  d E =-.797386E+03  mag=     1.0000
   7 F= -.79744367E+03 E0= -.79744367E+03  d E =-.797444E+03  mag=     1.0000
   8 F= -.79720895E+03 E0= -.79720895E+03  d E =-.797209E+03  mag=     1.0000
   9 F= -.79789321E+03 E0= -.79789321E+03  d E =-.797893E+03  mag=     1.0000
  10 F= -.79827844E+03 E0= -.79827844E+03  d E =-.798278E+03  mag=     1.0000
  11 F= -.79843769E+03 E0= -.79843769E+03  d E =-.798438E+03  mag=     1.0000
  12 F= -.79821737E+03 E0= -.79821737E+03  d E =-.798217E+03  mag=     1.0000
  13 F= -.79861968E+03 E0= -.79861968E+03  d E =-.798620E+03  mag=     1.0000
  14 F= -.79826846E+03 E0= -.79826846E+03  d E =-.798268E+03  mag=     1.0000
  15 F= -.79873705E+03 E0= -.79873705E+03  d E =-.798737E+03  mag=     1.0000
  16 F= -.79862640E+03 E0= -.79862640E+03  d E =-.798626E+03  mag=     1.0000
  17 F= -.79880268E+03 E0= -.79880268E+03  d E =-.798803E+03  mag=     1.0000
  18 F= -.79869984E+03 E0= -.79869984E+03  d E =-.798700E+03  mag=     1.0000
  19 F= -.79887093E+03 E0= -.79887093E+03  d E =-.798871E+03  mag=     1.0000
  20 F= -.79868323E+03 E0= -.79868323E+03  d E =-.798683E+03  mag=     1.0000
  21 F= -.79892603E+03 E0= -.79892603E+03  d E =-.798926E+03  mag=     1.0000
  22 F= -.79883917E+03 E0= -.79883917E+03  d E =-.798839E+03  mag=     1.0000
  23 F= -.79897150E+03 E0= -.79897150E+03  d E =-.798971E+03  mag=     1.0000
  24 F= -.79896612E+03 E0= -.79896612E+03  d E =-.798966E+03  mag=     1.0000
  25 F= -.79871380E+03 E0= -.79871380E+03  d E =-.798714E+03  mag=     1.0000
  26 F= -.79894738E+03 E0= -.79894738E+03  d E =-.798947E+03  mag=     1.0000
  27 F= -.79871201E+03 E0= -.79871201E+03  d E =-.798712E+03  mag=     1.0000
  28 F= -.79900422E+03 E0= -.79900422E+03  d E =-.799004E+03  mag=     1.0000
  29 F= -.79893226E+03 E0= -.79893226E+03  d E =-.798932E+03  mag=     1.0000
  30 F= -.79903640E+03 E0= -.79903640E+03  d E =-.799036E+03  mag=     1.0000
  31 F= -.79905201E+03 E0= -.79905201E+03  d E =-.799052E+03  mag=     1.0000
  32 F= -.79886523E+03 E0= -.79886523E+03  d E =-.798865E+03  mag=     1.0000
  33 F= -.79906343E+03 E0= -.79906343E+03  d E =-.799063E+03  mag=     1.0000
  34 F= -.79896071E+03 E0= -.79896071E+03  d E =-.798961E+03  mag=     1.0000
  35 F= -.79909130E+03 E0= -.79909130E+03  d E =-.799091E+03  mag=     1.0000
  36 F= -.79909580E+03 E0= -.79909580E+03  d E =-.799096E+03  mag=     1.0000
  37 F= -.79901741E+03 E0= -.79901741E+03  d E =-.799017E+03  mag=     1.0000
  38 F= -.79912848E+03 E0= -.79912848E+03  d E =-.799128E+03  mag=     1.0000
  39 F= -.79905043E+03 E0= -.79905043E+03  d E =-.799050E+03  mag=     1.0000
  40 F= -.79915226E+03 E0= -.79915226E+03  d E =-.799152E+03  mag=     1.0000
  41 F= -.79917674E+03 E0= -.79917674E+03  d E =-.799177E+03  mag=     1.0000
  42 F= -.79910912E+03 E0= -.79910912E+03  d E =-.799109E+03  mag=     1.0000
  43 F= -.79919230E+03 E0= -.79919230E+03  d E =-.799192E+03  mag=     1.0000
  44 F= -.79912606E+03 E0= -.79912606E+03  d E =-.799126E+03  mag=     1.0000
  45 F= -.79922649E+03 E0= -.79922649E+03  d E =-.799226E+03  mag=     1.0000
  46 F= -.79924466E+03 E0= -.79924466E+03  d E =-.799245E+03  mag=     1.0000
  47 F= -.79915742E+03 E0= -.79915742E+03  d E =-.799157E+03  mag=     1.0000
  48 F= -.79927093E+03 E0= -.79927093E+03  d E =-.799271E+03  mag=     1.0000
  49 F= -.79928436E+03 E0= -.79928436E+03  d E =-.799284E+03  mag=     1.0000
  50 F= -.79915051E+03 E0= -.79915051E+03  d E =-.799151E+03  mag=     1.0000
  51 F= -.79930197E+03 E0= -.79930197E+03  d E =-.799302E+03  mag=     1.0000
  52 F= -.79917945E+03 E0= -.79917945E+03  d E =-.799179E+03  mag=     1.0000
  53 F= -.79931552E+03 E0= -.79931552E+03  d E =-.799316E+03  mag=     1.0000
  54 F= -.79922869E+03 E0= -.79922869E+03  d E =-.799229E+03  mag=     1.0000
  55 F= -.79933519E+03 E0= -.79933519E+03  d E =-.799335E+03  mag=     1.0000
  56 F= -.79929962E+03 E0= -.79929962E+03  d E =-.799300E+03  mag=     1.0000
  57 F= -.79934216E+03 E0= -.79934216E+03  d E =-.799342E+03  mag=     1.0000
  58 F= -.79928160E+03 E0= -.79928160E+03  d E =-.799282E+03  mag=     1.0000
  59 F= -.79935117E+03 E0= -.79935117E+03  d E =-.799351E+03  mag=     1.0000
   1 F= -.79935158E+03 E0= -.79935158E+03  d E =-.798935E-23  mag=     1.0000

       N       E                     dE             d eps       ncg     rms          rms(c)
DAV:   1    -0.799351577833E+03   -0.79935E+03   -0.24195E-05   640   0.126E-02    0.115E-02
DAV:   2    -0.799351578025E+03   -0.19142E-06   -0.39227E-06   640   0.627E-03    0.109E-02
DAV:   3    -0.799351578219E+03   -0.19412E-06   -0.15858E-06   640   0.341E-03
   1 F= -.79935158E+03 E0= -.79935158E+03  d E =-.798935E-23  mag=     1.0000

  free  energy   TOTEN  =      -799.35157822 eV
  energy  without entropy=     -799.35157822  energy(sigma->0) =     -799.35157822
```

It has 1 hole more than the nominal charges would give. It started from the perfect crystal's positions, with the bonds round one or two ions bent to hold the extra charge, slightly shaken. In 61 steps F fell by 7.50 eV, E0 ended at −799.3516 eV, and the largest force ended at 0.458 eV/Å. The relaxation hadn't ended, with about 0.19 eV still to gain, so the energy is an upper bound. The cell's moment is 1.00 μB. The relaxation and the second sampling of k took 110 min of wall time on 16 CPU cores.

Its atoms are N 1 to 11, O 12 to 59, Ag 60 to 68 and In 69 to 77. These are the relaxed atoms nearest to the defect, and any others that moved far or hold much spin, with the moments that VASP found in their spheres.

| Atom | From the defect (Å) | Offset x, y, z (Å) | Moved (Å) | Moment (μB) |
|---|---|---|---|---|
| Ag67 | 1.45 | 0.94 −0.78 0.79 | 2.02 | 0.01 |
| O58 | 1.68 | 0.44 −0.85 −1.38 | 0.55 | −0.01 |
| O20 | 1.87 | 0.92 1.63 −0.03 | 0.87 | 0.20 |
| O53 | 1.91 | −1.18 −0.11 1.50 | 0.83 | 0.45 |
| Ag62 | 2.13 | −1.15 1.72 0.50 | 2.23 | 0.20 |
| In71 | 2.55 | 0.49 1.43 −2.06 | 0.51 | −0.01 |
| Ag64 | 2.68 | −1.40 −2.13 0.81 | 0.71 | 0.03 |
| Ag65 | 2.98 | 1.14 1.61 2.24 | 1.30 | −0.01 |
| O31 | 3.22 | −1.35 0.50 −2.88 | 0.14 | 0.00 |
| In72 | 3.25 | −1.14 −1.56 −2.61 | 0.34 | 0.00 |
| O42 | 3.43 | −3.17 −0.94 −0.89 | 0.15 | 0.00 |
| N7 | 3.57 | −3.57 −0.10 −0.03 | 0.19 | 0.00 |
| O52 | 3.60 | −3.41 1.15 −0.23 | 0.26 | 0.00 |
| In75 | 3.61 | 2.04 −1.55 −2.54 | 0.36 | 0.00 |
| O21 | 3.64 | 3.37 0.27 1.34 | 0.97 | 0.00 |
| N3 | 3.65 | 3.63 0.40 0.12 | 0.56 | 0.00 |
| O45 | 3.72 | −1.32 2.94 −1.84 | 0.33 | 0.00 |
| O26 | 3.81 | 3.71 −0.66 −0.61 | 0.39 | 0.00 |
| O36 | 4.15 | 3.84 1.52 −0.39 | 0.48 | 0.00 |
| O39 | 4.33 | −1.79 −2.01 3.39 | 0.37 | 0.01 |
| O12 | 4.48 | −0.94 4.30 0.81 | 0.38 | 0.00 |
| In73 | 4.64 | 0.47 −4.25 −1.80 | 0.35 | 0.00 |
| O19 | 4.95 | 1.49 3.99 2.51 | 1.03 | 0.00 |
| O25 | 5.04 | −2.87 −2.58 −3.25 | 0.31 | 0.00 |

These pairs are much closer than any of their kind in the perfect crystal: Ag–Ag at 2.71 Å, Ag–Ag at 2.80 Å and Ag–Ag at 2.87 Å.

VASP's levels round the last filled one were these, in eV.

```
 spin component 1
 k-point     1 :       0.1880    0.2700    0.1670
  band No.  band energies     occupation
    277       2.8136      1.00000
    278       2.9281      1.00000
    279       3.3095      1.00000
    280       3.3975      1.00000
    281       3.5749      1.00000
    282       3.8219      1.00000
    283       4.9077      0.00000
    284       5.0543      0.00000
    285       5.1248      0.00000
    286       5.2939      0.00000
    287       5.4179      0.00000
    288       5.5854      0.00000
 spin component 2
 k-point     1 :       0.1880    0.2700    0.1670
  band No.  band energies     occupation
    276       2.8231      1.00000
    277       2.8967      1.00000
    278       3.1998      1.00000
    279       3.5209      1.00000
    280       3.6755      1.00000
    281       3.9926      1.00000
    282       4.8803      0.00000
    283       4.9888      0.00000
    284       5.0706      0.00000
    285       5.1519      0.00000
    286       5.3016      0.00000
    287       5.4247      0.00000
```

The mean potential at the atoms differs from the perfect cell's so that +0.018 eV is added to each, and the perfect cell's highest filled level, 2.947 eV, is taken away. The shares are from VASP's projections on the atoms.

| Spin | Band | Level (eV) | Filling | Atoms spanned | Largest shares |
|---|---|---|---|---|---|
| up | 279 | 0.38 | 1.00 | 4.2 | O20 41%, Ag67 23%, O53 12% |
| up | 280 | 0.47 | 1.00 | 4.6 | O53 39%, Ag64 19%, Ag62 12% |
| up | 281 | 0.65 | 1.00 | 6.1 | Ag67 23%, O53 23%, Ag62 19% |
| up | 282 | 0.89 | 1.00 | 6.9 | Ag62 22%, O53 20%, Ag64 15% |
| up | 283 | 1.98 | 0.00 | 10 | N7 25%, O37 12%, O52 8% |
| down | 278 | 0.27 | 1.00 | 8.1 | O20 19%, Ag62 17%, Ag64 16% |
| down | 279 | 0.59 | 1.00 | 3.8 | O20 46%, Ag67 18%, Ag62 7% |
| down | 280 | 0.75 | 1.00 | 3.8 | O53 46%, Ag64 20%, Ag62 9% |
| down | 281 | 1.06 | 1.00 | 5.5 | O53 29%, Ag67 26%, Ag62 10% |
| down | 282 | 1.95 | 0.00 | 10.9 | N7 21%, O37 11%, O53 10% |
| down | 283 | 2.06 | 0.00 | 9.8 | O53 20%, Ag62 15%, N11 14% |

VASP's potentials at the atoms were these, in eV.

```
       1 -74.8569       2 -74.8587       3 -75.1603       4 -74.9065       5 -74.4189
       6 -74.6860       7 -75.3063       8 -75.0439       9 -74.4928      10 -74.9186
      11 -75.4919      12 -76.8510      13 -74.1540      14 -76.7909      15 -74.5708
      16 -76.7526      17 -76.7370      18 -76.9051      19 -76.8937      20 -73.5149
      21 -77.1072      22 -74.8176      23 -76.7442      24 -76.8522      25 -74.7668
      26 -77.1491      27 -76.9063      28 -76.7835      29 -74.6678      30 -76.9624
      31 -74.1303      32 -76.3398      33 -76.9825      34 -76.8384      35 -76.5464
      36 -77.2501      37 -77.3549      38 -74.9603      39 -76.4884      40 -76.9598
      41 -74.3986      42 -77.2936      43 -76.2888      44 -76.5267      45 -74.4462
      46 -77.4237      47 -74.0846      48 -76.5506      49 -77.4896      50 -76.5506
      51 -76.7864      52 -77.5062      53 -73.5472      54 -74.4742      55 -76.4626
      56 -77.4456      57 -74.7998      58 -73.8876      59 -76.4740      60 -78.4046
      61 -78.3943      62 -78.8382      63 -78.4989      64 -78.2489      65 -78.4002
      66 -78.5211      67 -78.1685      68 -78.4478      69-102.5041      70-102.2682
      71-101.7476      72-101.9580      73-102.3177      74-102.0658      75-101.8208
      76-102.2628      77-102.2392
```

The point-charge model gives +3.011 eV for the images. Beyond 5.08 Å the 36 far atoms' potentials differ from the model's by −0.059 V, with a scatter of 0.192 V. So E_corr = 3.011 − (−4)(−0.059) = +2.775 eV.

E_defect − E_perfect = −799.3516 − (−826.0454) = 26.694 eV.

With the second sampling of k the same atoms gave this.

```
   1 F= -.79934114E+03 E0= -.79934114E+03  d E =-.284742E-11  mag=     1.0000
```

There the difference is −799.3411 − (−825.9976) = 26.656 eV. The error bar is √(0.037² + 0.768² + 0.188²), which is rounded to 0.79 eV.

Against the pure elements, with E_F = 0, E_f = 26.694 + (2.775) + (−8.919) + (−4)(2.064) = 12.29 ± 0.79 eV. It becomes 12.29 + (−0.77) = 11.52 eV when O-rich and 12.29 + (0.06) = 12.35 eV when O-poor.

##### Its transition levels

Its lowest states cross where E_F = (6.95 − (5.30))/1 = 1.65 eV, from −1 to −2, E_F = (9.33 − (6.95))/1 = 2.38 eV, from −2 to −3 and E_F = (12.29 − (9.33))/1 = 2.96 eV, from −3 to −4. This leaves out charge −5, for which no run reached a usable energy, and which could add a level or replace one.

#### The N interstitial, from void 8

##### Charge +3

VASP printed this energy after each step of the relaxation, in eV, and then these last iterations.

```
   1 F= -.84188739E+03 E0= -.84187757E+03  d E =-.196364E-01
   1 F= -.83825855E+03 E0= -.83825299E+03  d E =-.838259E+03
   2 F= -.84188345E+03 E0= -.84187548E+03  d E =-.841883E+03
   1 F= -.84029714E+03 E0= -.84028962E+03  d E =-.150384E-01
   1 F= -.84206662E+03 E0= -.84206077E+03  d E =-.117025E-01
   1 F= -.84146616E+03 E0= -.84146200E+03  d E =-.832484E-02
   1 F= -.84203986E+03 E0= -.84203716E+03  d E =-.539889E-02
   1 F= -.84223859E+03 E0= -.84223425E+03  d E =-.868111E-02
   1 F= -.84239478E+03 E0= -.84239313E+03  d E =-.329240E-02
   1 F= -.84188867E+03 E0= -.84188819E+03  d E =-.971883E-03
   1 F= -.84244216E+03 E0= -.84244057E+03  d E =-.317343E-02
   1 F= -.84223786E+03 E0= -.84223645E+03  d E =-.282584E-02
   1 F= -.84252343E+03 E0= -.84252242E+03  d E =-.200299E-02
   1 F= -.84243398E+03 E0= -.84243376E+03  d E =-.430689E-03
   1 F= -.84257712E+03 E0= -.84257651E+03  d E =-.122534E-02
   1 F= -.84260542E+03 E0= -.84260495E+03  d E =-.930792E-03
   1 F= -.84230652E+03 E0= -.84230632E+03  d E =-.409320E-03
   1 F= -.84261729E+03 E0= -.84261689E+03  d E =-.784306E-03
   1 F= -.84241812E+03 E0= -.84241799E+03  d E =-.272344E-03
   1 F= -.84265595E+03 E0= -.84265570E+03  d E =-.507477E-03
   1 F= -.84257129E+03 E0= -.84257108E+03  d E =-.418092E-03
   1 F= -.84269782E+03 E0= -.84269752E+03  d E =-.592108E-03
   1 F= -.84268265E+03 E0= -.84268231E+03  d E =-.681881E-03
   1 F= -.84238047E+03 E0= -.84237998E+03  d E =-.965193E-03
   1 F= -.84268716E+03 E0= -.84268691E+03  d E =-.503073E-03
   1 F= -.84247242E+03 E0= -.84247181E+03  d E =-.121841E-02
   1 F= -.84272679E+03 E0= -.84272628E+03  d E =-.101720E-02
   1 F= -.84262690E+03 E0= -.84262607E+03  d E =-.167491E-02
   1 F= -.84276069E+03 E0= -.84276010E+03  d E =-.118193E-02
   1 F= -.84274939E+03 E0= -.84274852E+03  d E =-.173817E-02
   1 F= -.84264678E+03 E0= -.84264530E+03  d E =-.294961E-02
   1 F= -.84278143E+03 E0= -.84278029E+03  d E =-.227939E-02
   1 F= -.84262594E+03 E0= -.84262332E+03  d E =-.524673E-02
   1 F= -.84279381E+03 E0= -.84279228E+03  d E =-.305880E-02
   1 F= -.84278524E+03 E0= -.84278255E+03  d E =-.538034E-02
   1 F= -.84275188E+03 E0= -.84274818E+03  d E =-.740107E-02
   1 F= -.84280720E+03 E0= -.84280511E+03  d E =-.417480E-02
   1 F= -.84278015E+03 E0= -.84277644E+03  d E =-.740335E-02
   1 F= -.84281970E+03 E0= -.84281606E+03  d E =-.729031E-02
   1 F= -.84282772E+03 E0= -.84282320E+03  d E =-.902190E-02
   1 F= -.84280391E+03 E0= -.84279885E+03  d E =-.101154E-01
   1 F= -.84283731E+03 E0= -.84283198E+03  d E =-.106644E-01
   1 F= -.84284047E+03 E0= -.84283464E+03  d E =-.116638E-01
   1 F= -.84279722E+03 E0= -.84279112E+03  d E =-.121974E-01
   1 F= -.84284689E+03 E0= -.84284094E+03  d E =-.119143E-01
   1 F= -.84279893E+03 E0= -.84279335E+03  d E =-.111590E-01
   1 F= -.84286332E+03 E0= -.84285730E+03  d E =-.120442E-01
   1 F= -.84287253E+03 E0= -.84286593E+03  d E =-.132059E-01
   1 F= -.84285223E+03 E0= -.84284583E+03  d E =-.127968E-01
   1 F= -.84288601E+03 E0= -.84287948E+03  d E =-.130718E-01
   1 F= -.84289520E+03 E0= -.84288950E+03  d E =-.113884E-01
   1 F= -.84283082E+03 E0= -.84282492E+03  d E =-.118122E-01
   1 F= -.84291006E+03 E0= -.84290375E+03  d E =-.126381E-01
   1 F= -.84292088E+03 E0= -.84291431E+03  d E =-.131359E-01
   1 F= -.84286574E+03 E0= -.84285796E+03  d E =-.155571E-01
   1 F= -.84291204E+03 E0= -.84290596E+03  d E =-.121569E-01
   1 F= -.84288402E+03 E0= -.84287713E+03  d E =-.137811E-01
   1 F= -.84290838E+03 E0= -.84290107E+03  d E =-.146188E-01
   1 F= -.84286699E+03 E0= -.84285940E+03  d E =-.151770E-01
   1 F= -.84286240E+03 E0= -.84285557E+03  d E =-.136450E-01
   1 F= -.84292091E+03 E0= -.84291438E+03  d E =-.130538E-01

       N       E                     dE             d eps       ncg     rms          rms(c)
...
DAV:  14    -0.842924351674E+03    0.70753E-02   -0.32007E-01   672   0.696E-01    0.123E+00
DAV:  15    -0.842923815809E+03    0.53586E-03   -0.15295E-02   600   0.348E-01    0.112E+00
DAV:  16    -0.842922460752E+03    0.13551E-02   -0.67696E-03   704   0.187E-01    0.868E-01
DAV:  17    -0.842920751549E+03    0.17092E-02   -0.99522E-03   720   0.181E-01    0.257E-01
DAV:  18    -0.842920890208E+03   -0.13866E-03   -0.29935E-03   520   0.122E-01    0.151E-01
DAV:  19    -0.842920909245E+03   -0.19036E-04   -0.62964E-04   344   0.765E-02
   1 F= -.84292091E+03 E0= -.84291438E+03  d E =-.130538E-01

  free  energy   TOTEN  =      -842.92090924 eV
  energy  without entropy=     -842.90785549  energy(sigma->0) =     -842.91438237
```

It started from PET-MAD's structure, slightly shaken. In 61 steps F fell by 1.03 eV, E0 ended at −842.9144 eV, and the largest force ended at 0.421 eV/Å. Its electrons are even in number, and this run had no unpaired spins. The relaxation and the second sampling of k took 106 min of wall time on 16 CPU cores.

Its atoms are N 1 to 13, O 14 to 61, Ag 62 to 70 and In 71 to 79. These are the relaxed atoms nearest to the defect, and any others that moved far.

| Atom | From the defect (Å) | Offset x, y, z (Å) | Moved (Å) |
|---|---|---|---|
| N13 (the defect's) | 0.00 | 0.00 0.00 0.00 |  |
| O34 | 1.15 | 0.20 0.43 −1.04 | 1.20 |
| N5 | 1.92 | 0.03 −1.88 −0.37 | 0.38 |
| O19 | 2.55 | 1.83 1.14 1.35 | 0.33 |
| O41 | 2.61 | 0.28 −2.09 −1.54 | 0.83 |
| O51 | 2.68 | −1.92 1.28 1.35 | 0.16 |
| O48 | 2.78 | −0.54 2.69 0.42 | 0.44 |
| O45 | 2.81 | −0.12 −2.76 0.50 | 0.49 |
| O18 | 2.85 | −2.68 −0.61 −0.74 | 0.94 |
| N12 | 3.09 | −1.43 2.44 1.24 | 0.09 |
| O33 | 3.20 | −0.11 −0.74 3.11 | 0.24 |
| O61 | 3.21 | 2.65 −1.77 0.42 | 0.80 |
| N4 | 3.31 | 2.03 2.36 1.13 | 0.18 |
| Ag64 | 3.34 | 2.45 1.27 −1.88 | 0.96 |
| Ag70 | 3.40 | −1.69 1.35 −2.63 | 1.27 |
| N1 | 3.51 | −3.01 −1.77 −0.39 | 0.32 |
| O53 | 3.62 | 0.68 2.65 −2.37 | 0.32 |
| O39 | 3.72 | −1.33 −0.75 −3.39 | 0.37 |
| O50 | 3.78 | 3.73 −0.18 −0.59 | 0.57 |
| O25 | 3.99 | −2.65 −2.76 −1.11 | 0.65 |
| O37 | 4.12 | −2.38 3.02 −1.46 | 0.74 |
| O29 | 4.20 | −3.64 −2.00 0.67 | 0.37 |
| O54 | 4.50 | −0.07 0.66 −4.45 | 0.35 |
| Ag67 | 4.58 | −4.32 0.90 −1.21 | 0.78 |

These pairs are much closer than any of their kind in the perfect crystal: N–N at 1.92 Å.

VASP's levels round the last filled one were these, in eV.

```
 k-point     1 :       0.1880    0.2700    0.1670
  band No.  band energies     occupation
    278       2.6647      2.00000
    279       2.6837      2.00000
    280       2.7165      2.00000
    281       2.8722      2.00000
    282       2.9101      2.00000
    283       3.0324      1.70461
    284       3.0620      0.29539
    285       4.2160      0.00000
    286       5.2490      0.00000
    287       5.2854      0.00000
    288       5.3969      0.00000
    289       5.5012      0.00000
```

The mean potential at the atoms differs from the perfect cell's so that +0.049 eV is added to each, and the perfect cell's highest filled level, 2.947 eV, is taken away. The shares are from VASP's projections on the atoms.

| Band | Level (eV) | Filling | Atoms spanned | Largest shares |
|---|---|---|---|---|
| 283 | 0.13 | 0.85 | 13 | Ag63 18%, Ag68 14%, Ag69 9% |
| 284 | 0.16 | 0.15 | 19.8 | Ag65 13%, Ag66 9%, Ag62 8% |
| 285 | 1.32 | 0.00 | 3.8 | N13 41%, O34 29%, Ag64 5% |

The defect, or an ion beside it, has taken one or more electrons from the host, each of which leaves a hole. The orbital that holds the hole, or part of it, spans 19.8 atoms and lies near the valence band's edge, so the hole has gone to the band. From this start the defect doesn't localise that carrier, so this isn't counted as a charge state of its own. The carrier is taken as free, which leaves out any weaker binding.

##### Charge 0

VASP printed this energy after each step of the relaxation, in eV, and then these last iterations.

```
   1 F= -.83191061E+03 E0= -.83191061E+03  d E =-.520473E-17  mag=     0.9998
   1 F= -.82949921E+03 E0= -.82949921E+03  d E =-.829499E+03  mag=     1.0005
   2 F= -.83234478E+03 E0= -.83234478E+03  d E =-.832345E+03  mag=     1.0009
   3 F= -.83150450E+03 E0= -.83150450E+03  d E =-.831505E+03  mag=     0.9992
   4 F= -.83262452E+03 E0= -.83262452E+03  d E =-.832625E+03  mag=     1.0003
   5 F= -.83160039E+03 E0= -.83160039E+03  d E =-.831600E+03  mag=     0.9999
   6 F= -.83269310E+03 E0= -.83269310E+03  d E =-.832693E+03  mag=     1.0000
   7 F= -.83181223E+03 E0= -.83181223E+03  d E =-.831812E+03  mag=     1.0000
   8 F= -.83280662E+03 E0= -.83280662E+03  d E =-.832807E+03  mag=     0.9999
   9 F= -.83227322E+03 E0= -.83227322E+03  d E =-.832273E+03  mag=     0.9999
  10 F= -.83287530E+03 E0= -.83287530E+03  d E =-.832875E+03  mag=     1.0001
  11 F= -.83256927E+03 E0= -.83256927E+03  d E =-.832569E+03  mag=     0.9999
  12 F= -.83292049E+03 E0= -.83292049E+03  d E =-.832920E+03  mag=     1.0000
  13 F= -.83267655E+03 E0= -.83267655E+03  d E =-.832677E+03  mag=     1.0000
  14 F= -.83295709E+03 E0= -.83295709E+03  d E =-.832957E+03  mag=     1.0001
  15 F= -.83279206E+03 E0= -.83279206E+03  d E =-.832792E+03  mag=     0.9999
  16 F= -.83297318E+03 E0= -.83297318E+03  d E =-.832973E+03  mag=     1.0000
  17 F= -.83294474E+03 E0= -.83294474E+03  d E =-.832945E+03  mag=     1.0000
  18 F= -.83298168E+03 E0= -.83298168E+03  d E =-.832982E+03  mag=     1.0000
  19 F= -.83294760E+03 E0= -.83294760E+03  d E =-.832948E+03  mag=     1.0000
  20 F= -.83298784E+03 E0= -.83298784E+03  d E =-.832988E+03  mag=     1.0000
  21 F= -.83294777E+03 E0= -.83294777E+03  d E =-.832948E+03  mag=     1.0000
  22 F= -.83299255E+03 E0= -.83299255E+03  d E =-.832993E+03  mag=     1.0000
  23 F= -.83295119E+03 E0= -.83295119E+03  d E =-.832951E+03  mag=     1.0000
  24 F= -.83300010E+03 E0= -.83300010E+03  d E =-.833000E+03  mag=     1.0000
  25 F= -.83294854E+03 E0= -.83294854E+03  d E =-.832949E+03  mag=     1.0001
  26 F= -.83300418E+03 E0= -.83300418E+03  d E =-.833004E+03  mag=     1.0000
  27 F= -.83297289E+03 E0= -.83297289E+03  d E =-.832973E+03  mag=     1.0000
  28 F= -.83300946E+03 E0= -.83300946E+03  d E =-.833009E+03  mag=     1.0000
  29 F= -.83299734E+03 E0= -.83299734E+03  d E =-.832997E+03  mag=     1.0000
  30 F= -.83298633E+03 E0= -.83298633E+03  d E =-.832986E+03  mag=     1.0000
  31 F= -.83292977E+03 E0= -.83292977E+03  d E =-.832930E+03  mag=     1.0000
  32 F= -.83299865E+03 E0= -.83299865E+03  d E =-.832999E+03  mag=     1.0000
  33 F= -.83285524E+03 E0= -.83285524E+03  d E =-.832855E+03  mag=     1.0000
   1 F= -.83299862E+03 E0= -.83299862E+03  d E =-.102514E-35  mag=     1.0000

       N       E                     dE             d eps       ncg     rms          rms(c)
...
DAV:   5    -0.833011517642E+03   -0.14403E-01   -0.59296E-01  1616   0.224E+00    0.145E+00
DAV:   6    -0.833004251963E+03    0.72657E-02   -0.87083E-02  1696   0.101E+00    0.848E-01
DAV:   7    -0.833000164503E+03    0.40875E-02   -0.24417E-02  1480   0.565E-01    0.567E-01
DAV:   8    -0.832998684824E+03    0.14797E-02   -0.10795E-02  1736   0.323E-01    0.209E-01
DAV:   9    -0.832998597392E+03    0.87432E-04   -0.31352E-03  1400   0.172E-01    0.133E-01
DAV:  10    -0.832998621087E+03   -0.23694E-04   -0.96389E-04  1128   0.105E-01
   1 F= -.83299862E+03 E0= -.83299862E+03  d E =-.102514E-35  mag=     1.0000

  free  energy   TOTEN  =      -832.99862109 eV
  energy  without entropy=     -832.99862109  energy(sigma->0) =     -832.99862109
```

It has 5 electrons more than the nominal charges would give. It started from PET-MAD's structure, slightly shaken. In 35 steps F fell by 1.09 eV, E0 ended at −832.9986 eV, and the largest force ended at 0.379 eV/Å. The cell's moment is 1.00 μB. The relaxation and the second sampling of k took 181 min of wall time on 16 CPU cores.

Its atoms are N 1 to 13, O 14 to 61, Ag 62 to 70 and In 71 to 79. These are the relaxed atoms nearest to the defect, and any others that moved far or hold much spin, with the moments that VASP found in their spheres.

| Atom | From the defect (Å) | Offset x, y, z (Å) | Moved (Å) | Moment (μB) |
|---|---|---|---|---|
| N13 (the defect's) | 0.00 | 0.00 0.00 0.00 |  | 0.14 |
| O34 | 1.27 | 0.26 0.86 −0.90 | 0.81 | 0.25 |
| N5 | 1.38 | 0.60 −1.20 −0.32 | 0.28 | 0.06 |
| O45 | 2.23 | 0.34 −2.14 0.51 | 0.54 | 0.12 |
| O41 | 2.33 | 1.34 −1.39 −1.30 | 0.15 | 0.08 |
| O51 | 2.77 | −1.45 1.93 1.35 | 0.02 | 0.00 |
| O25 | 2.80 | −2.07 −1.46 −1.19 | 0.05 | 0.01 |
| N1 | 2.92 | −2.76 −0.92 −0.28 | 0.00 | 0.00 |
| O19 | 2.94 | 1.86 1.86 1.32 | 0.09 | 0.00 |
| Ag70 | 3.01 | −1.67 1.76 −1.78 | 0.50 | 0.04 |
| O18 | 3.05 | −3.02 0.31 −0.29 | 0.02 | 0.00 |
| O33 | 3.19 | 0.23 −0.11 3.18 | 0.10 | 0.00 |
| Ag64 | 3.32 | 2.34 1.57 −1.75 | 0.29 | 0.03 |
| O39 | 3.42 | −1.02 −0.02 −3.27 | 0.28 | 0.01 |
| Ag65 | 4.29 | 2.15 −3.71 0.02 | 0.31 | 0.01 |
| O37 | 4.99 | −2.44 3.85 −2.03 | 0.42 | 0.00 |
| O52 | 5.22 | 3.18 −3.38 −2.39 | 0.46 | 0.00 |
| Ag69 | 6.52 | −5.07 −2.28 −3.40 | 0.33 | 0.00 |

These pairs are much closer than any of their kind in the perfect crystal: N–N at 1.38 Å.

VASP's levels round the last filled one were these, in eV.

```
 spin component 1
 k-point     1 :       0.1880    0.2700    0.1670
  band No.  band energies     occupation
    280       2.7833      1.00000
    281       2.7944      1.00000
    282       2.8717      1.00000
    283       2.9542      1.00000
    284       3.0105      1.00000
    285       3.3622      1.00000
    286       5.2117      0.00000
    287       5.3016      0.00000
    288       5.3930      0.00000
    289       5.4902      0.00000
    290       5.5483      0.00000
    291       5.5811      0.00000
 spin component 2
 k-point     1 :       0.1880    0.2700    0.1670
  band No.  band energies     occupation
    279       2.7665      1.00000
    280       2.8081      1.00000
    281       2.8758      1.00000
    282       2.9270      1.00000
    283       2.9978      1.00000
    284       3.0378      1.00000
    285       4.1668      0.00000
    286       5.2154      0.00000
    287       5.3050      0.00000
    288       5.4077      0.00000
    289       5.4941      0.00000
    290       5.5536      0.00000
```

The mean potential at the atoms differs from the perfect cell's so that −0.079 eV is added to each, and the perfect cell's highest filled level, 2.947 eV, is taken away. The shares are from VASP's projections on the atoms.

| Spin | Band | Level (eV) | Filling | Atoms spanned | Largest shares |
|---|---|---|---|---|---|
| up | 285 | 0.34 | 1.00 | 10.7 | O34 19%, N13 12%, Ag70 9% |
| up | 286 | 2.19 | 0.00 | 24.7 | N3 13%, O23 6%, N4 6% |
| down | 284 | 0.01 | 1.00 | 16.7 | Ag68 12%, Ag66 11%, Ag62 11% |
| down | 285 | 1.14 | 0.00 | 8.2 | O34 23%, O45 14%, N13 12% |

E_defect − E_perfect = −832.9986 − (−826.0454) = −6.953 eV.

With the second sampling of k the same atoms gave this.

```
   1 F= -.83295426E+03 E0= -.83295426E+03  d E =-.129592E-29  mag=     1.0000
```

There the difference is −832.9543 − (−825.9976) = −6.957 eV. The error bar is √(0.003² + 0.017²), which is rounded to 0.02 eV.

Against the pure elements, with E_F = 0, E_f = −6.953 − (−8.919) = 1.97 ± 0.02 eV. It becomes 1.97 − (−0.77) = 2.74 eV when O-rich and 1.97 − (0.06) = 1.91 eV when O-poor.

##### Charge −1

VASP printed this energy after each step of the relaxation, in eV, and then these last iterations.

```
   1 F= -.82646528E+03 E0= -.82646227E+03  d E =-.603580E-02
   1 F= -.82518711E+03 E0= -.82518711E+03  d E =-.825187E+03
   2 F= -.82743195E+03 E0= -.82743174E+03  d E =-.827432E+03
   3 F= -.82824283E+03 E0= -.82824283E+03  d E =-.828243E+03
   4 F= -.82698333E+03 E0= -.82698333E+03  d E =-.826983E+03
   5 F= -.82857261E+03 E0= -.82857261E+03  d E =-.828573E+03
   6 F= -.82263885E+03 E0= -.82263885E+03  d E =-.822639E+03
   7 F= -.82847435E+03 E0= -.82847435E+03  d E =-.828474E+03
   8 F= -.82871027E+03 E0= -.82871027E+03  d E =-.828710E+03
   9 F= -.82884048E+03 E0= -.82884048E+03  d E =-.828840E+03
  10 F= -.82849851E+03 E0= -.82849851E+03  d E =-.828499E+03
  11 F= -.82879816E+03 E0= -.82879816E+03  d E =-.828798E+03
  12 F= -.82889840E+03 E0= -.82889840E+03  d E =-.828898E+03
  13 F= -.82888594E+03 E0= -.82888594E+03  d E =-.828886E+03
  14 F= -.82863315E+03 E0= -.82863315E+03  d E =-.828633E+03
  15 F= -.82890208E+03 E0= -.82890208E+03  d E =-.828902E+03
  16 F= -.82846021E+03 E0= -.82846021E+03  d E =-.828460E+03
  17 F= -.82894854E+03 E0= -.82894854E+03  d E =-.828949E+03
  18 F= -.82887894E+03 E0= -.82887894E+03  d E =-.828879E+03
  19 F= -.82898214E+03 E0= -.82898214E+03  d E =-.828982E+03
  20 F= -.82897478E+03 E0= -.82897478E+03  d E =-.828975E+03
  21 F= -.82873075E+03 E0= -.82873075E+03  d E =-.828731E+03
  22 F= -.82900213E+03 E0= -.82900213E+03  d E =-.829002E+03
  23 F= -.82874869E+03 E0= -.82874869E+03  d E =-.828749E+03
  24 F= -.82900506E+03 E0= -.82900506E+03  d E =-.829005E+03
  25 F= -.82890002E+03 E0= -.82890002E+03  d E =-.828900E+03
  26 F= -.82902851E+03 E0= -.82902851E+03  d E =-.829029E+03
  27 F= -.82894018E+03 E0= -.82894018E+03  d E =-.828940E+03
  28 F= -.82903721E+03 E0= -.82903721E+03  d E =-.829037E+03
  29 F= -.82900868E+03 E0= -.82900868E+03  d E =-.829009E+03
  30 F= -.82904562E+03 E0= -.82904562E+03  d E =-.829046E+03
  31 F= -.82902058E+03 E0= -.82902058E+03  d E =-.829021E+03
  32 F= -.82905444E+03 E0= -.82905444E+03  d E =-.829054E+03
  33 F= -.82902393E+03 E0= -.82902393E+03  d E =-.829024E+03
  34 F= -.82906006E+03 E0= -.82906006E+03  d E =-.829060E+03
  35 F= -.82903346E+03 E0= -.82903346E+03  d E =-.829033E+03
  36 F= -.82906342E+03 E0= -.82906342E+03  d E =-.829063E+03
  37 F= -.82902978E+03 E0= -.82902978E+03  d E =-.829030E+03
  38 F= -.82906718E+03 E0= -.82906718E+03  d E =-.829067E+03
  39 F= -.82904709E+03 E0= -.82904709E+03  d E =-.829047E+03
  40 F= -.82906487E+03 E0= -.82906487E+03  d E =-.829065E+03
  41 F= -.82904839E+03 E0= -.82904839E+03  d E =-.829048E+03
  42 F= -.82904487E+03 E0= -.82904487E+03  d E =-.829045E+03
  43 F= -.82893340E+03 E0= -.82893340E+03  d E =-.828933E+03
   1 F= -.82904476E+03 E0= -.82904476E+03  d E =-.335040E-36
   1 F= -.82906716E+03 E0= -.82906716E+03  d E =-.357398E-32

       N       E                     dE             d eps       ncg     rms          rms(c)
...
DAV:   5    -0.829068485013E+03   -0.37309E-02   -0.25220E-01   792   0.143E+00    0.105E+00
DAV:   6    -0.829070127597E+03   -0.16426E-02   -0.49320E-02   720   0.718E-01    0.611E-01
DAV:   7    -0.829067514264E+03    0.26133E-02   -0.10518E-02   656   0.435E-01    0.291E-01
DAV:   8    -0.829067175585E+03    0.33868E-03   -0.77116E-03   776   0.298E-01    0.110E-01
DAV:   9    -0.829067163504E+03    0.12081E-04   -0.24715E-03   736   0.158E-01    0.105E-01
DAV:  10    -0.829067160305E+03    0.31988E-05   -0.26647E-04   336   0.590E-02
   1 F= -.82906716E+03 E0= -.82906716E+03  d E =-.357398E-32

  free  energy   TOTEN  =      -829.06716031 eV
  energy  without entropy=     -829.06716031  energy(sigma->0) =     -829.06716031
```

It has 6 electrons more than the nominal charges would give. It started from PET-MAD's structure, slightly shaken. In 46 steps F fell by 2.60 eV, E0 ended at −829.0672 eV, and the largest force ended at 0.185 eV/Å. Its electrons are even in number, and this run had no unpaired spins. The relaxation and the second sampling of k took 55 min of wall time on 16 CPU cores.

Its atoms are N 1 to 13, O 14 to 61, Ag 62 to 70 and In 71 to 79. These are the relaxed atoms nearest to the defect, and any others that moved far.

| Atom | From the defect (Å) | Offset x, y, z (Å) | Moved (Å) |
|---|---|---|---|
| N13 (the defect's) | 0.00 | 0.00 0.00 0.00 |  |
| N5 | 1.28 | 0.64 −1.07 −0.28 | 0.29 |
| O34 | 1.32 | 0.26 0.98 −0.84 | 0.86 |
| O45 | 2.22 | 0.39 −2.12 0.54 | 0.61 |
| O41 | 2.30 | 1.51 −1.24 −1.22 | 0.16 |
| O25 | 2.78 | −2.17 −1.18 −1.27 | 0.36 |
| N1 | 2.83 | −2.70 −0.80 −0.20 | 0.07 |
| O51 | 2.84 | −1.34 2.07 1.41 | 0.05 |
| Ag70 | 2.97 | −1.66 1.85 −1.63 | 0.57 |
| O18 | 3.06 | −3.03 0.40 −0.02 | 0.27 |
| O19 | 3.09 | 1.94 1.97 1.37 | 0.14 |
| Ag64 | 3.20 | 2.33 1.49 −1.61 | 0.20 |
| O33 | 3.21 | 0.34 0.01 3.20 | 0.13 |
| O39 | 3.42 | −0.97 0.11 −3.27 | 0.38 |
| In74 | 3.45 | 0.34 −1.99 2.80 | 0.37 |
| O48 | 3.71 | −0.64 3.66 0.09 | 0.34 |
| Ag65 | 4.18 | 2.27 −3.51 −0.01 | 0.32 |
| O55 | 4.39 | 3.09 −0.12 −3.11 | 0.36 |
| O37 | 5.06 | −2.40 3.94 −2.08 | 0.40 |
| O52 | 5.29 | 3.41 −3.36 −2.26 | 0.42 |
| Ag69 | 6.31 | −4.91 −2.18 −3.30 | 0.36 |

These pairs are much closer than any of their kind in the perfect crystal: N–N at 1.28 Å.

VASP's levels round the last filled one were these, in eV.

```
 k-point     1 :       0.1880    0.2700    0.1670
  band No.  band energies     occupation
    280       2.8265      2.00000
    281       2.8836      2.00000
    282       2.9502      2.00000
    283       3.0821      2.00000
    284       3.4759      2.00000
    285       3.8166      2.00000
    286       5.1351      0.00000
    287       5.2734      0.00000
    288       5.4169      0.00000
    289       5.5073      0.00000
    290       5.5563      0.00000
    291       5.5887      0.00000
```

The mean potential at the atoms differs from the perfect cell's so that −0.114 eV is added to each, and the perfect cell's highest filled level, 2.947 eV, is taken away. The shares are from VASP's projections on the atoms.

| Band | Level (eV) | Filling | Atoms spanned | Largest shares |
|---|---|---|---|---|
| 284 | 0.42 | 1.00 | 4.1 | O34 42%, Ag64 22%, N13 11% |
| 285 | 0.76 | 1.00 | 8.9 | O34 23%, O41 11%, Ag70 10% |
| 286 | 2.07 | 0.00 | 8.9 | N3 27%, O23 12%, O38 11% |

VASP's potentials at the atoms were these, in eV.

```
       1 -74.3596       2 -74.4298       3 -75.2414       4 -74.8882       5 -72.1816
       6 -74.5573       7 -74.8002       8 -74.9160       9 -74.4048      10 -74.2711
      11 -74.9836      12 -74.9048      13 -69.2376      14 -76.1908      15 -74.3717
      16 -76.9014      17 -74.4493      18 -76.3910      19 -76.8423      20 -76.4022
      21 -76.4220      22 -77.0067      23 -77.3116      24 -74.7935      25 -76.2946
      26 -76.8725      27 -74.6370      28 -77.1602      29 -76.3940      30 -76.3490
      31 -74.2712      32 -76.8656      33 -74.3472      34 -75.0433      35 -76.8753
      36 -76.4851      37 -76.6218      38 -77.2428      39 -76.8410      40 -74.4473
      41 -75.5019      42 -76.8499      43 -74.5449      44 -76.7135      45 -75.7978
      46 -76.4809      47 -74.3478      48 -76.8656      49 -74.4292      50 -76.5129
      51 -76.9114      52 -76.6562      53 -76.2956      54 -76.8130      55 -76.9974
      56 -74.6942      57 -76.3878      58 -76.8217      59 -74.7061      60 -76.9069
      61 -76.4313      62 -77.8599      63 -78.2233      64 -77.8907      65 -77.8468
      66 -78.0199      67 -78.4356      68 -78.0726      69 -78.1939      70 -78.0623
      71-102.1238      72-101.9946      73-101.9719      74-102.0051      75-101.9496
      76-102.0365      77-102.0888      78-102.0883      79-101.9954
```

The point-charge model gives +0.188 eV for the images. Beyond 5.08 Å the 34 far atoms' potentials differ from the model's by −0.081 V, with a scatter of 0.125 V. So E_corr = 0.188 − (−1)(−0.081) = +0.107 eV.

E_defect − E_perfect = −829.0672 − (−826.0454) = −3.022 eV.

With the second sampling of k the same atoms gave this.

```
   1 F= -.82904381E+03 E0= -.82904381E+03  d E =-.341056E-39
```

There the difference is −829.0438 − (−825.9976) = −3.046 eV. The error bar is √(0.024² + 0.125² + 0.006²), which is rounded to 0.13 eV.

Against the pure elements, with E_F = 0, E_f = −3.022 + (0.107) − (−8.919) + (−1)(2.064) = 3.94 ± 0.13 eV. It becomes 3.94 − (−0.77) = 4.71 eV when O-rich and 3.94 − (0.06) = 3.88 eV when O-poor.

##### Its transition levels

Its lowest states cross where E_F = (3.94 − (1.97))/1 = 1.97 eV, from 0 to −1. This leaves out charge +5, for which no run reached a usable energy, and which could add a level or replace one.

#### The N-on-In antisite, on site In2

##### Charge +2

VASP printed this energy after each step of the relaxation, in eV, and then these last iterations.

```
   1 F= -.80630127E+03 E0= -.80629108E+03  d E =-.203775E-01
   1 F= -.80756826E+03 E0= -.80755738E+03  d E =-.807568E+03
   2 F= -.80892480E+03 E0= -.80891786E+03  d E =-.808925E+03
   3 F= -.81035157E+03 E0= -.81035066E+03  d E =-.810352E+03
   4 F= -.80911986E+03 E0= -.80911986E+03  d E =-.809120E+03
   5 F= -.81085072E+03 E0= -.81085072E+03  d E =-.810851E+03
   6 F= -.80951960E+03 E0= -.80951960E+03  d E =-.809520E+03
   7 F= -.81124581E+03 E0= -.81124581E+03  d E =-.811246E+03
   8 F= -.81178061E+03 E0= -.81178061E+03  d E =-.811781E+03
   9 F= -.81161693E+03 E0= -.81161693E+03  d E =-.811617E+03
  10 F= -.81243576E+03 E0= -.81243576E+03  d E =-.812436E+03
  11 F= -.81278205E+03 E0= -.81278205E+03  d E =-.812782E+03
  12 F= -.81066643E+03 E0= -.81066643E+03  d E =-.810666E+03
  13 F= -.81315236E+03 E0= -.81315236E+03  d E =-.813152E+03
  14 F= -.81208441E+03 E0= -.81208441E+03  d E =-.812084E+03
  15 F= -.81345884E+03 E0= -.81345884E+03  d E =-.813459E+03
  16 F= -.81216487E+03 E0= -.81216487E+03  d E =-.812165E+03
  17 F= -.81366355E+03 E0= -.81366355E+03  d E =-.813664E+03
  18 F= -.81289861E+03 E0= -.81289861E+03  d E =-.812899E+03
  19 F= -.81380739E+03 E0= -.81380739E+03  d E =-.813807E+03
  20 F= -.81318347E+03 E0= -.81318347E+03  d E =-.813183E+03
  21 F= -.81385608E+03 E0= -.81385608E+03  d E =-.813856E+03
  22 F= -.81331299E+03 E0= -.81331299E+03  d E =-.813313E+03
  23 F= -.81392077E+03 E0= -.81392077E+03  d E =-.813921E+03
  24 F= -.81334469E+03 E0= -.81334469E+03  d E =-.813345E+03
  25 F= -.81397829E+03 E0= -.81397829E+03  d E =-.813978E+03
  26 F= -.81350594E+03 E0= -.81350594E+03  d E =-.813506E+03
  27 F= -.81403343E+03 E0= -.81403343E+03  d E =-.814033E+03
  28 F= -.81345073E+03 E0= -.81345073E+03  d E =-.813451E+03
  29 F= -.81406931E+03 E0= -.81406931E+03  d E =-.814069E+03
  30 F= -.81359339E+03 E0= -.81359339E+03  d E =-.813593E+03
  31 F= -.81412235E+03 E0= -.81412235E+03  d E =-.814122E+03
  32 F= -.81373896E+03 E0= -.81373896E+03  d E =-.813739E+03
  33 F= -.81417454E+03 E0= -.81417454E+03  d E =-.814175E+03
  34 F= -.81402950E+03 E0= -.81402950E+03  d E =-.814029E+03
  35 F= -.81421228E+03 E0= -.81421228E+03  d E =-.814212E+03
  36 F= -.81416383E+03 E0= -.81416383E+03  d E =-.814164E+03
  37 F= -.81424116E+03 E0= -.81424116E+03  d E =-.814241E+03
  38 F= -.81423385E+03 E0= -.81423385E+03  d E =-.814234E+03
  39 F= -.81410126E+03 E0= -.81410126E+03  d E =-.814101E+03
  40 F= -.81426633E+03 E0= -.81426633E+03  d E =-.814266E+03
  41 F= -.81408739E+03 E0= -.81408739E+03  d E =-.814087E+03
  42 F= -.81428782E+03 E0= -.81428782E+03  d E =-.814288E+03
  43 F= -.81425882E+03 E0= -.81425882E+03  d E =-.814259E+03
  44 F= -.81430332E+03 E0= -.81430332E+03  d E =-.814303E+03
  45 F= -.81431120E+03 E0= -.81431120E+03  d E =-.814311E+03
  46 F= -.81426540E+03 E0= -.81426540E+03  d E =-.814265E+03
  47 F= -.81431932E+03 E0= -.81431932E+03  d E =-.814319E+03
  48 F= -.81432214E+03 E0= -.81432214E+03  d E =-.814322E+03
  49 F= -.81429520E+03 E0= -.81429520E+03  d E =-.814295E+03
  50 F= -.81433144E+03 E0= -.81433144E+03  d E =-.814331E+03
  51 F= -.81433737E+03 E0= -.81433737E+03  d E =-.814337E+03
  52 F= -.81430798E+03 E0= -.81430798E+03  d E =-.814308E+03
  53 F= -.81434653E+03 E0= -.81434653E+03  d E =-.814347E+03
  54 F= -.81435344E+03 E0= -.81435344E+03  d E =-.814353E+03
  55 F= -.81430837E+03 E0= -.81430837E+03  d E =-.814308E+03
  56 F= -.81436033E+03 E0= -.81436033E+03  d E =-.814360E+03
  57 F= -.81435248E+03 E0= -.81435248E+03  d E =-.814352E+03
  58 F= -.81434527E+03 E0= -.81434527E+03  d E =-.814345E+03
  59 F= -.81430619E+03 E0= -.81430619E+03  d E =-.814306E+03
   1 F= -.81434524E+03 E0= -.81434524E+03  d E =-.395182E-29
   1 F= -.81436026E+03 E0= -.81436026E+03  d E =-.124275E-22

       N       E                     dE             d eps       ncg     rms          rms(c)
...
DAV:   5    -0.814381000726E+03   -0.44341E-01   -0.12439E+00   664   0.291E+00    0.206E+00
DAV:   6    -0.814373483831E+03    0.75169E-02   -0.20859E-01   880   0.167E+00    0.131E+00
DAV:   7    -0.814362042979E+03    0.11441E-01   -0.54971E-02   672   0.780E-01    0.642E-01
DAV:   8    -0.814360192767E+03    0.18502E-02   -0.30926E-02   824   0.542E-01    0.298E-01
DAV:   9    -0.814360229702E+03   -0.36935E-04   -0.57234E-03   640   0.237E-01    0.240E-01
DAV:  10    -0.814360258915E+03   -0.29213E-04   -0.14280E-03   648   0.166E-01
   1 F= -.81436026E+03 E0= -.81436026E+03  d E =-.124275E-22

  free  energy   TOTEN  =      -814.36025891 eV
  energy  without entropy=     -814.36025891  energy(sigma->0) =     -814.36025891
```

At this charge every ion could keep its nominal one. It started from the perfect crystal's positions, slightly shaken. In 62 steps F fell by 8.06 eV, E0 ended at −814.3603 eV, and the largest force ended at 0.481 eV/Å. Its electrons are even in number, and this run had no unpaired spins. The relaxation and the second sampling of k took 64 min of wall time on 16 CPU cores.

Its atoms are N 1 to 13, O 14 to 61, Ag 62 to 70 and In 71 to 78. These are the relaxed atoms nearest to the defect, and any others that moved far.

| Atom | From the defect (Å) | Offset x, y, z (Å) | Moved (Å) |
|---|---|---|---|
| N13 (the defect's) | 0.00 | 0.00 0.00 0.00 | 0.57 |
| O56 | 1.26 | −1.06 0.65 0.18 | 1.01 |
| O47 | 1.26 | −0.02 −1.21 −0.38 | 0.43 |
| O24 | 1.27 | 1.10 0.59 0.23 | 0.93 |
| O14 | 2.62 | 0.14 −1.01 2.42 | 0.49 |
| O58 | 3.04 | −1.94 −0.07 −2.34 | 0.18 |
| O59 | 3.05 | 0.05 2.12 −2.20 | 0.40 |
| O26 | 3.05 | 1.89 −0.10 −2.40 | 0.28 |
| Ag63 | 3.21 | 1.06 1.87 2.39 | 0.17 |
| In72 | 3.36 | 3.31 0.28 −0.48 | 0.12 |
| In75 | 3.40 | −3.38 0.30 −0.20 | 0.23 |
| O46 | 3.52 | −2.86 0.08 2.06 | 0.75 |
| N10 | 3.53 | −0.46 −0.66 3.43 | 0.19 |
| In73 | 3.58 | 1.73 −3.04 −0.74 | 0.24 |
| O30 | 3.83 | 3.22 −0.76 1.94 | 0.47 |
| In77 | 3.84 | −1.61 3.08 −1.64 | 0.49 |
| In71 | 4.10 | 1.69 3.22 −1.89 | 0.72 |
| O43 | 4.13 | −3.32 2.09 −1.29 | 0.52 |
| O27 | 4.21 | 3.33 2.13 −1.45 | 0.38 |
| O53 | 4.52 | −1.18 −1.45 4.12 | 0.40 |
| O36 | 4.54 | 2.74 0.66 3.56 | 0.34 |
| O48 | 4.64 | −1.44 −0.70 −4.35 | 0.57 |
| N6 | 4.76 | −3.72 −0.32 2.96 | 0.42 |
| O37 | 5.30 | −4.17 −1.46 2.92 | 0.90 |

VASP's levels round the last filled one were these, in eV.

```
 k-point     1 :       0.1880    0.2700    0.1670
  band No.  band energies     occupation
    272       2.4414      2.00000
    273       2.5243      2.00000
    274       2.6178      2.00000
    275       2.7069      2.00000
    276       2.7460      2.00000
    277       2.8064      2.00000
    278       4.7759      0.00000
    279       4.9857      0.00000
    280       5.1536      0.00000
    281       5.1784      0.00000
    282       5.2547      0.00000
    283       5.3289      0.00000
```

The mean potential at the atoms differs from the perfect cell's so that +0.320 eV is added to each, and the perfect cell's highest filled level, 2.947 eV, is taken away. The shares are from VASP's projections on the atoms.

| Band | Level (eV) | Filling | Atoms spanned | Largest shares |
|---|---|---|---|---|
| 276 | 0.12 | 1.00 | 4 | Ag68 48%, O59 8%, Ag66 7% |
| 277 | 0.18 | 1.00 | 12.2 | Ag66 17%, Ag67 16%, Ag62 9% |
| 278 | 2.15 | 0.00 | 24.9 | N13 13%, O47 6%, O56 5% |

VASP's potentials at the atoms were these, in eV.

```
       1 -74.8813       2 -74.4675       3 -75.0939       4 -74.9197       5 -74.4399
       6 -74.8201       7 -75.1325       8 -75.1472       9 -74.7081      10 -74.4202
      11 -75.0589      12 -75.0844      13 -75.5804      14 -76.3590      15 -74.7135
      16 -76.9376      17 -74.7972      18 -76.8728      19 -76.9205      20 -76.5448
      21 -76.5346      22 -77.1377      23 -77.3121      24 -77.5792      25 -76.8988
      26 -76.8308      27 -75.0846      28 -77.0980      29 -77.2105      30 -76.4562
      31 -74.7957      32 -77.2237      33 -75.1045      34 -76.4399      35 -77.1253
      36 -76.6391      37 -76.9037      38 -77.1215      39 -77.1524      40 -74.8790
      41 -76.4479      42 -77.0896      43 -75.2312      44 -77.1364      45 -76.5309
      46 -77.0067      47 -77.6383      48 -77.1217      49 -74.7533      50 -76.7610
      51 -77.1647      52 -76.9553      53 -76.5064      54 -77.1845      55 -77.1453
      56 -77.5371      57 -76.7804      58 -76.9932      59 -74.6945      60 -76.9354
      61 -76.7118      62 -78.2668      63 -78.5211      64 -78.1789      65 -78.3599
      66 -78.2209      67 -78.3137      68 -78.0478      69 -78.6508      70 -78.6442
      71-102.2117      72-102.5902      73-102.5311      74-102.5468      75-102.6295
      76-102.0893      77-102.2646      78-102.5379
```

The point-charge model gives +0.753 eV for the images. Beyond 5.08 Å the 37 far atoms' potentials differ from the model's by +0.365 V, with a scatter of 0.181 V. So E_corr = 0.753 − (+2)(0.365) = +0.023 eV.

E_defect − E_perfect = −814.3603 − (−826.0454) = 11.685 eV.

With the second sampling of k the same atoms gave this.

```
   1 F= -.81431586E+03 E0= -.81431586E+03  d E =-.994886E-34
```

There the difference is −814.3159 − (−825.9976) = 11.682 eV. The error bar is √(0.003² + 0.362² + 0.043²), which is rounded to 0.37 eV.

Against the pure elements, with E_F = 0, E_f = 11.685 + (0.023) + (−22.216) − (−8.919) + (+2)(2.064) = 2.54 ± 0.37 eV. It becomes 2.54 + (−4.80) − (−0.77) = −1.49 eV when O-rich and 2.54 + (−4.30) − (0.06) = −1.82 eV when O-poor.

##### Charge +1

VASP printed this energy after each step of the relaxation, in eV, and then these last iterations.

```
   1 F= -.80352795E+03 E0= -.80352384E+03  d E =-.822075E-02  mag=    -1.0029
   1 F= -.80453303E+03 E0= -.80452861E+03  d E =-.804533E+03  mag=    -1.0002
   2 F= -.80590471E+03 E0= -.80590257E+03  d E =-.805905E+03  mag=    -1.0001
   3 F= -.80614753E+03 E0= -.80614753E+03  d E =-.806148E+03  mag=    -1.0001
   4 F= -.80731730E+03 E0= -.80731730E+03  d E =-.807317E+03  mag=    -1.0000
   5 F= -.80737351E+03 E0= -.80737351E+03  d E =-.807374E+03  mag=    -1.0002
   6 F= -.80734125E+03 E0= -.80734125E+03  d E =-.807341E+03  mag=    -1.0000
   7 F= -.80821597E+03 E0= -.80821597E+03  d E =-.808216E+03  mag=    -1.0000
   8 F= -.80854653E+03 E0= -.80854653E+03  d E =-.808547E+03  mag=    -1.0000
   9 F= -.80629029E+03 E0= -.80629029E+03  d E =-.806290E+03  mag=    -1.0000
  10 F= -.80874677E+03 E0= -.80874677E+03  d E =-.808747E+03  mag=    -1.0000
  11 F= -.80877098E+03 E0= -.80877098E+03  d E =-.808771E+03  mag=    -1.0000
  12 F= -.80766235E+03 E0= -.80766235E+03  d E =-.807662E+03  mag=    -1.0001
  13 F= -.80901818E+03 E0= -.80901818E+03  d E =-.809018E+03  mag=    -1.0000
  14 F= -.80745348E+03 E0= -.80745348E+03  d E =-.807453E+03  mag=    -1.0000
  15 F= -.80928629E+03 E0= -.80928629E+03  d E =-.809286E+03  mag=    -1.0000
  16 F= -.80931369E+03 E0= -.80931369E+03  d E =-.809314E+03  mag=    -1.0000
  17 F= -.80802660E+03 E0= -.80802660E+03  d E =-.808027E+03  mag=    -1.0000
  18 F= -.80953449E+03 E0= -.80953449E+03  d E =-.809534E+03  mag=    -1.0000
  19 F= -.80844958E+03 E0= -.80844958E+03  d E =-.808450E+03  mag=    -1.0000
  20 F= -.80968139E+03 E0= -.80968139E+03  d E =-.809681E+03  mag=    -1.0000
  21 F= -.80944192E+03 E0= -.80944192E+03  d E =-.809442E+03  mag=    -1.0000
  22 F= -.80977758E+03 E0= -.80977758E+03  d E =-.809778E+03  mag=    -1.0000
  23 F= -.80970330E+03 E0= -.80970330E+03  d E =-.809703E+03  mag=    -1.0000
  24 F= -.80986636E+03 E0= -.80986636E+03  d E =-.809866E+03  mag=    -1.0000
  25 F= -.80981571E+03 E0= -.80981571E+03  d E =-.809816E+03  mag=    -1.0000
  26 F= -.80993240E+03 E0= -.80993240E+03  d E =-.809932E+03  mag=    -1.0000
  27 F= -.80984722E+03 E0= -.80984722E+03  d E =-.809847E+03  mag=    -1.0000
  28 F= -.80997986E+03 E0= -.80997986E+03  d E =-.809980E+03  mag=    -1.0000
  29 F= -.80990068E+03 E0= -.80990068E+03  d E =-.809901E+03  mag=    -1.0000
  30 F= -.81002033E+03 E0= -.81002033E+03  d E =-.810020E+03  mag=    -1.0000
  31 F= -.80993520E+03 E0= -.80993520E+03  d E =-.809935E+03  mag=    -1.0000
  32 F= -.81004748E+03 E0= -.81004748E+03  d E =-.810047E+03  mag=    -1.0000
  33 F= -.80995922E+03 E0= -.80995922E+03  d E =-.809959E+03  mag=    -1.0000
  34 F= -.81006927E+03 E0= -.81006927E+03  d E =-.810069E+03  mag=    -1.0000
  35 F= -.81002480E+03 E0= -.81002480E+03  d E =-.810025E+03  mag=    -1.0000
  36 F= -.81008516E+03 E0= -.81008516E+03  d E =-.810085E+03  mag=    -1.0000
  37 F= -.81007073E+03 E0= -.81007073E+03  d E =-.810071E+03  mag=    -1.0000
  38 F= -.81004810E+03 E0= -.81004810E+03  d E =-.810048E+03  mag=    -1.0000
  39 F= -.81009422E+03 E0= -.81009422E+03  d E =-.810094E+03  mag=    -1.0000
  40 F= -.80998437E+03 E0= -.80998437E+03  d E =-.809984E+03  mag=    -1.0000
  41 F= -.81010693E+03 E0= -.81010693E+03  d E =-.810107E+03  mag=    -1.0000
  42 F= -.81009922E+03 E0= -.81009922E+03  d E =-.810099E+03  mag=    -1.0000
  43 F= -.81009277E+03 E0= -.81009277E+03  d E =-.810093E+03  mag=    -1.0000
  44 F= -.81004672E+03 E0= -.81004672E+03  d E =-.810047E+03  mag=    -1.0000
  45 F= -.81011299E+03 E0= -.81011299E+03  d E =-.810113E+03  mag=    -1.0000
  46 F= -.81006588E+03 E0= -.81006588E+03  d E =-.810066E+03  mag=    -1.0000
  47 F= -.81012381E+03 E0= -.81012381E+03  d E =-.810124E+03  mag=    -1.0000
  48 F= -.81010932E+03 E0= -.81010932E+03  d E =-.810109E+03  mag=    -1.0000
  49 F= -.81010339E+03 E0= -.81010339E+03  d E =-.810103E+03  mag=    -1.0000
  50 F= -.81007395E+03 E0= -.81007395E+03  d E =-.810074E+03  mag=    -1.0000
  51 F= -.81011935E+03 E0= -.81011935E+03  d E =-.810119E+03  mag=    -1.0000
  52 F= -.81006013E+03 E0= -.81006013E+03  d E =-.810060E+03  mag=    -1.0000
  53 F= -.81013099E+03 E0= -.81013099E+03  d E =-.810131E+03  mag=    -1.0000
  54 F= -.81012147E+03 E0= -.81012147E+03  d E =-.810121E+03  mag=    -1.0000
  55 F= -.81011476E+03 E0= -.81011476E+03  d E =-.810115E+03  mag=    -1.0000
  56 F= -.81006854E+03 E0= -.81006854E+03  d E =-.810069E+03  mag=    -1.0000
  57 F= -.81013439E+03 E0= -.81013439E+03  d E =-.810134E+03  mag=    -1.0000
  58 F= -.81006282E+03 E0= -.81006282E+03  d E =-.810063E+03  mag=    -1.0000
  59 F= -.81014247E+03 E0= -.81014247E+03  d E =-.810142E+03  mag=    -1.0000
   1 F= -.81014237E+03 E0= -.81014237E+03  d E =-.218617E-09  mag=    -1.0000

       N       E                     dE             d eps       ncg     rms          rms(c)
DAV:   1    -0.810142555228E+03   -0.81014E+03   -0.19790E-03  1456   0.188E-01    0.116E-01
DAV:   2    -0.810142591867E+03   -0.36639E-04   -0.44500E-03  1376   0.173E-01    0.265E-01
DAV:   3    -0.810142344613E+03    0.24725E-03   -0.23902E-03   808   0.116E-01    0.341E-02
DAV:   4    -0.810142373105E+03   -0.28492E-04   -0.16597E-04   616   0.495E-02
   1 F= -.81014237E+03 E0= -.81014237E+03  d E =-.218617E-09  mag=    -1.0000

  free  energy   TOTEN  =      -810.14237310 eV
  energy  without entropy=     -810.14237310  energy(sigma->0) =     -810.14237310
```

It started from the perfect crystal's positions, with the bonds round one or two ions bent to hold the extra charge, slightly shaken. In 61 steps F fell by 6.61 eV, E0 ended at −810.1424 eV, and the largest force ended at 0.154 eV/Å. The relaxation hadn't ended, with about 0.09 eV still to gain, so the energy is an upper bound. The cell's moment is −1.00 μB. The relaxation and the second sampling of k took 70 min of wall time on 16 CPU cores.

Its atoms are N 1 to 13, O 14 to 61, Ag 62 to 70 and In 71 to 78. These are the relaxed atoms nearest to the defect, and any others that moved far or hold much spin, with the moments that VASP found in their spheres.

| Atom | From the defect (Å) | Offset x, y, z (Å) | Moved (Å) | Moment (μB) |
|---|---|---|---|---|
| N13 (the defect's) | 0.00 | 0.00 0.00 0.00 | 0.74 | −0.01 |
| O56 | 1.24 | −1.02 0.68 0.20 | 1.05 | 0.00 |
| O47 | 1.29 | −0.19 −1.22 −0.39 | 0.32 | 0.00 |
| O14 | 2.58 | 0.57 −0.46 2.47 | 0.29 | 0.00 |
| O26 | 2.83 | 1.85 0.20 −2.13 | 0.19 | 0.00 |
| O24 | 2.88 | 2.01 1.95 0.67 | 0.51 | −0.17 |
| O58 | 3.05 | −1.88 0.27 −2.39 | 0.40 | 0.00 |
| O59 | 3.21 | 0.15 2.41 −2.11 | 0.36 | −0.05 |
| In73 | 3.24 | 1.68 −2.66 −0.77 | 0.14 | 0.00 |
| In75 | 3.31 | −3.26 0.51 −0.29 | 0.13 | 0.00 |
| N10 | 3.42 | −0.21 −0.27 3.40 | 0.08 | 0.00 |
| In72 | 3.43 | 3.37 0.62 −0.11 | 0.32 | 0.01 |
| In78 | 3.44 | −1.85 −2.80 −0.77 | 0.29 | 0.00 |
| N12 | 3.46 | −1.41 −0.64 −3.10 | 0.24 | 0.00 |
| O46 | 3.49 | −2.79 0.04 2.11 | 0.45 | 0.00 |
| O22 | 3.64 | 1.37 −3.04 1.47 | 0.38 | 0.00 |
| Ag63 | 3.70 | 1.36 2.18 2.67 | 0.13 | −0.18 |
| O28 | 3.72 | −0.29 3.67 0.56 | 0.63 | 0.00 |
| In77 | 4.12 | −1.50 3.45 −1.67 | 0.56 | 0.00 |
| O43 | 4.15 | −3.16 2.37 −1.26 | 0.49 | 0.00 |
| Ag69 | 4.26 | −2.47 2.34 2.56 | 0.54 | 0.00 |
| Ag68 | 4.63 | 0.42 1.84 −4.22 | 0.30 | −0.18 |
| N3 | 4.75 | −0.39 4.48 1.52 | 0.43 | 0.00 |
| O23 | 4.89 | −0.70 4.04 2.67 | 0.37 | 0.00 |
| O21 | 5.03 | 2.64 −1.58 3.98 | 0.31 | 0.00 |

VASP's levels round the last filled one were these, in eV.

```
 spin component 1
 k-point     1 :       0.1880    0.2700    0.1670
  band No.  band energies     occupation
    272       2.3638      1.00000
    273       2.4177      1.00000
    274       2.4536      1.00000
    275       2.4897      1.00000
    276       2.6362      1.00000
    277       2.7954      1.00000
    278       2.9639      0.00000
    279       4.9554      0.00000
    280       5.0108      0.00000
    281       5.1052      0.00000
    282       5.1659      0.00000
    283       5.2955      0.00000
 spin component 2
 k-point     1 :       0.1880    0.2700    0.1670
  band No.  band energies     occupation
    273       2.3466      1.00000
    274       2.3936      1.00000
    275       2.4550      1.00000
    276       2.4870      1.00000
    277       2.5585      1.00000
    278       2.6456      1.00000
    279       4.9438      0.00000
    280       5.0062      0.00000
    281       5.0981      0.00000
    282       5.1610      0.00000
    283       5.2907      0.00000
    284       5.3295      0.00000
```

The mean potential at the atoms differs from the perfect cell's so that +0.322 eV is added to each, and the perfect cell's highest filled level, 2.947 eV, is taken away. The shares are from VASP's projections on the atoms.

| Spin | Band | Level (eV) | Filling | Atoms spanned | Largest shares |
|---|---|---|---|---|---|
| up | 277 | 0.17 | 1.00 | 8 | Ag62 23%, Ag68 23%, O27 7% |
| up | 278 | 0.34 | 0.00 | 8.1 | Ag68 21%, Ag63 20%, O24 14% |
| down | 278 | 0.02 | 1.00 | 8.4 | Ag62 30%, O36 8%, O27 7% |
| down | 279 | 2.32 | 0.00 | 38.8 | N3 8%, In75 4%, N7 4% |

The defect, or an ion beside it, has taken one or more electrons from the host, each of which leaves a hole. The orbital that holds the hole, or part of it, spans 8.1 atoms and lies near the valence band's edge, so the hole has gone to the band. From this start the defect doesn't localise that carrier, so this isn't counted as a charge state of its own. The carrier is taken as free, which leaves out any weaker binding.

##### Charge 0

VASP printed this energy after each step of the relaxation, in eV, and then these last iterations.

```
   1 F= -.80647123E+03 E0= -.80647123E+03  d E =-.312510E-20
   1 F= -.80331580E+03 E0= -.80331580E+03  d E =-.803316E+03
   2 F= -.80632107E+03 E0= -.80632107E+03  d E =-.806321E+03
   3 F= -.80663284E+03 E0= -.80663284E+03  d E =-.806633E+03
   4 F= -.80665411E+03 E0= -.80665411E+03  d E =-.806654E+03
   5 F= -.80561059E+03 E0= -.80561059E+03  d E =-.805611E+03
   6 F= -.80675791E+03 E0= -.80675791E+03  d E =-.806758E+03
   7 F= -.80532463E+03 E0= -.80532463E+03  d E =-.805325E+03
   8 F= -.80673978E+03 E0= -.80673978E+03  d E =-.806740E+03
   9 F= -.80615484E+03 E0= -.80615484E+03  d E =-.806155E+03
  10 F= -.80686813E+03 E0= -.80686813E+03  d E =-.806868E+03
  11 F= -.80622026E+03 E0= -.80622026E+03  d E =-.806220E+03
  12 F= -.80689726E+03 E0= -.80689726E+03  d E =-.806897E+03
  13 F= -.80660627E+03 E0= -.80660627E+03  d E =-.806606E+03
  14 F= -.80698282E+03 E0= -.80698282E+03  d E =-.806983E+03
  15 F= -.80671829E+03 E0= -.80671829E+03  d E =-.806718E+03
  16 F= -.80699668E+03 E0= -.80699668E+03  d E =-.806997E+03
  17 F= -.80686720E+03 E0= -.80686720E+03  d E =-.806867E+03
  18 F= -.80703596E+03 E0= -.80703596E+03  d E =-.807036E+03
  19 F= -.80683795E+03 E0= -.80683795E+03  d E =-.806838E+03
  20 F= -.80705729E+03 E0= -.80705729E+03  d E =-.807057E+03
  21 F= -.80696464E+03 E0= -.80696464E+03  d E =-.806965E+03
  22 F= -.80707708E+03 E0= -.80707708E+03  d E =-.807077E+03
  23 F= -.80703644E+03 E0= -.80703644E+03  d E =-.807036E+03
  24 F= -.80709962E+03 E0= -.80709962E+03  d E =-.807100E+03
  25 F= -.80707421E+03 E0= -.80707421E+03  d E =-.807074E+03
  26 F= -.80711857E+03 E0= -.80711857E+03  d E =-.807119E+03
  27 F= -.80713414E+03 E0= -.80713414E+03  d E =-.807134E+03
  28 F= -.80708249E+03 E0= -.80708249E+03  d E =-.807082E+03
  29 F= -.80715107E+03 E0= -.80715107E+03  d E =-.807151E+03
  30 F= -.80714998E+03 E0= -.80714998E+03  d E =-.807150E+03
  31 F= -.80711510E+03 E0= -.80711510E+03  d E =-.807115E+03
  32 F= -.80717110E+03 E0= -.80717110E+03  d E =-.807171E+03
  33 F= -.80708487E+03 E0= -.80708487E+03  d E =-.807085E+03
  34 F= -.80719208E+03 E0= -.80719208E+03  d E =-.807192E+03
  35 F= -.80718088E+03 E0= -.80718088E+03  d E =-.807181E+03
  36 F= -.80710103E+03 E0= -.80710103E+03  d E =-.807101E+03
  37 F= -.80721058E+03 E0= -.80721058E+03  d E =-.807211E+03
  38 F= -.80715827E+03 E0= -.80715827E+03  d E =-.807158E+03
  39 F= -.80721556E+03 E0= -.80721556E+03  d E =-.807216E+03
  40 F= -.80721136E+03 E0= -.80721136E+03  d E =-.807211E+03
  41 F= -.80715905E+03 E0= -.80715905E+03  d E =-.807159E+03
  42 F= -.80722734E+03 E0= -.80722734E+03  d E =-.807227E+03
  43 F= -.80721136E+03 E0= -.80721136E+03  d E =-.807211E+03
  44 F= -.80716549E+03 E0= -.80716549E+03  d E =-.807165E+03
  45 F= -.80721746E+03 E0= -.80721746E+03  d E =-.807217E+03
  46 F= -.80711385E+03 E0= -.80711385E+03  d E =-.807114E+03
  47 F= -.80722748E+03 E0= -.80722748E+03  d E =-.807227E+03
  48 F= -.80716353E+03 E0= -.80716353E+03  d E =-.807164E+03
  49 F= -.80724177E+03 E0= -.80724177E+03  d E =-.807242E+03
  50 F= -.80719537E+03 E0= -.80719537E+03  d E =-.807195E+03
  51 F= -.80725226E+03 E0= -.80725226E+03  d E =-.807252E+03
  52 F= -.80725191E+03 E0= -.80725191E+03  d E =-.807252E+03
  53 F= -.80722622E+03 E0= -.80722622E+03  d E =-.807226E+03
  54 F= -.80724832E+03 E0= -.80724832E+03  d E =-.807248E+03
  55 F= -.80722460E+03 E0= -.80722460E+03  d E =-.807225E+03
  56 F= -.80726075E+03 E0= -.80726075E+03  d E =-.807261E+03
  57 F= -.80722843E+03 E0= -.80722843E+03  d E =-.807228E+03
  58 F= -.80726566E+03 E0= -.80726566E+03  d E =-.807266E+03
  59 F= -.80726475E+03 E0= -.80726475E+03  d E =-.807265E+03
   1 F= -.80726472E+03 E0= -.80726472E+03  d E =-.274619E-17

       N       E                     dE             d eps       ncg     rms          rms(c)
DAV:   1    -0.807264741704E+03   -0.80726E+03   -0.22460E-04   312   0.895E-02    0.263E-02
DAV:   2    -0.807264730874E+03    0.10830E-04   -0.12074E-04   300   0.596E-02    0.134E-02
DAV:   3    -0.807264724865E+03    0.60089E-05   -0.38037E-05   292   0.242E-02    0.805E-03
DAV:   4    -0.807264724902E+03   -0.36576E-07   -0.15873E-05   292   0.231E-02
   1 F= -.80726472E+03 E0= -.80726472E+03  d E =-.274619E-17

  free  energy   TOTEN  =      -807.26472490 eV
  energy  without entropy=     -807.26472490  energy(sigma->0) =     -807.26472490
```

It has 2 electrons more than the nominal charges would give. It started from PET-MAD's structure, slightly shaken. In 61 steps F fell by 0.79 eV, E0 ended at −807.2647 eV, and the largest force ended at 0.252 eV/Å. The relaxation hadn't ended, with about 0.07 eV still to gain, so the energy is an upper bound. Its electrons are even in number, and this run had no unpaired spins. The relaxation and the second sampling of k took 37 min of wall time on 16 CPU cores.

Its atoms are N 1 to 13, O 14 to 61, Ag 62 to 70 and In 71 to 78. These are the relaxed atoms nearest to the defect, and any others that moved far.

| Atom | From the defect (Å) | Offset x, y, z (Å) | Moved (Å) |
|---|---|---|---|
| N13 (the defect's) | 0.00 | 0.00 0.00 0.00 | 0.74 |
| O56 | 1.24 | −1.02 0.68 0.20 | 1.10 |
| O47 | 1.30 | −0.20 −1.23 −0.35 | 0.27 |
| O14 | 2.59 | 0.44 −0.39 2.52 | 0.25 |
| O26 | 2.81 | 1.81 0.19 −2.13 | 0.14 |
| O24 | 2.88 | 2.01 1.91 0.78 | 0.53 |
| O58 | 3.03 | −1.94 0.26 −2.31 | 0.40 |
| In73 | 3.24 | 1.67 −2.67 −0.75 | 0.14 |
| O59 | 3.26 | 0.24 2.52 −2.05 | 0.38 |
| In75 | 3.31 | −3.27 0.51 −0.22 | 0.16 |
| In72 | 3.41 | 3.35 0.63 −0.06 | 0.33 |
| In78 | 3.43 | −1.86 −2.79 −0.74 | 0.28 |
| O46 | 3.49 | −2.76 0.03 2.13 | 0.45 |
| N12 | 3.49 | −1.52 −0.65 −3.07 | 0.27 |
| O22 | 3.69 | 1.38 −3.07 1.51 | 0.31 |
| In71 | 3.71 | 1.73 3.18 −0.83 | 0.34 |
| O28 | 3.76 | −0.32 3.69 0.62 | 0.62 |
| In77 | 4.07 | −1.48 3.42 −1.62 | 0.54 |
| O43 | 4.11 | −3.14 2.38 −1.19 | 0.53 |
| Ag69 | 4.17 | −2.32 2.28 2.61 | 0.33 |
| O48 | 4.27 | −0.95 −0.33 −4.15 | 0.34 |
| Ag68 | 4.59 | 0.56 1.94 −4.12 | 0.47 |
| N3 | 4.81 | −0.47 4.53 1.55 | 0.45 |
| O23 | 4.99 | −0.87 4.12 2.68 | 0.36 |

VASP's levels round the last filled one were these, in eV.

```
 k-point     1 :       0.1880    0.2700    0.1670
  band No.  band energies     occupation
    273       2.5087      2.00000
    274       2.5532      2.00000
    275       2.6694      2.00000
    276       2.7253      2.00000
    277       2.9075      2.00000
    278       3.1351      2.00000
    279       4.9377      0.00000
    280       4.9893      0.00000
    281       5.0815      0.00000
    282       5.1085      0.00000
    283       5.2404      0.00000
    284       5.2792      0.00000
```

The mean potential at the atoms differs from the perfect cell's so that +0.298 eV is added to each, and the perfect cell's highest filled level, 2.947 eV, is taken away. The shares are from VASP's projections on the atoms.

| Band | Level (eV) | Filling | Atoms spanned | Largest shares |
|---|---|---|---|---|
| 277 | 0.26 | 1.00 | 6.1 | Ag68 35%, Ag63 12%, O24 10% |
| 278 | 0.49 | 1.00 | 4.3 | Ag63 45%, O24 12%, Ag62 7% |
| 279 | 2.29 | 0.00 | 38.2 | N3 8%, N13 6%, O38 4% |

E_defect − E_perfect = −807.2647 − (−826.0454) = 18.781 eV.

With the second sampling of k the same atoms gave this.

```
   1 F= -.80722015E+03 E0= -.80722015E+03  d E =-.100691E-11
```

There the difference is −807.2201 − (−825.9976) = 18.777 eV. The error bar is √(0.003² + 0.066²), which is rounded to 0.07 eV.

Against the pure elements, with E_F = 0, E_f = 18.781 + (−22.216) − (−8.919) = 5.48 ± 0.07 eV. It becomes 5.48 + (−4.80) − (−0.77) = 1.46 eV when O-rich and 5.48 + (−4.30) − (0.06) = 1.12 eV when O-poor.

##### Its transition levels

Its lowest states cross where E_F = (5.48 − (2.54))/2 = 1.47 eV, from +2 to 0.

#### The N-on-Ag antisite, on site Ag3

##### Charge +4

VASP printed this energy after each step of the relaxation, in eV, and then these last iterations.

```
   1 F= -.81496734E+03 E0= -.81495589E+03  d E =-.228990E-01
   1 F= -.81421274E+03 E0= -.81420247E+03  d E =-.814213E+03
   2 F= -.81554017E+03 E0= -.81552925E+03  d E =-.815540E+03
   3 F= -.81654707E+03 E0= -.81653672E+03  d E =-.816547E+03
   4 F= -.81756574E+03 E0= -.81755629E+03  d E =-.817566E+03
   5 F= -.81605046E+03 E0= -.81604195E+03  d E =-.816050E+03
   6 F= -.81789023E+03 E0= -.81788105E+03  d E =-.817890E+03
   7 F= -.81835503E+03 E0= -.81834752E+03  d E =-.818355E+03
   8 F= -.81884025E+03 E0= -.81883421E+03  d E =-.818840E+03
   9 F= -.81914226E+03 E0= -.81913665E+03  d E =-.819142E+03
  10 F= -.81902323E+03 E0= -.81901697E+03  d E =-.819023E+03
  11 F= -.81983606E+03 E0= -.81982992E+03  d E =-.819836E+03
  12 F= -.82092536E+03 E0= -.82092281E+03  d E =-.820925E+03
  13 F= -.81877408E+03 E0= -.81877258E+03  d E =-.818774E+03
  14 F= -.82139725E+03 E0= -.82139553E+03  d E =-.821397E+03
  15 F= -.82180994E+03 E0= -.82180894E+03  d E =-.821810E+03
  16 F= -.82133166E+03 E0= -.82133095E+03  d E =-.821332E+03
  17 F= -.82200067E+03 E0= -.82199970E+03  d E =-.822001E+03
  18 F= -.82151547E+03 E0= -.82151464E+03  d E =-.821515E+03
  19 F= -.82220827E+03 E0= -.82220696E+03  d E =-.822208E+03
  20 F= -.82118338E+03 E0= -.82118224E+03  d E =-.821183E+03
  21 F= -.82224559E+03 E0= -.82224414E+03  d E =-.822246E+03
  22 F= -.82154705E+03 E0= -.82154581E+03  d E =-.821547E+03
  23 F= -.82236674E+03 E0= -.82236595E+03  d E =-.822367E+03
  24 F= -.82140284E+03 E0= -.82140184E+03  d E =-.821403E+03
  25 F= -.82238487E+03 E0= -.82238337E+03  d E =-.822385E+03
  26 F= -.82205385E+03 E0= -.82205170E+03  d E =-.822054E+03
  27 F= -.82246934E+03 E0= -.82246839E+03  d E =-.822469E+03
  28 F= -.82193510E+03 E0= -.82193411E+03  d E =-.821935E+03
  29 F= -.82252063E+03 E0= -.82251934E+03  d E =-.822521E+03
  30 F= -.82222962E+03 E0= -.82222820E+03  d E =-.822230E+03
  31 F= -.82253201E+03 E0= -.82253099E+03  d E =-.822532E+03
  32 F= -.82239381E+03 E0= -.82239191E+03  d E =-.822394E+03
  33 F= -.82256759E+03 E0= -.82256659E+03  d E =-.822568E+03
  34 F= -.82252020E+03 E0= -.82251883E+03  d E =-.822520E+03
  35 F= -.82257911E+03 E0= -.82257776E+03  d E =-.822579E+03
  36 F= -.82250632E+03 E0= -.82250476E+03  d E =-.822506E+03
  37 F= -.82259630E+03 E0= -.82259498E+03  d E =-.822596E+03
  38 F= -.82254875E+03 E0= -.82254746E+03  d E =-.822549E+03
  39 F= -.82260530E+03 E0= -.82260397E+03  d E =-.822605E+03
  40 F= -.82256959E+03 E0= -.82256826E+03  d E =-.822570E+03
  41 F= -.82261287E+03 E0= -.82261167E+03  d E =-.822613E+03
  42 F= -.82256960E+03 E0= -.82256829E+03  d E =-.822570E+03
  43 F= -.82262514E+03 E0= -.82262379E+03  d E =-.822625E+03
  44 F= -.82257138E+03 E0= -.82257016E+03  d E =-.822571E+03
  45 F= -.82262715E+03 E0= -.82262581E+03  d E =-.822627E+03
  46 F= -.82259457E+03 E0= -.82259328E+03  d E =-.822595E+03
  47 F= -.82263470E+03 E0= -.82263337E+03  d E =-.822635E+03
  48 F= -.82258267E+03 E0= -.82258119E+03  d E =-.822583E+03
  49 F= -.82264022E+03 E0= -.82263889E+03  d E =-.822640E+03
  50 F= -.82261367E+03 E0= -.82261216E+03  d E =-.822614E+03
  51 F= -.82263800E+03 E0= -.82263657E+03  d E =-.822638E+03
  52 F= -.82262881E+03 E0= -.82262761E+03  d E =-.822629E+03
  53 F= -.82261481E+03 E0= -.82261345E+03  d E =-.822615E+03
  54 F= -.82255784E+03 E0= -.82255633E+03  d E =-.822558E+03
   1 F= -.82261480E+03 E0= -.82261345E+03  d E =-.269937E-02
   1 F= -.82264016E+03 E0= -.82263890E+03  d E =-.252653E-02

       N       E                     dE             d eps       ncg     rms          rms(c)
...
DAV:  11    -0.822641941041E+03    0.14148E-01   -0.60755E-02   632   0.497E-01    0.135E+00
DAV:  12    -0.822639662133E+03    0.22789E-02   -0.33257E-02   600   0.401E-01    0.372E-01
DAV:  13    -0.822640392421E+03   -0.73029E-03   -0.82260E-03   608   0.261E-01    0.303E-01
DAV:  14    -0.822640527284E+03   -0.13486E-03   -0.88830E-03   552   0.201E-01    0.467E-01
DAV:  15    -0.822640120516E+03    0.40677E-03   -0.31090E-03   488   0.133E-01    0.150E-01
DAV:  16    -0.822640158747E+03   -0.38230E-04   -0.10254E-03   352   0.813E-02
   1 F= -.82264016E+03 E0= -.82263890E+03  d E =-.252653E-02

  free  energy   TOTEN  =      -822.64015875 eV
  energy  without entropy=     -822.63763221  energy(sigma->0) =     -822.63889548
```

It started from the perfect crystal's positions, slightly shaken. In 57 steps F fell by 7.67 eV, E0 ended at −822.6389 eV, and the largest force ended at 0.389 eV/Å. Its electrons are even in number, and this run had no unpaired spins. The relaxation and the second sampling of k took 89 min of wall time on 16 CPU cores.

Its atoms are N 1 to 13, O 14 to 61, Ag 62 to 69 and In 70 to 78. These are the relaxed atoms nearest to the defect, and any others that moved far.

| Atom | From the defect (Å) | Offset x, y, z (Å) | Moved (Å) |
|---|---|---|---|
| N13 (the defect's) | 0.00 | 0.00 0.00 0.00 | 0.82 |
| O39 | 1.12 | −0.54 −0.97 −0.07 | 1.50 |
| O37 | 2.07 | −1.47 1.45 −0.18 | 0.26 |
| O54 | 2.56 | 0.82 −0.44 −2.39 | 0.12 |
| O53 | 2.63 | 2.12 1.56 −0.08 | 0.35 |
| O34 | 2.78 | 1.55 −1.72 1.54 | 0.54 |
| N7 | 2.79 | 0.62 −1.64 −2.16 | 0.10 |
| O48 | 2.83 | 0.46 1.72 2.20 | 0.31 |
| N6 | 2.88 | −1.10 2.62 −0.49 | 0.08 |
| O46 | 3.23 | −0.39 2.85 −1.48 | 0.29 |
| O18 | 3.29 | −2.17 −1.65 1.84 | 0.15 |
| O51 | 3.38 | −0.49 0.13 3.34 | 0.27 |
| O38 | 3.41 | −2.56 −0.31 −2.23 | 0.09 |
| N12 | 3.47 | −0.22 1.34 3.20 | 0.16 |
| Ag67 | 3.49 | −3.43 −0.11 0.62 | 0.53 |
| Ag64 | 3.55 | 3.50 −0.14 0.56 | 0.68 |
| O52 | 3.91 | −1.51 3.60 0.22 | 0.41 |
| O25 | 3.96 | −1.62 −3.52 0.83 | 0.42 |
| O20 | 4.15 | 1.83 3.72 0.12 | 0.38 |
| O41 | 4.24 | 1.66 −3.81 0.83 | 0.68 |
| O45 | 4.28 | 0.55 −3.34 2.62 | 0.37 |
| O14 | 4.39 | 2.84 2.92 −1.63 | 0.33 |
| Ag68 | 4.64 | 1.36 3.79 2.32 | 0.31 |
| O21 | 5.01 | −4.77 1.48 −0.45 | 0.48 |

VASP's levels round the last filled one were these, in eV.

```
 k-point     1 :       0.1880    0.2700    0.1670
  band No.  band energies     occupation
    272       2.1728      2.00000
    273       2.2172      2.00000
    274       2.2690      2.00000
    275       2.3521      2.00000
    276       2.4157      2.00000
    277       2.5704      1.96362
    278       2.6296      0.03638
    279       2.6789      0.00000
    280       3.8914      0.00000
    281       4.0512      0.00000
    282       5.0777      0.00000
    283       5.1749      0.00000
```

The mean potential at the atoms differs from the perfect cell's so that +0.344 eV is added to each, and the perfect cell's highest filled level, 2.947 eV, is taken away. The shares are from VASP's projections on the atoms.

| Band | Level (eV) | Filling | Atoms spanned | Largest shares |
|---|---|---|---|---|
| 277 | −0.03 | 0.98 | 19.3 | Ag65 12%, Ag68 12%, Ag62 7% |
| 278 | 0.03 | 0.02 | 17.7 | Ag68 14%, Ag65 11%, Ag69 9% |
| 280 | 1.29 | 0.00 | 2.6 | N13 51%, O39 35%, O54 4% |
| 281 | 1.45 | 0.00 | 3.2 | N13 48%, O39 28%, O37 5% |

The defect, or an ion beside it, has taken one or more electrons from the host, each of which leaves a hole. The orbital that holds the hole, or part of it, spans 17.7 atoms and lies near the valence band's edge, so the hole has gone to the band. From this start the defect doesn't localise that carrier, so this isn't counted as a charge state of its own. The carrier is taken as free, which leaves out any weaker binding.

##### Charge +2

VASP printed this energy after each step of the relaxation, in eV, and then these last iterations.

```
   1 F= -.81041403E+03 E0= -.81040452E+03  d E =-.190203E-01
   1 F= -.81048228E+03 E0= -.81047570E+03  d E =-.810482E+03
   2 F= -.81123851E+03 E0= -.81123391E+03  d E =-.811239E+03
   3 F= -.81199505E+03 E0= -.81198854E+03  d E =-.811995E+03
   4 F= -.81115868E+03 E0= -.81115313E+03  d E =-.811159E+03
   5 F= -.81255649E+03 E0= -.81254933E+03  d E =-.812556E+03
   6 F= -.81339985E+03 E0= -.81339137E+03  d E =-.813400E+03
   7 F= -.81410948E+03 E0= -.81410147E+03  d E =-.814109E+03
   8 F= -.81364975E+03 E0= -.81364130E+03  d E =-.813650E+03
   9 F= -.81488598E+03 E0= -.81487689E+03  d E =-.814886E+03
  10 F= -.81499118E+03 E0= -.81498251E+03  d E =-.814991E+03
  11 F= -.81524262E+03 E0= -.81523289E+03  d E =-.815243E+03
  12 F= -.81477114E+03 E0= -.81476198E+03  d E =-.814771E+03
  13 F= -.81598077E+03 E0= -.81597089E+03  d E =-.815981E+03
  14 F= -.81385956E+03 E0= -.81385012E+03  d E =-.813860E+03
  15 F= -.81630617E+03 E0= -.81629555E+03  d E =-.816306E+03
  16 F= -.81560661E+03 E0= -.81559695E+03  d E =-.815607E+03
  17 F= -.81643267E+03 E0= -.81642304E+03  d E =-.816433E+03
  18 F= -.81399054E+03 E0= -.81398047E+03  d E =-.813991E+03
  19 F= -.81660857E+03 E0= -.81659852E+03  d E =-.816609E+03
  20 F= -.81576118E+03 E0= -.81575215E+03  d E =-.815761E+03
  21 F= -.81662990E+03 E0= -.81662024E+03  d E =-.816630E+03
  22 F= -.81583514E+03 E0= -.81582444E+03  d E =-.815835E+03
  23 F= -.81687372E+03 E0= -.81686314E+03  d E =-.816874E+03
  24 F= -.81651432E+03 E0= -.81650386E+03  d E =-.816514E+03
  25 F= -.81686722E+03 E0= -.81685769E+03  d E =-.816867E+03
  26 F= -.81650108E+03 E0= -.81649136E+03  d E =-.816501E+03
  27 F= -.81693908E+03 E0= -.81692922E+03  d E =-.816939E+03
  28 F= -.81664315E+03 E0= -.81663222E+03  d E =-.816643E+03
  29 F= -.81706538E+03 E0= -.81705604E+03  d E =-.817065E+03
  30 F= -.81671157E+03 E0= -.81670115E+03  d E =-.816712E+03
  31 F= -.81713685E+03 E0= -.81712780E+03  d E =-.817137E+03
  32 F= -.81676906E+03 E0= -.81675913E+03  d E =-.816769E+03
  33 F= -.81712708E+03 E0= -.81711753E+03  d E =-.817127E+03
  34 F= -.81676734E+03 E0= -.81675735E+03  d E =-.816767E+03
  35 F= -.81718658E+03 E0= -.81717697E+03  d E =-.817187E+03
  36 F= -.81687752E+03 E0= -.81686834E+03  d E =-.816878E+03
  37 F= -.81723262E+03 E0= -.81722302E+03  d E =-.817233E+03
  38 F= -.81699294E+03 E0= -.81698447E+03  d E =-.816993E+03
  39 F= -.81726262E+03 E0= -.81725311E+03  d E =-.817263E+03
  40 F= -.81714475E+03 E0= -.81713572E+03  d E =-.817145E+03
  41 F= -.81728503E+03 E0= -.81727574E+03  d E =-.817285E+03
  42 F= -.81723393E+03 E0= -.81722531E+03  d E =-.817234E+03
  43 F= -.81681676E+03 E0= -.81680880E+03  d E =-.816817E+03
  44 F= -.81714477E+03 E0= -.81713653E+03  d E =-.817145E+03
  45 F= -.81725263E+03 E0= -.81724396E+03  d E =-.817253E+03
  46 F= -.81718191E+03 E0= -.81717314E+03  d E =-.817182E+03
  47 F= -.81728060E+03 E0= -.81727158E+03  d E =-.817281E+03
  48 F= -.81721982E+03 E0= -.81721143E+03  d E =-.817220E+03
   1 F= -.81728623E+03 E0= -.81727760E+03  d E =-.172565E-01

       N       E                     dE             d eps       ncg     rms          rms(c)
DAV:   1    -0.817286238575E+03   -0.81729E+03   -0.38673E-03   328   0.175E-01    0.202E-01
DAV:   2    -0.817286260629E+03   -0.22054E-04   -0.73535E-04   308   0.917E-02    0.193E-01
DAV:   3    -0.817286232434E+03    0.28194E-04   -0.26312E-04   296   0.565E-02
   1 F= -.81728623E+03 E0= -.81727760E+03  d E =-.172565E-01

  free  energy   TOTEN  =      -817.28623243 eV
  energy  without entropy=     -817.26897589  energy(sigma->0) =     -817.27760416
```

It started from the perfect crystal's positions, slightly shaken. In 50 steps F fell by 6.87 eV, E0 ended at −817.2776 eV, and the largest force ended at 0.526 eV/Å. Its electrons are even in number, and this run had no unpaired spins. The relaxation and the second sampling of k took 226 min of wall time on 16 CPU cores.

Its atoms are N 1 to 13, O 14 to 61, Ag 62 to 69 and In 70 to 78. These are the relaxed atoms nearest to the defect, and any others that moved far.

| Atom | From the defect (Å) | Offset x, y, z (Å) | Moved (Å) |
|---|---|---|---|
| N13 (the defect's) | 0.00 | 0.00 0.00 0.00 | 0.90 |
| O39 | 1.12 | −0.55 −0.97 0.09 | 1.62 |
| O37 | 2.02 | −1.43 1.43 0.03 | 0.15 |
| O54 | 2.46 | 0.81 −0.56 −2.25 | 0.14 |
| O53 | 2.61 | 2.09 1.56 −0.02 | 0.25 |
| O48 | 2.74 | 0.49 1.42 2.29 | 0.18 |
| N7 | 2.75 | 0.61 −1.77 −2.01 | 0.11 |
| N6 | 2.76 | −0.98 2.55 −0.38 | 0.06 |
| O34 | 2.85 | 1.46 −1.72 1.74 | 0.33 |
| O46 | 3.00 | −0.27 2.64 −1.39 | 0.20 |
| O38 | 3.28 | −2.46 −0.42 −2.13 | 0.10 |
| Ag64 | 3.29 | 3.20 −0.24 0.69 | 0.33 |
| N12 | 3.49 | −0.21 1.13 3.30 | 0.10 |
| Ag67 | 3.49 | −3.40 −0.27 0.75 | 0.47 |
| O41 | 4.36 | 1.91 −3.77 1.07 | 0.46 |
| O30 | 4.93 | −3.71 2.93 −1.39 | 0.44 |
| O21 | 4.97 | −4.76 1.41 −0.21 | 0.35 |
| O29 | 5.29 | −2.25 −3.90 2.76 | 0.38 |
| O50 | 5.32 | 4.82 −1.59 1.60 | 0.39 |
| O36 | 5.73 | −0.02 −5.73 0.29 | 0.49 |
| O61 | 5.96 | 4.10 −3.25 2.84 | 0.40 |
| Ag62 | 6.11 | −0.38 −5.55 2.51 | 0.35 |

VASP's levels round the last filled one were these, in eV.

```
 k-point     1 :       0.1880    0.2700    0.1670
  band No.  band energies     occupation
    273       2.3666      2.00000
    274       2.4178      2.00000
    275       2.4604      2.00000
    276       2.5922      2.00000
    277       2.6892      2.00000
    278       2.7563      1.53617
    279       2.7770      0.46383
    280       3.9134      0.00000
    281       4.2275      0.00000
    282       5.0522      0.00000
    283       5.1419      0.00000
    284       5.2457      0.00000
```

The mean potential at the atoms differs from the perfect cell's so that +0.234 eV is added to each, and the perfect cell's highest filled level, 2.947 eV, is taken away. The shares are from VASP's projections on the atoms.

| Band | Level (eV) | Filling | Atoms spanned | Largest shares |
|---|---|---|---|---|
| 278 | 0.04 | 0.77 | 11.9 | Ag68 18%, Ag69 14%, Ag67 11% |
| 279 | 0.06 | 0.23 | 16.5 | Ag62 16%, Ag66 10%, Ag64 9% |
| 280 | 1.20 | 0.00 | 2.6 | N13 52%, O39 34%, O54 4% |
| 281 | 1.52 | 0.00 | 3.5 | N13 46%, O39 25%, O37 7% |

The defect, or an ion beside it, has taken one or more electrons from the host, each of which leaves a hole. The orbital that holds the hole, or part of it, spans 11.9 atoms and lies near the valence band's edge, so the hole has gone to the band. From this start the defect doesn't localise that carrier, so this isn't counted as a charge state of its own. The carrier is taken as free, which leaves out any weaker binding.

##### Charge +1

VASP printed this energy after each step of the relaxation, in eV, and then these last iterations.

```
   1 F= -.80969206E+03 E0= -.80968810E+03  d E =-.791663E-02  mag=     0.9884
   1 F= -.80805010E+03 E0= -.80804660E+03  d E =-.808050E+03  mag=     2.5128
   2 F= -.80996270E+03 E0= -.80995933E+03  d E =-.809963E+03  mag=     1.4409
   3 F= -.80645068E+03 E0= -.80644721E+03  d E =-.806451E+03  mag=     1.5819
   4 F= -.81003764E+03 E0= -.81003181E+03  d E =-.810038E+03  mag=     2.7549
   5 F= -.80762541E+03 E0= -.80762076E+03  d E =-.807625E+03  mag=     0.5927
   6 F= -.81015890E+03 E0= -.81015501E+03  d E =-.810159E+03  mag=     0.6411
   7 F= -.80667663E+03 E0= -.80667100E+03  d E =-.806677E+03  mag=     3.2848
   1 F= -.81034216E+03 E0= -.81033684E+03  d E =-.106444E-01  mag=     2.2388
   1 F= -.80794610E+03 E0= -.80794038E+03  d E =-.114342E-01  mag=     2.8300
   1 F= -.81041858E+03 E0= -.81041296E+03  d E =-.112328E-01  mag=     2.1383
   1 F= -.80842341E+03 E0= -.80841879E+03  d E =-.923388E-02  mag=     3.2432
   1 F= -.81063040E+03 E0= -.81062470E+03  d E =-.113971E-01  mag=     2.0145
   1 F= -.80981255E+03 E0= -.80980967E+03  d E =-.575519E-02  mag=     1.0016
   1 F= -.81077727E+03 E0= -.81077242E+03  d E =-.970811E-02  mag=     2.3799
   1 F= -.80955756E+03 E0= -.80955498E+03  d E =-.515081E-02  mag=     1.0000
   1 F= -.81094316E+03 E0= -.81093966E+03  d E =-.701168E-02  mag=     0.9897
   1 F= -.80997206E+03 E0= -.80996385E+03  d E =-.164272E-01  mag=     2.9312
   1 F= -.81093237E+03 E0= -.81092574E+03  d E =-.132493E-01  mag=     4.1476
   1 F= -.81042873E+03 E0= -.81042394E+03  d E =-.957254E-02  mag=     2.9568
   1 F= -.81109463E+03 E0= -.81108897E+03  d E =-.113324E-01  mag=     1.9915
   1 F= -.81099027E+03 E0= -.81098853E+03  d E =-.348646E-02  mag=     3.0363
   1 F= -.81120382E+03 E0= -.81120090E+03  d E =-.584706E-02  mag=     3.1997
   1 F= -.81120481E+03 E0= -.81120476E+03  d E =-.971529E-04  mag=     3.0004
   1 F= -.81073023E+03 E0= -.81073021E+03  d E =-.272540E-04  mag=     1.0000
   1 F= -.81125689E+03 E0= -.81125673E+03  d E =-.326097E-03  mag=     0.9956
   1 F= -.81088141E+03 E0= -.81088050E+03  d E =-.181483E-02  mag=     1.0000
   1 F= -.81134840E+03 E0= -.81134836E+03  d E =-.738233E-04  mag=     0.9986
   1 F= -.81100006E+03 E0= -.81099357E+03  d E =-.129929E-01  mag=     2.9461
   1 F= -.81138139E+03 E0= -.81138138E+03  d E =-.178483E-04  mag=     1.0000
   1 F= -.81111083E+03 E0= -.81110802E+03  d E =-.562393E-02  mag=     2.9601
   1 F= -.81136874E+03 E0= -.81136385E+03  d E =-.976552E-02  mag=     2.3091
   1 F= -.81113681E+03 E0= -.81113174E+03  d E =-.101245E-01  mag=     2.3279
   1 F= -.81141532E+03 E0= -.81141532E+03  d E =-.610830E-05  mag=     3.0008
   1 F= -.81111351E+03 E0= -.81110925E+03  d E =-.852631E-02  mag=     3.1454
   1 F= -.81130983E+03 E0= -.81130602E+03  d E =-.762169E-02  mag=     2.9638
   1 F= -.81132154E+03 E0= -.81131741E+03  d E =-.826558E-02  mag=     3.0311
   1 F= -.81133875E+03 E0= -.81133495E+03  d E =-.758574E-02  mag=     2.8438
   1 F= -.81128022E+03 E0= -.81127630E+03  d E =-.785466E-02  mag=     3.0210
   1 F= -.81142638E+03 E0= -.81142637E+03  d E =-.324386E-05  mag=     1.0000
   1 F= -.80769767E+03 E0= -.80769767E+03  d E =-.807698E+03  mag=     1.0000
   2 F= -.81062334E+03 E0= -.81062334E+03  d E =-.810623E+03  mag=     1.0000
   3 F= -.81136659E+03 E0= -.81136659E+03  d E =-.811367E+03  mag=     1.0000
   4 F= -.81146496E+03 E0= -.81146496E+03  d E =-.811465E+03  mag=     1.0000
   5 F= -.81146550E+03 E0= -.81146550E+03  d E =-.811466E+03  mag=     1.0000
   6 F= -.81131405E+03 E0= -.81131405E+03  d E =-.811314E+03  mag=     1.0000
   7 F= -.81148113E+03 E0= -.81148113E+03  d E =-.811481E+03  mag=     1.0000
   8 F= -.81136147E+03 E0= -.81136147E+03  d E =-.811361E+03  mag=     1.0000
   9 F= -.81149488E+03 E0= -.81149488E+03  d E =-.811495E+03  mag=     1.0000
  10 F= -.81145709E+03 E0= -.81145709E+03  d E =-.811457E+03  mag=     1.0000
  11 F= -.81150549E+03 E0= -.81150549E+03  d E =-.811505E+03  mag=     1.0000
  12 F= -.81149874E+03 E0= -.81149874E+03  d E =-.811499E+03  mag=     1.0000
  13 F= -.81142080E+03 E0= -.81142080E+03  d E =-.811421E+03  mag=     1.0000
  14 F= -.81151128E+03 E0= -.81151128E+03  d E =-.811511E+03  mag=     1.0000
  15 F= -.81134925E+03 E0= -.81134925E+03  d E =-.811349E+03  mag=     1.0000
  16 F= -.81150957E+03 E0= -.81150957E+03  d E =-.811510E+03  mag=     1.0000
  17 F= -.81145722E+03 E0= -.81145722E+03  d E =-.811457E+03  mag=     1.0000
  18 F= -.81153030E+03 E0= -.81153030E+03  d E =-.811530E+03  mag=     1.0000
  19 F= -.81150699E+03 E0= -.81150699E+03  d E =-.811507E+03  mag=     1.0000
  20 F= -.81154302E+03 E0= -.81154302E+03  d E =-.811543E+03  mag=     1.0000
  21 F= -.81147692E+03 E0= -.81147692E+03  d E =-.811477E+03  mag=     1.0000
  22 F= -.81154396E+03 E0= -.81154396E+03  d E =-.811544E+03  mag=     1.0000
  23 F= -.81153470E+03 E0= -.81153470E+03  d E =-.811535E+03  mag=     1.0000
  24 F= -.81149940E+03 E0= -.81149939E+03  d E =-.811499E+03  mag=     1.0000
  25 F= -.81154945E+03 E0= -.81154945E+03  d E =-.811549E+03  mag=     1.0000
  26 F= -.81151478E+03 E0= -.81151478E+03  d E =-.811515E+03  mag=     1.0000
  27 F= -.81155352E+03 E0= -.81155352E+03  d E =-.811554E+03  mag=     1.0000
  28 F= -.81150660E+03 E0= -.81150659E+03  d E =-.811507E+03  mag=     1.0000
  29 F= -.81155200E+03 E0= -.81155200E+03  d E =-.811552E+03  mag=     1.0000
  30 F= -.81152787E+03 E0= -.81152787E+03  d E =-.811528E+03  mag=     1.0000
  31 F= -.81155495E+03 E0= -.81155495E+03  d E =-.811555E+03  mag=     1.0000
  32 F= -.81146419E+03 E0= -.81146419E+03  d E =-.811464E+03  mag=     1.0000
   1 F= -.81155860E+03 E0= -.81155860E+03  d E =-.987476E-06  mag=     1.0000
   1 F= -.81141565E+03 E0= -.81141565E+03  d E =-.110379E-04  mag=     1.0000
   1 F= -.81156046E+03 E0= -.81156045E+03  d E =-.281205E-05  mag=     1.0000

       N       E                     dE             d eps       ncg     rms          rms(c)
DAV:   1    -0.811560451532E+03   -0.81156E+03   -0.62618E-04   656   0.110E-01    0.140E-01
DAV:   2    -0.811560459090E+03   -0.75587E-05   -0.22960E-04   640   0.491E-02    0.138E-01
DAV:   3    -0.811560455031E+03    0.40589E-05   -0.85597E-05   596   0.320E-02
   1 F= -.81156046E+03 E0= -.81156045E+03  d E =-.281205E-05  mag=     1.0000

  free  energy   TOTEN  =      -811.56045503 eV
  energy  without entropy=     -811.56045222  energy(sigma->0) =     -811.56045363
```

It has 3 electrons more than the nominal charges would give. It started from the perfect crystal's positions, with the bonds round one or two ions bent to hold the extra charge, slightly shaken. In 75 steps F fell by 1.87 eV, E0 ended at −811.5604 eV, and the largest force ended at 0.329 eV/Å. The cell's moment is 1.00 μB. The last 36 of those steps, a run of their own, and the second sampling of k took 119 min of wall time on 16 CPU cores.

Its atoms are N 1 to 13, O 14 to 61, Ag 62 to 69 and In 70 to 78. These are the relaxed atoms nearest to the defect, and any others that moved far or hold much spin, with the moments that VASP found in their spheres.

| Atom | From the defect (Å) | Offset x, y, z (Å) | Moved (Å) | Moment (μB) |
|---|---|---|---|---|
| N13 (the defect's) | 0.00 | 0.00 0.00 0.00 | 0.33 | 1.76 |
| Ag67 | 2.13 | −2.12 0.17 −0.07 | 0.95 | 0.17 |
| O37 | 2.59 | −0.67 1.99 −1.52 | 0.89 | −0.01 |
| O39 | 2.69 | 0.85 −1.80 −1.81 | 0.29 | −0.01 |
| O34 | 2.72 | 2.16 −1.21 1.13 | 0.22 | −0.03 |
| O48 | 2.79 | 1.23 1.90 1.62 | 0.14 | −0.01 |
| O25 | 2.86 | −0.66 −2.78 0.17 | 0.34 | 0.00 |
| O51 | 2.87 | 0.25 0.39 2.84 | 0.15 | 0.01 |
| O18 | 2.97 | −1.94 −1.64 1.53 | 0.79 | 0.01 |
| N12 | 3.13 | 0.57 1.58 2.64 | 0.10 | 0.00 |
| N1 | 3.23 | −1.34 −2.68 1.20 | 0.35 | 0.00 |
| O32 | 3.27 | −2.10 1.90 1.62 | 0.19 | 0.00 |
| O54 | 3.38 | 1.54 −0.13 −3.01 | 0.22 | 0.00 |
| O38 | 3.39 | −1.70 −0.02 −2.94 | 0.10 | 0.00 |
| O53 | 3.47 | 2.69 1.93 −1.06 | 0.42 | −0.02 |
| O52 | 3.97 | −0.63 3.89 −0.43 | 0.41 | 0.00 |
| O46 | 4.31 | 0.56 3.63 −2.24 | 0.66 | −0.06 |
| O21 | 4.32 | −3.91 1.76 −0.53 | 0.35 | −0.01 |
| Ag63 | 4.39 | −0.24 −3.89 −2.01 | 0.23 | −0.15 |
| O29 | 4.45 | −1.44 −3.71 1.98 | 0.66 | −0.01 |
| O55 | 4.54 | 3.90 −1.52 −1.76 | 0.33 | −0.01 |
| O50 | 4.66 | −4.51 −1.13 0.40 | 0.91 | −0.02 |
| Ag68 | 4.78 | 1.61 4.20 1.63 | 0.31 | −0.12 |
| N9 | 5.14 | −4.53 −2.23 0.97 | 0.34 | 0.00 |
| O57 | 5.18 | −4.01 −3.26 0.36 | 0.40 | −0.10 |
| Ag69 | 5.45 | −3.58 −3.65 −1.88 | 0.27 | −0.25 |
| Ag62 | 5.47 | 0.51 −5.13 1.84 | 0.46 | −0.28 |
| O27 | 6.08 | 0.21 −4.59 3.98 | 0.13 | −0.11 |

These pairs are much closer than any of their kind in the perfect crystal: Ag–N at 2.13 Å.

VASP's levels round the last filled one were these, in eV.

```
 spin component 1
 k-point     1 :       0.1880    0.2700    0.1670
  band No.  band energies     occupation
    274       2.4088      1.00000
    275       2.4492      1.00000
    276       2.5241      1.00000
    277       2.6149      1.00000
    278       2.7114      1.00000
    279       2.7730      0.99998
    280       2.8882      0.00002
    281       2.9439      0.00000
    282       4.9678      0.00000
    283       5.1030      0.00000
    284       5.2314      0.00000
    285       5.2571      0.00000
 spin component 2
 k-point     1 :       0.1880    0.2700    0.1670
  band No.  band energies     occupation
    273       2.3167      1.00000
    274       2.3552      1.00000
    275       2.4469      1.00000
    276       2.4830      1.00000
    277       2.5847      1.00000
    278       2.6122      1.00000
    279       4.9135      0.00000
    280       5.0347      0.00000
    281       5.1385      0.00000
    282       5.2327      0.00000
    283       5.2985      0.00000
    284       5.3669      0.00000
```

The mean potential at the atoms differs from the perfect cell's so that +0.264 eV is added to each, and the perfect cell's highest filled level, 2.947 eV, is taken away. The shares are from VASP's projections on the atoms.

| Spin | Band | Level (eV) | Filling | Atoms spanned | Largest shares |
|---|---|---|---|---|---|
| up | 279 | 0.09 | 1.00 | 11.5 | Ag63 22%, Ag67 12%, Ag62 8% |
| up | 280 | 0.21 | 0.00 | 11.6 | Ag69 23%, Ag68 10%, Ag62 8% |
| up | 281 | 0.26 | 0.00 | 11.2 | Ag62 23%, Ag63 13%, O27 7% |
| down | 278 | −0.07 | 1.00 | 9.9 | Ag66 24%, Ag65 16%, Ag64 8% |
| down | 279 | 2.23 | 0.00 | 26.9 | N3 12%, N13 7%, Ag67 6% |

VASP's potentials at the atoms were these, in eV.

```
       1 -74.5586       2 -74.7693       3 -75.2875       4 -75.2116       5 -74.5566
       6 -74.6481       7 -75.0603       8 -75.1829       9 -74.6922      10 -74.5978
      11 -75.1350      12 -74.9577      13 -67.7841      14 -76.6874      15 -74.6120
      16 -77.2059      17 -74.5300      18 -76.5046      19 -77.2294      20 -76.6494
      21 -76.7729      22 -77.1374      23 -77.4560      24 -75.0521      25 -76.4683
      26 -77.1554      27 -75.3615      28 -77.2423      29 -76.6733      30 -76.7448
      31 -74.5595      32 -77.2331      33 -74.4900      34 -76.6721      35 -77.1745
      36 -76.9767      37 -76.6858      38 -77.3280      39 -77.0185      40 -75.1028
      41 -76.5879      42 -77.1239      43 -75.0593      44 -76.9888      45 -76.6229
      46 -76.7795      47 -74.5234      48 -76.9916      49 -74.6174      50 -76.7277
      51 -76.9718      52 -76.6457      53 -76.6149      54 -77.0724      55 -77.1771
      56 -75.2688      57 -77.0213      58 -76.8781      59 -75.1029      60 -77.0559
      61 -76.6608      62 -79.5489      63 -78.9787      64 -78.2820      65 -78.5582
      66 -78.3867      67 -79.0186      68 -78.8441      69 -79.5331      70-102.3770
      71-102.3187      72-102.1001      73-102.2880      74-102.3907      75-102.0942
      76-102.3123      77-102.3096      78-102.0526
```

The point-charge model gives +0.188 eV for the images. Beyond 5.08 Å the 34 far atoms' potentials differ from the model's by +0.373 V, with a scatter of 0.343 V. So E_corr = 0.188 − (+1)(0.373) = −0.185 eV.

E_defect − E_perfect = −811.5604 − (−826.0454) = 14.485 eV.

With the second sampling of k the same atoms gave this.

```
   1 F= -.81152585E+03 E0= -.81152582E+03  d E =-.561147E-04  mag=     1.0000
```

There the difference is −811.5258 − (−825.9976) = 14.472 eV. The error bar is √(0.013² + 0.343² + 0.042²), which is rounded to 0.35 eV.

Against the pure elements, with E_F = 0, E_f = 14.485 + (−0.185) + (−21.035) − (−8.919) + (+1)(2.064) = 4.25 ± 0.35 eV. It becomes 4.25 + (−0.85) − (−0.77) = 4.17 eV when O-rich and 4.25 + (−0.69) − (0.06) = 3.50 eV when O-poor.

#### The N-on-O antisite, on site O10

##### Charge +1

VASP printed this energy after each step of the relaxation, in eV, and then these last iterations.

```
   1 F= -.82883055E+03 E0= -.82882766E+03  d E =-.577309E-02
   1 F= -.82890169E+03 E0= -.82890097E+03  d E =-.828902E+03
   2 F= -.82847389E+03 E0= -.82847386E+03  d E =-.828474E+03
   3 F= -.82924817E+03 E0= -.82924728E+03  d E =-.829248E+03
   4 F= -.82898042E+03 E0= -.82898035E+03  d E =-.828980E+03
   5 F= -.82943894E+03 E0= -.82943883E+03  d E =-.829439E+03
   6 F= -.82944569E+03 E0= -.82944550E+03  d E =-.829446E+03
   7 F= -.82891770E+03 E0= -.82891661E+03  d E =-.828918E+03
   8 F= -.82950661E+03 E0= -.82950658E+03  d E =-.829507E+03
   9 F= -.82814200E+03 E0= -.82814200E+03  d E =-.828142E+03
  10 F= -.82932874E+03 E0= -.82932874E+03  d E =-.829329E+03
  11 F= -.82965171E+03 E0= -.82965170E+03  d E =-.829652E+03
  12 F= -.82976579E+03 E0= -.82976572E+03  d E =-.829766E+03
  13 F= -.82949327E+03 E0= -.82949327E+03  d E =-.829493E+03
  14 F= -.82978392E+03 E0= -.82978392E+03  d E =-.829784E+03
  15 F= -.82935740E+03 E0= -.82935740E+03  d E =-.829357E+03
  16 F= -.82985023E+03 E0= -.82985023E+03  d E =-.829850E+03
  17 F= -.82930363E+03 E0= -.82930363E+03  d E =-.829304E+03
  18 F= -.82966322E+03 E0= -.82966322E+03  d E =-.829663E+03
  19 F= -.82988516E+03 E0= -.82988516E+03  d E =-.829885E+03
  20 F= -.82989481E+03 E0= -.82989481E+03  d E =-.829895E+03
  21 F= -.82974743E+03 E0= -.82974743E+03  d E =-.829747E+03
  22 F= -.82991667E+03 E0= -.82991667E+03  d E =-.829917E+03
  23 F= -.82959936E+03 E0= -.82959936E+03  d E =-.829599E+03
  24 F= -.82992932E+03 E0= -.82992932E+03  d E =-.829929E+03
  25 F= -.82984263E+03 E0= -.82984263E+03  d E =-.829843E+03
  26 F= -.82994103E+03 E0= -.82994103E+03  d E =-.829941E+03
  27 F= -.82982095E+03 E0= -.82982095E+03  d E =-.829821E+03
  28 F= -.82995436E+03 E0= -.82995436E+03  d E =-.829954E+03
  29 F= -.82990452E+03 E0= -.82990452E+03  d E =-.829905E+03
  30 F= -.82996077E+03 E0= -.82996077E+03  d E =-.829961E+03
  31 F= -.82991344E+03 E0= -.82991344E+03  d E =-.829913E+03
  32 F= -.82996553E+03 E0= -.82996553E+03  d E =-.829966E+03
  33 F= -.82993971E+03 E0= -.82993971E+03  d E =-.829940E+03
  34 F= -.82996507E+03 E0= -.82996507E+03  d E =-.829965E+03
  35 F= -.82995678E+03 E0= -.82995678E+03  d E =-.829957E+03
  36 F= -.82992472E+03 E0= -.82992472E+03  d E =-.829925E+03
  37 F= -.82996443E+03 E0= -.82996443E+03  d E =-.829964E+03
   1 F= -.82996144E+03 E0= -.82996144E+03  d E =-.139935E-11

       N       E                     dE             d eps       ncg     rms          rms(c)
...
DAV:  15    -0.829962875916E+03    0.47503E-02   -0.10735E-02   792   0.410E-01    0.263E-01
DAV:  16    -0.829962947704E+03   -0.71787E-04   -0.30092E-03   632   0.130E-01    0.231E-01
DAV:  17    -0.829962321453E+03    0.62625E-03   -0.35125E-04   384   0.105E-01    0.183E-01
DAV:  18    -0.829961682167E+03    0.63929E-03   -0.90917E-04   456   0.148E-01    0.120E-01
DAV:  19    -0.829961407976E+03    0.27419E-03   -0.14779E-03   488   0.170E-01    0.109E-01
DAV:  20    -0.829961441477E+03   -0.33501E-04   -0.39172E-04   384   0.538E-02
   1 F= -.82996144E+03 E0= -.82996144E+03  d E =-.139935E-11

  free  energy   TOTEN  =      -829.96144148 eV
  energy  without entropy=     -829.96144148  energy(sigma->0) =     -829.96144148
```

It started from the perfect crystal's positions, slightly shaken. In 39 steps F fell by 1.13 eV, E0 ended at −829.9614 eV, and the largest force ended at 0.350 eV/Å. Its electrons are even in number, and this run had no unpaired spins. The relaxation and the second sampling of k took 71 min of wall time on 16 CPU cores.

Its atoms are N 1 to 13, O 14 to 60, Ag 61 to 69 and In 70 to 78. These are the relaxed atoms nearest to the defect, and any others that moved far.

| Atom | From the defect (Å) | Offset x, y, z (Å) | Moved (Å) |
|---|---|---|---|
| N13 (the defect's) | 0.00 | 0.00 0.00 0.00 | 0.11 |
| N11 | 1.27 | 0.67 0.35 −1.03 | 0.02 |
| Ag63 | 2.13 | 0.00 1.59 1.41 | 0.48 |
| Ag65 | 2.14 | −0.83 −1.96 −0.14 | 0.43 |
| O22 | 2.21 | 1.05 1.56 −1.16 | 0.16 |
| O59 | 2.22 | 0.99 −0.53 −1.91 | 0.06 |
| O41 | 3.01 | −1.26 −1.75 2.10 | 0.40 |
| N7 | 3.01 | −2.81 0.35 −1.04 | 0.10 |
| O44 | 3.11 | −2.42 −0.52 −1.89 | 0.07 |
| O34 | 3.13 | −1.93 0.32 2.44 | 0.55 |
| O50 | 3.15 | 1.40 0.46 2.78 | 0.22 |
| O54 | 3.25 | −2.58 1.58 −1.21 | 0.10 |
| Ag68 | 3.29 | 2.41 −2.23 −0.17 | 0.18 |
| N9 | 3.38 | 1.53 −0.80 2.90 | 0.07 |
| O53 | 3.70 | −1.39 3.30 0.93 | 0.31 |
| Ag66 | 4.08 | 3.25 1.79 1.69 | 0.33 |
| O21 | 4.29 | 2.26 3.60 0.52 | 0.65 |
| O30 | 4.44 | −1.92 −3.98 −0.38 | 0.79 |
| O36 | 5.05 | −3.21 −3.65 1.36 | 0.37 |
| O20 | 5.46 | 3.71 −3.81 1.24 | 0.30 |

These pairs are much closer than any of their kind in the perfect crystal: N–N at 1.27 Å, Ag–N at 2.13 Å and Ag–N at 2.14 Å.

VASP's levels round the last filled one were these, in eV.

```
 k-point     1 :       0.1880    0.2700    0.1670
  band No.  band energies     occupation
    276       2.5856      2.00000
    277       2.6524      2.00000
    278       2.6779      2.00000
    279       2.7944      2.00000
    280       2.8955      2.00000
    281       2.9546      2.00000
    282       3.1510      0.00000
    283       5.1866      0.00000
    284       5.2959      0.00000
    285       5.3776      0.00000
    286       5.4828      0.00000
    287       5.5253      0.00000
```

The mean potential at the atoms differs from the perfect cell's so that +0.041 eV is added to each, and the perfect cell's highest filled level, 2.947 eV, is taken away. The shares are from VASP's projections on the atoms.

| Band | Level (eV) | Filling | Atoms spanned | Largest shares |
|---|---|---|---|---|
| 281 | 0.05 | 1.00 | 4.6 | Ag67 44%, O20 7%, O58 7% |
| 282 | 0.24 | 0.00 | 8.7 | Ag65 21%, Ag63 18%, N13 17% |

VASP's potentials at the atoms were these, in eV.

```
       1 -74.3511       2 -74.5819       3 -75.0081       4 -74.8678       5 -74.6692
       6 -74.3154       7 -74.9503       8 -74.9362       9 -74.4971      10 -74.4156
      11 -74.2933      12 -74.8779      13 -69.6295      14 -76.3488      15 -74.3573
      16 -76.9140      17 -74.3180      18 -76.4159      19 -76.8684      20 -76.5291
      21 -76.6925      22 -76.7890      23 -77.0720      24 -74.7738      25 -76.2925
      26 -76.8174      27 -74.7748      28 -76.9521      29 -76.4334      30 -76.7301
      31 -74.4176      32 -76.9707      33 -74.3221      34 -76.7400      35 -76.9456
      36 -76.6608      37 -76.3179      38 -77.0568      39 -76.9594      40 -75.0786
      41 -76.8542      42 -76.8960      43 -74.8383      44 -76.8601      45 -76.6471
      46 -76.2127      47 -74.3542      48 -76.8778      49 -74.3261      50 -76.6256
      51 -76.9126      52 -76.3380      53 -76.4924      54 -76.9970      55 -74.8359
      56 -76.5203      57 -76.8676      58 -74.7975      59 -76.8194      60 -76.4853
      61 -78.0757      62 -78.1329      63 -79.8048      64 -78.2857      65 -80.0480
      66 -78.3748      67 -78.0030      68 -78.3127      69 -78.1839      70-102.0624
      71-102.0753      72-101.8790      73-102.0709      74-102.2099      75-101.8621
      76-102.0662      77-101.9964      78-101.8675
```

The point-charge model gives +0.188 eV for the images. Beyond 5.08 Å the 30 far atoms' potentials differ from the model's by +0.038 V, with a scatter of 0.078 V. So E_corr = 0.188 − (+1)(0.038) = +0.151 eV.

E_defect − E_perfect = −829.9614 − (−826.0454) = −3.916 eV.

With the second sampling of k the same atoms gave this.

```
   1 F= -.82992396E+03 E0= -.82992396E+03  d E =-.445747E-13
```

There the difference is −829.9240 − (−825.9976) = −3.926 eV. The error bar is √(0.010² + 0.078² + 0.010²), which is rounded to 0.08 eV.

Against the pure elements, with E_F = 0, E_f = −3.916 + (0.151) − (−8.919) + (−5.676) + (+1)(2.064) = 1.54 ± 0.08 eV. It becomes 1.54 − (−0.77) + (0.06) = 2.37 eV when O-rich and 1.54 − (0.06) + (−0.27) = 1.21 eV when O-poor.

##### Charge 0, from the atoms of charge −1

VASP printed this energy after each step of the relaxation, in eV, and then these last iterations.

```
   1 F= -.82655910E+03 E0= -.82655908E+03  d E =-.397512E-04  mag=     1.0000
   1 F= -.82475073E+03 E0= -.82475073E+03  d E =-.824751E+03  mag=     1.0001
   2 F= -.82665949E+03 E0= -.82665949E+03  d E =-.826659E+03  mag=     1.0000
   3 F= -.82565515E+03 E0= -.82565515E+03  d E =-.825655E+03  mag=     1.0000
   4 F= -.82672963E+03 E0= -.82672963E+03  d E =-.826730E+03  mag=     1.0000
   5 F= -.82585405E+03 E0= -.82585405E+03  d E =-.825854E+03  mag=     1.0001
   6 F= -.82672982E+03 E0= -.82672982E+03  d E =-.826730E+03  mag=     1.0000
   7 F= -.82618994E+03 E0= -.82618994E+03  d E =-.826190E+03  mag=     1.0000
   8 F= -.82682728E+03 E0= -.82682728E+03  d E =-.826827E+03  mag=     1.0000
   9 F= -.82654185E+03 E0= -.82654185E+03  d E =-.826542E+03  mag=     1.0000
  10 F= -.82684379E+03 E0= -.82684379E+03  d E =-.826844E+03  mag=     1.0000
  11 F= -.82650224E+03 E0= -.82650224E+03  d E =-.826502E+03  mag=     1.0000
  12 F= -.82686905E+03 E0= -.82686905E+03  d E =-.826869E+03  mag=     1.0000
  13 F= -.82670339E+03 E0= -.82670339E+03  d E =-.826703E+03  mag=     1.0000
  14 F= -.82687473E+03 E0= -.82687473E+03  d E =-.826875E+03  mag=     1.0000
  15 F= -.82676456E+03 E0= -.82676456E+03  d E =-.826765E+03  mag=     1.0000
  16 F= -.82688609E+03 E0= -.82688609E+03  d E =-.826886E+03  mag=     1.0000
  17 F= -.82682137E+03 E0= -.82682137E+03  d E =-.826821E+03  mag=     1.0000
  18 F= -.82690238E+03 E0= -.82690238E+03  d E =-.826902E+03  mag=     1.0000
  19 F= -.82684858E+03 E0= -.82684858E+03  d E =-.826849E+03  mag=     1.0000
  20 F= -.82691091E+03 E0= -.82691091E+03  d E =-.826911E+03  mag=     1.0000
  21 F= -.82687419E+03 E0= -.82687419E+03  d E =-.826874E+03  mag=     1.0000
  22 F= -.82691996E+03 E0= -.82691996E+03  d E =-.826920E+03  mag=     1.0000
  23 F= -.82687410E+03 E0= -.82687410E+03  d E =-.826874E+03  mag=     1.0000
  24 F= -.82692590E+03 E0= -.82692590E+03  d E =-.826926E+03  mag=     1.0000
  25 F= -.82690238E+03 E0= -.82690238E+03  d E =-.826902E+03  mag=     1.0000
  26 F= -.82692809E+03 E0= -.82692809E+03  d E =-.826928E+03  mag=     1.0000
  27 F= -.82691743E+03 E0= -.82691743E+03  d E =-.826917E+03  mag=     1.0000
  28 F= -.82691445E+03 E0= -.82691445E+03  d E =-.826914E+03  mag=     1.0000
  29 F= -.82685715E+03 E0= -.82685715E+03  d E =-.826857E+03  mag=     1.0000
  30 F= -.82692697E+03 E0= -.82692697E+03  d E =-.826927E+03  mag=     1.0000
  31 F= -.82687416E+03 E0= -.82687416E+03  d E =-.826874E+03  mag=     1.0000
   1 F= -.82692694E+03 E0= -.82692694E+03  d E =-.109255E-14  mag=     1.0000

       N       E                     dE             d eps       ncg     rms          rms(c)
...
DAV:   6    -0.826929500576E+03   -0.17782E-02   -0.10149E-01  1416   0.995E-01    0.688E-01
DAV:   7    -0.826928231974E+03    0.12686E-02   -0.16028E-02  1464   0.491E-01    0.535E-01
DAV:   8    -0.826927249869E+03    0.98210E-03   -0.13370E-02  1344   0.358E-01    0.302E-01
DAV:   9    -0.826927118321E+03    0.13155E-03   -0.25170E-03  1360   0.157E-01    0.133E-01
DAV:  10    -0.826926929392E+03    0.18893E-03   -0.20937E-03  1312   0.159E-01    0.848E-02
DAV:  11    -0.826926940721E+03   -0.11329E-04   -0.35113E-04   720   0.665E-02
   1 F= -.82692694E+03 E0= -.82692694E+03  d E =-.109255E-14  mag=     1.0000

  free  energy   TOTEN  =      -826.92694072 eV
  energy  without entropy=     -826.92694072  energy(sigma->0) =     -826.92694072
```

It started from an earlier relaxed structure of charge −1, whose atoms had ended in other places. In 33 steps F fell by 0.37 eV, E0 ended at −826.9269 eV, and the largest force ended at 0.364 eV/Å. The cell's moment is 1.00 μB. The relaxation and the second sampling of k took 60 min of wall time on 16 CPU cores.

Its atoms are N 1 to 13, O 14 to 60, Ag 61 to 69 and In 70 to 78. These are the relaxed atoms nearest to the defect, and any others that moved far or hold much spin, with the moments that VASP found in their spheres.

| Atom | From the defect (Å) | Offset x, y, z (Å) | Moved (Å) | Moment (μB) |
|---|---|---|---|---|
| N13 (the defect's) | 0.00 | 0.00 0.00 0.00 | 0.15 | 0.25 |
| N11 | 1.25 | 0.67 0.32 −1.01 | 0.15 | −0.02 |
| Ag63 | 2.08 | −0.55 1.68 1.09 | 0.64 | 0.21 |
| Ag65 | 2.13 | −0.73 −2.00 0.01 | 0.65 | 0.18 |
| O59 | 2.21 | 0.99 −0.61 −1.88 | 0.13 | 0.03 |
| O22 | 2.22 | 1.07 1.53 −1.19 | 0.31 | 0.05 |
| O50 | 2.96 | 1.16 0.46 2.69 | 0.33 | 0.01 |
| N7 | 3.06 | −2.91 0.27 −0.90 | 0.07 | 0.00 |
| O44 | 3.07 | −2.49 −0.64 −1.68 | 0.11 | 0.00 |
| O54 | 3.10 | −2.52 1.47 −1.04 | 0.13 | 0.01 |
| O41 | 3.10 | −1.35 −1.59 2.29 | 0.23 | 0.03 |
| Ag68 | 3.18 | 2.20 −2.30 −0.13 | 0.09 | 0.01 |
| N9 | 3.28 | 1.34 −0.77 2.89 | 0.17 | 0.00 |
| O56 | 3.28 | 2.04 −1.48 2.10 | 0.07 | 0.01 |
| O34 | 3.33 | −2.18 0.43 2.48 | 0.53 | 0.03 |
| Ag66 | 3.63 | 2.62 2.02 1.50 | 0.55 | 0.01 |
| In73 | 3.75 | −0.75 −1.14 −3.49 | 0.34 | 0.00 |
| O52 | 4.08 | −0.02 −3.87 1.31 | 0.45 | 0.00 |
| O53 | 4.20 | −1.39 3.55 1.77 | 0.69 | 0.01 |
| O60 | 4.20 | 0.83 −1.33 3.90 | 0.31 | 0.00 |
| O36 | 4.24 | −2.87 −3.08 0.48 | 0.98 | 0.00 |
| O14 | 4.24 | −0.41 4.22 −0.08 | 0.45 | 0.01 |
| N10 | 4.69 | −0.98 4.48 0.99 | 0.38 | 0.00 |
| O46 | 4.85 | 1.37 −4.65 −0.19 | 0.40 | 0.00 |

These pairs are much closer than any of their kind in the perfect crystal: N–N at 1.25 Å, Ag–N at 2.08 Å and Ag–N at 2.13 Å.

VASP's levels round the last filled one were these, in eV.

```
 spin component 1
 k-point     1 :       0.1880    0.2700    0.1670
  band No.  band energies     occupation
    277       2.5923      1.00000
    278       2.6533      1.00000
    279       2.7282      1.00000
    280       2.7933      1.00000
    281       2.8474      1.00000
    282       2.9530      1.00000
    283       5.1912      0.00000
    284       5.2612      0.00000
    285       5.3742      0.00000
    286       5.4242      0.00000
    287       5.5590      0.00000
    288       5.6653      0.00000
 spin component 2
 k-point     1 :       0.1880    0.2700    0.1670
  band No.  band energies     occupation
    276       2.5723      1.00000
    277       2.6123      1.00000
    278       2.6775      1.00000
    279       2.7644      1.00000
    280       2.8055      1.00000
    281       2.8736      1.00000
    282       3.5374      0.00000
    283       5.1981      0.00000
    284       5.2670      0.00000
    285       5.3779      0.00000
    286       5.4315      0.00000
    287       5.5642      0.00000
```

The mean potential at the atoms differs from the perfect cell's so that +0.009 eV is added to each, and the perfect cell's highest filled level, 2.947 eV, is taken away. The shares are from VASP's projections on the atoms.

| Spin | Band | Level (eV) | Filling | Atoms spanned | Largest shares |
|---|---|---|---|---|---|
| up | 282 | 0.02 | 1.00 | 11.4 | Ag63 18%, Ag65 16%, N13 11% |
| up | 283 | 2.25 | 0.00 | 39.6 | N7 8%, N8 4%, In75 4% |
| down | 281 | −0.06 | 1.00 | 13.6 | Ag64 19%, Ag68 12%, Ag61 6% |
| down | 282 | 0.60 | 0.00 | 6.2 | Ag63 26%, Ag65 22%, N13 20% |

E_defect − E_perfect = −826.9269 − (−826.0454) = −0.882 eV.

With the second sampling of k the same atoms gave this.

```
   1 F= -.82689297E+03 E0= -.82689297E+03  d E =-.332938E-27  mag=     1.0000
```

There the difference is −826.8930 − (−825.9976) = −0.895 eV. The error bar is √(0.014² + 0.007²), which is rounded to 0.02 eV.

Against the pure elements, with E_F = 0, E_f = −0.882 − (−8.919) + (−5.676) = 2.36 ± 0.02 eV. It becomes 2.36 − (−0.77) + (0.06) = 3.19 eV when O-rich and 2.36 − (0.06) + (−0.27) = 2.03 eV when O-poor.

##### Charge 0, another start

VASP printed this energy after each step of the relaxation, in eV, and then these last iterations.

```
   1 F= -.82641741E+03 E0= -.82641741E+03  d E =-.582124E-19  mag=     1.0000
   1 F= -.82310039E+03 E0= -.82310039E+03  d E =-.823100E+03  mag=     0.9996
   2 F= -.82641198E+03 E0= -.82641198E+03  d E =-.826412E+03  mag=     0.9999
   3 F= -.82394784E+03 E0= -.82394784E+03  d E =-.823948E+03  mag=     0.9998
   4 F= -.82660896E+03 E0= -.82660896E+03  d E =-.826609E+03  mag=     1.0001
   5 F= -.82635686E+03 E0= -.82635686E+03  d E =-.826357E+03  mag=     0.9998
   6 F= -.82670086E+03 E0= -.82670086E+03  d E =-.826701E+03  mag=     1.0000
   7 F= -.82587470E+03 E0= -.82587470E+03  d E =-.825875E+03  mag=     0.9999
   8 F= -.82672736E+03 E0= -.82672736E+03  d E =-.826727E+03  mag=     1.0001
   9 F= -.82637419E+03 E0= -.82637419E+03  d E =-.826374E+03  mag=     1.0001
  10 F= -.82676467E+03 E0= -.82676467E+03  d E =-.826765E+03  mag=     1.0002
  11 F= -.82624499E+03 E0= -.82624499E+03  d E =-.826245E+03  mag=     1.0000
  12 F= -.82674086E+03 E0= -.82674086E+03  d E =-.826741E+03  mag=     1.0000
  13 F= -.82680471E+03 E0= -.82680471E+03  d E =-.826805E+03  mag=     1.0000
  14 F= -.82682917E+03 E0= -.82682917E+03  d E =-.826829E+03  mag=     0.9999
  15 F= -.82671784E+03 E0= -.82671784E+03  d E =-.826718E+03  mag=     1.0000
  16 F= -.82683347E+03 E0= -.82683347E+03  d E =-.826833E+03  mag=     1.0000
  17 F= -.82672215E+03 E0= -.82672215E+03  d E =-.826722E+03  mag=     1.0000
  18 F= -.82685229E+03 E0= -.82685229E+03  d E =-.826852E+03  mag=     1.0000
  19 F= -.82676997E+03 E0= -.82676997E+03  d E =-.826770E+03  mag=     1.0000
  20 F= -.82686091E+03 E0= -.82686091E+03  d E =-.826861E+03  mag=     1.0000
  21 F= -.82676103E+03 E0= -.82676103E+03  d E =-.826761E+03  mag=     1.0000
  22 F= -.82687246E+03 E0= -.82687246E+03  d E =-.826872E+03  mag=     1.0000
  23 F= -.82682308E+03 E0= -.82682308E+03  d E =-.826823E+03  mag=     1.0000
  24 F= -.82688675E+03 E0= -.82688675E+03  d E =-.826887E+03  mag=     1.0000
  25 F= -.82682274E+03 E0= -.82682274E+03  d E =-.826823E+03  mag=     1.0000
  26 F= -.82689640E+03 E0= -.82689640E+03  d E =-.826896E+03  mag=     1.0000
  27 F= -.82683726E+03 E0= -.82683726E+03  d E =-.826837E+03  mag=     1.0000
  28 F= -.82690177E+03 E0= -.82690177E+03  d E =-.826902E+03  mag=     1.0000
  29 F= -.82688495E+03 E0= -.82688495E+03  d E =-.826885E+03  mag=     1.0000
  30 F= -.82687515E+03 E0= -.82687515E+03  d E =-.826875E+03  mag=     1.0000
  31 F= -.82677250E+03 E0= -.82677250E+03  d E =-.826773E+03  mag=     1.0000
  32 F= -.82687930E+03 E0= -.82687930E+03  d E =-.826879E+03  mag=     1.0000
  33 F= -.82679159E+03 E0= -.82679159E+03  d E =-.826792E+03  mag=     1.0000
   1 F= -.82687912E+03 E0= -.82687912E+03  d E =-.190483E-19  mag=     1.0000
   1 F= -.82690171E+03 E0= -.82690171E+03  d E =-.480654E-20  mag=     1.0000

       N       E                     dE             d eps       ncg     rms          rms(c)
...
DAV:   4    -0.826899495252E+03    0.22814E-01   -0.59482E-01  1680   0.286E+00    0.150E+00
DAV:   5    -0.826902566774E+03   -0.30715E-02   -0.13914E-01  1352   0.132E+00    0.831E-01
DAV:   6    -0.826903364195E+03   -0.79742E-03   -0.44468E-02  1728   0.661E-01    0.461E-01
DAV:   7    -0.826902195327E+03    0.11689E-02   -0.71203E-03  1392   0.248E-01    0.309E-01
DAV:   8    -0.826901751061E+03    0.44427E-03   -0.43080E-03  1424   0.189E-01    0.109E-01
DAV:   9    -0.826901706142E+03    0.44919E-04   -0.82923E-04  1136   0.103E-01
   1 F= -.82690171E+03 E0= -.82690171E+03  d E =-.480654E-20  mag=     1.0000

  free  energy   TOTEN  =      -826.90170614 eV
  energy  without entropy=     -826.90170614  energy(sigma->0) =     -826.90170614
```

It started from PET-MAD's structure, slightly shaken. In 36 steps F fell by 0.48 eV, E0 ended at −826.9017 eV, and the largest force ended at 0.235 eV/Å. The cell's moment is 1.00 μB. The relaxation and the second sampling of k took 57 min of wall time on 16 CPU cores.

Its atoms are N 1 to 13, O 14 to 60, Ag 61 to 69 and In 70 to 78. These are the relaxed atoms nearest to the defect, and any others that moved far or hold much spin, with the moments that VASP found in their spheres.

| Atom | From the defect (Å) | Offset x, y, z (Å) | Moved (Å) | Moment (μB) |
|---|---|---|---|---|
| N13 (the defect's) | 0.00 | 0.00 0.00 0.00 | 0.07 | 0.28 |
| N11 | 1.26 | 0.64 0.35 −1.03 | 0.07 | −0.02 |
| Ag63 | 2.16 | −0.11 1.60 1.45 | 0.45 | 0.17 |
| Ag65 | 2.17 | −0.83 −2.01 −0.11 | 0.48 | 0.21 |
| O22 | 2.22 | 1.03 1.57 −1.19 | 0.21 | 0.04 |
| O59 | 2.23 | 0.95 −0.54 −1.94 | 0.11 | 0.04 |
| O41 | 2.99 | −1.28 −1.55 2.22 | 0.23 | 0.03 |
| N7 | 3.04 | −2.85 0.32 −1.01 | 0.07 | 0.00 |
| O44 | 3.13 | −2.47 −0.55 −1.85 | 0.05 | 0.00 |
| O56 | 3.19 | 2.16 −1.23 2.00 | 0.16 | 0.00 |
| Ag68 | 3.20 | 2.25 −2.27 −0.21 | 0.11 | 0.01 |
| O54 | 3.25 | −2.60 1.55 −1.17 | 0.05 | 0.00 |
| O34 | 3.28 | −2.08 0.47 2.49 | 0.50 | 0.01 |
| O50 | 3.29 | 1.12 0.36 3.07 | 0.14 | 0.02 |
| O21 | 4.22 | 2.10 3.61 0.61 | 0.54 | 0.01 |
| O30 | 4.56 | −2.03 −4.07 −0.38 | 0.71 | 0.02 |
| O45 | 4.82 | −2.63 −1.14 3.88 | 0.45 | 0.01 |
| O36 | 5.03 | −3.23 −3.60 1.38 | 0.30 | 0.00 |

These pairs are much closer than any of their kind in the perfect crystal: N–N at 1.26 Å, Ag–N at 2.16 Å and Ag–N at 2.17 Å.

VASP's levels round the last filled one were these, in eV.

```
 spin component 1
 k-point     1 :       0.1880    0.2700    0.1670
  band No.  band energies     occupation
    277       2.6871      1.00000
    278       2.6981      1.00000
    279       2.8111      1.00000
    280       2.8925      1.00000
    281       2.9618      1.00000
    282       3.0330      1.00000
    283       5.1687      0.00000
    284       5.2394      0.00000
    285       5.3550      0.00000
    286       5.4178      0.00000
    287       5.4843      0.00000
    288       5.6606      0.00000
 spin component 2
 k-point     1 :       0.1880    0.2700    0.1670
  band No.  band energies     occupation
    276       2.5873      1.00000
    277       2.7006      1.00000
    278       2.7200      1.00000
    279       2.8413      1.00000
    280       2.9307      1.00000
    281       2.9784      1.00000
    282       3.6847      0.00000
    283       5.1767      0.00000
    284       5.2432      0.00000
    285       5.3597      0.00000
    286       5.4206      0.00000
    287       5.4919      0.00000
```

The mean potential at the atoms differs from the perfect cell's so that −0.003 eV is added to each, and the perfect cell's highest filled level, 2.947 eV, is taken away. The shares are from VASP's projections on the atoms.

| Spin | Band | Level (eV) | Filling | Atoms spanned | Largest shares |
|---|---|---|---|---|---|
| up | 282 | 0.08 | 1.00 | 13.7 | Ag65 14%, Ag63 13%, Ag67 11% |
| up | 283 | 2.22 | 0.00 | 39.7 | N7 8%, In75 4%, In78 4% |
| down | 281 | 0.03 | 1.00 | 3.7 | Ag67 50%, O20 9%, O58 6% |
| down | 282 | 0.74 | 0.00 | 6.1 | Ag65 26%, N13 22%, Ag63 21% |

E_defect − E_perfect = −826.9017 − (−826.0454) = −0.856 eV.

With the second sampling of k the same atoms gave this.

```
   1 F= -.82684303E+03 E0= -.82684303E+03  d E =-.192687E-11  mag=     1.0000
```

There the difference is −826.8430 − (−825.9976) = −0.845 eV. The error bar is √(0.011² + 0.006²), which is rounded to 0.01 eV.

Against the pure elements, with E_F = 0, E_f = −0.856 − (−8.919) + (−5.676) = 2.39 ± 0.01 eV. It becomes 2.39 − (−0.77) + (0.06) = 3.22 eV when O-rich and 2.39 − (0.06) + (−0.27) = 2.05 eV when O-poor. The first start shown for this charge has a formation energy lower by 0.025 eV, and that one counts.

Another start, from the atoms of charge +1, ended at nearly the same energy, in 54 min of wall time on 16 CPU cores.

```
1 F= -.82689946E+03 E0= -.82689946E+03  d E =-.196792E-18  mag=     1.0000
```

##### Charge −1

VASP printed this energy after each step of the relaxation, in eV, and then these last iterations.

```
   1 F= -.82203498E+03 E0= -.82203498E+03  d E =-.378050E-18
   1 F= -.82173951E+03 E0= -.82173951E+03  d E =-.821740E+03
   2 F= -.82251404E+03 E0= -.82251404E+03  d E =-.822514E+03
   3 F= -.82212363E+03 E0= -.82212363E+03  d E =-.822124E+03
   4 F= -.82280430E+03 E0= -.82280430E+03  d E =-.822804E+03
   5 F= -.82261080E+03 E0= -.82261080E+03  d E =-.822611E+03
   6 F= -.82290386E+03 E0= -.82290386E+03  d E =-.822904E+03
   7 F= -.82240732E+03 E0= -.82240732E+03  d E =-.822407E+03
   8 F= -.82303998E+03 E0= -.82303998E+03  d E =-.823040E+03
   9 F= -.82205098E+03 E0= -.82205098E+03  d E =-.822051E+03
  10 F= -.82305530E+03 E0= -.82305530E+03  d E =-.823055E+03
  11 F= -.82244009E+03 E0= -.82244009E+03  d E =-.822440E+03
  12 F= -.82309433E+03 E0= -.82309433E+03  d E =-.823094E+03
  13 F= -.82251626E+03 E0= -.82251626E+03  d E =-.822516E+03
  14 F= -.82307046E+03 E0= -.82307046E+03  d E =-.823070E+03
  15 F= -.82314001E+03 E0= -.82314001E+03  d E =-.823140E+03
  16 F= -.82316216E+03 E0= -.82316216E+03  d E =-.823162E+03
  17 F= -.82283226E+03 E0= -.82283226E+03  d E =-.822832E+03
  18 F= -.82317815E+03 E0= -.82317815E+03  d E =-.823178E+03
  19 F= -.82314561E+03 E0= -.82314561E+03  d E =-.823146E+03
  20 F= -.82318821E+03 E0= -.82318821E+03  d E =-.823188E+03
  21 F= -.82312625E+03 E0= -.82312625E+03  d E =-.823126E+03
  22 F= -.82319313E+03 E0= -.82319313E+03  d E =-.823193E+03
  23 F= -.82318978E+03 E0= -.82318978E+03  d E =-.823190E+03
  24 F= -.82314121E+03 E0= -.82314121E+03  d E =-.823141E+03
  25 F= -.82320795E+03 E0= -.82320795E+03  d E =-.823208E+03
  26 F= -.82317547E+03 E0= -.82317547E+03  d E =-.823175E+03
  27 F= -.82321131E+03 E0= -.82321131E+03  d E =-.823211E+03
  28 F= -.82319676E+03 E0= -.82319676E+03  d E =-.823197E+03
  29 F= -.82314131E+03 E0= -.82314131E+03  d E =-.823141E+03
  30 F= -.82322016E+03 E0= -.82322016E+03  d E =-.823220E+03
  31 F= -.82303853E+03 E0= -.82303853E+03  d E =-.823039E+03
  32 F= -.82323645E+03 E0= -.82323645E+03  d E =-.823236E+03
  33 F= -.82323588E+03 E0= -.82323588E+03  d E =-.823236E+03
  34 F= -.82322176E+03 E0= -.82322176E+03  d E =-.823222E+03
  35 F= -.82318014E+03 E0= -.82318014E+03  d E =-.823180E+03
  36 F= -.82325315E+03 E0= -.82325315E+03  d E =-.823253E+03
  37 F= -.82325874E+03 E0= -.82325874E+03  d E =-.823259E+03
  38 F= -.82321128E+03 E0= -.82321128E+03  d E =-.823211E+03
  39 F= -.82328297E+03 E0= -.82328297E+03  d E =-.823283E+03
  40 F= -.82330126E+03 E0= -.82330126E+03  d E =-.823301E+03
  41 F= -.82324300E+03 E0= -.82324300E+03  d E =-.823243E+03
  42 F= -.82332087E+03 E0= -.82332087E+03  d E =-.823321E+03
  43 F= -.82332890E+03 E0= -.82332890E+03  d E =-.823329E+03
  44 F= -.82326997E+03 E0= -.82326997E+03  d E =-.823270E+03
  45 F= -.82334789E+03 E0= -.82334789E+03  d E =-.823348E+03
  46 F= -.82333721E+03 E0= -.82333721E+03  d E =-.823337E+03
  47 F= -.82324910E+03 E0= -.82324910E+03  d E =-.823249E+03
  48 F= -.82336437E+03 E0= -.82336437E+03  d E =-.823364E+03
  49 F= -.82331843E+03 E0= -.82331843E+03  d E =-.823318E+03
  50 F= -.82338487E+03 E0= -.82338487E+03  d E =-.823385E+03
  51 F= -.82338876E+03 E0= -.82338876E+03  d E =-.823389E+03
  52 F= -.82335092E+03 E0= -.82335092E+03  d E =-.823351E+03
  53 F= -.82340490E+03 E0= -.82340490E+03  d E =-.823405E+03
  54 F= -.82341203E+03 E0= -.82341203E+03  d E =-.823412E+03
  55 F= -.82336871E+03 E0= -.82336871E+03  d E =-.823369E+03
  56 F= -.82341861E+03 E0= -.82341861E+03  d E =-.823419E+03
  57 F= -.82338117E+03 E0= -.82338117E+03  d E =-.823381E+03
  58 F= -.82342686E+03 E0= -.82342686E+03  d E =-.823427E+03
  59 F= -.82342577E+03 E0= -.82342577E+03  d E =-.823426E+03
   1 F= -.82342577E+03 E0= -.82342577E+03  d E =-.454055E-22

       N       E                     dE             d eps       ncg     rms          rms(c)
DAV:   1    -0.823425786774E+03   -0.82343E+03   -0.13250E-04   320   0.791E-02    0.234E-02
DAV:   2    -0.823425777492E+03    0.92826E-05   -0.80222E-05   320   0.494E-02    0.106E-02
DAV:   3    -0.823425774265E+03    0.32267E-05   -0.22244E-05   320   0.204E-02    0.639E-03
DAV:   4    -0.823425773571E+03    0.69380E-06   -0.86483E-06   320   0.205E-02
   1 F= -.82342577E+03 E0= -.82342577E+03  d E =-.454055E-22

  free  energy   TOTEN  =      -823.42577357 eV
  energy  without entropy=     -823.42577357  energy(sigma->0) =     -823.42577357
```

It started from the perfect crystal's positions, slightly shaken. In 61 steps F fell by 1.39 eV, E0 ended at −823.4258 eV, and the largest force ended at 0.567 eV/Å. The relaxation hadn't ended, with about 0.09 eV still to gain, so the energy is an upper bound. Its electrons are even in number, and this run had no unpaired spins. The relaxation and the second sampling of k took 37 min of wall time on 16 CPU cores.

Its atoms are N 1 to 13, O 14 to 60, Ag 61 to 69 and In 70 to 78. These are the relaxed atoms nearest to the defect, and any others that moved far.

| Atom | From the defect (Å) | Offset x, y, z (Å) | Moved (Å) |
|---|---|---|---|
| N13 (the defect's) | 0.00 | 0.00 0.00 0.00 | 0.18 |
| N11 | 1.23 | 0.62 0.32 −1.01 | 0.17 |
| Ag63 | 2.12 | −0.71 1.52 1.30 | 0.40 |
| Ag65 | 2.20 | −0.75 −2.07 −0.01 | 0.68 |
| O59 | 2.25 | 0.90 −0.62 −1.97 | 0.18 |
| O22 | 2.25 | 1.11 1.51 −1.25 | 0.43 |
| N7 | 3.11 | −2.96 0.24 −0.92 | 0.06 |
| O41 | 3.12 | −1.40 −1.48 2.37 | 0.25 |
| O50 | 3.13 | 1.07 0.40 2.92 | 0.09 |
| Ag68 | 3.14 | 2.11 −2.33 −0.16 | 0.08 |
| O56 | 3.16 | 2.06 −1.33 1.99 | 0.17 |
| O44 | 3.17 | −2.57 −0.66 −1.73 | 0.09 |
| O54 | 3.20 | −2.64 1.45 −1.08 | 0.09 |
| Ag66 | 3.23 | 2.17 1.93 1.41 | 0.75 |
| O23 | 3.43 | 3.42 0.25 0.23 | 0.41 |
| In73 | 3.77 | −0.82 −1.16 −3.49 | 0.36 |
| O53 | 4.18 | −1.48 3.53 1.70 | 0.64 |
| O14 | 4.27 | −0.53 4.23 −0.15 | 0.39 |
| O36 | 4.29 | −2.91 −3.11 0.52 | 0.93 |
| N10 | 4.67 | −1.08 4.45 0.93 | 0.34 |
| O21 | 4.91 | 1.88 4.29 1.47 | 0.91 |
| O46 | 4.93 | 1.32 −4.75 −0.22 | 0.38 |
| O16 | 4.95 | 0.51 3.36 3.60 | 0.45 |
| O30 | 5.00 | 2.53 4.27 −0.62 | 0.40 |

These pairs are much closer than any of their kind in the perfect crystal: N–N at 1.23 Å, Ag–N at 2.12 Å, Ag–N at 2.20 Å and Ag–Ag at 2.87 Å.

VASP's levels round the last filled one were these, in eV.

```
 k-point     1 :       0.1880    0.2700    0.1670
  band No.  band energies     occupation
    277       2.6365      2.00000
    278       2.6885      2.00000
    279       2.7689      2.00000
    280       2.8139      2.00000
    281       2.8329      2.00000
    282       3.4093      2.00000
    283       5.1660      0.00000
    284       5.2116      0.00000
    285       5.3078      0.00000
    286       5.4095      0.00000
    287       5.4993      0.00000
    288       5.6993      0.00000
```

The mean potential at the atoms differs from the perfect cell's so that −0.024 eV is added to each, and the perfect cell's highest filled level, 2.947 eV, is taken away. The shares are from VASP's projections on the atoms.

| Band | Level (eV) | Filling | Atoms spanned | Largest shares |
|---|---|---|---|---|
| 282 | 0.44 | 1.00 | 5.7 | Ag65 28%, Ag63 21%, N13 21% |
| 283 | 2.19 | 0.00 | 24.8 | N12 11%, N7 10%, N8 5% |

VASP's potentials at the atoms were these, in eV.

```
       1 -74.4765       2 -74.7472       3 -75.0701       4 -74.7792       5 -74.3237
       6 -74.4403       7 -75.0427       8 -74.9800       9 -74.2822      10 -74.5741
      11 -73.3860      12 -75.2207      13 -68.3822      14 -76.4609      15 -74.2673
      16 -76.7392      17 -74.3869      18 -76.4690      19 -76.6100      20 -76.6758
      21 -76.8232      22 -76.0658      23 -77.0555      24 -74.7623      25 -76.3922
      26 -76.7293      27 -74.6316      28 -77.0333      29 -76.5504      30 -76.7121
      31 -74.4629      32 -76.8995      33 -74.3470      34 -76.3294      35 -77.0142
      36 -76.7854      37 -76.4234      38 -77.1196      39 -76.9974      40 -74.8359
      41 -76.3416      42 -76.8937      43 -74.7167      44 -76.9805      45 -76.2444
      46 -76.3369      47 -74.3558      48 -77.1924      49 -74.2644      50 -76.3148
      51 -77.2206      52 -76.4716      53 -76.6951      54 -77.0134      55 -74.7172
      56 -76.2063      57 -77.1630      58 -74.7098      59 -76.2024      60 -76.2556
      61 -78.1475      62 -78.2572      63 -78.5408      64 -78.2651      65 -78.3361
      66 -78.3974      67 -78.0129      68 -78.4199      69 -78.2055      70-102.1487
      71-102.0481      72-101.8827      73-102.0878      74-102.1762      75-101.9622
      76-102.0345      77-102.0442      78-102.0234
```

The point-charge model gives +0.188 eV for the images. Beyond 5.08 Å the 33 far atoms' potentials differ from the model's by −0.050 V, with a scatter of 0.155 V. So E_corr = 0.188 − (−1)(−0.050) = +0.138 eV.

E_defect − E_perfect = −823.4258 − (−826.0454) = 2.620 eV.

With the second sampling of k the same atoms gave this.

```
   1 F= -.82339429E+03 E0= -.82339429E+03  d E =-.860396E-34
```

There the difference is −823.3943 − (−825.9976) = 2.603 eV. The error bar is √(0.016² + 0.155² + 0.087²), which is rounded to 0.18 eV.

Against the pure elements, with E_F = 0, E_f = 2.620 + (0.138) − (−8.919) + (−5.676) + (−1)(2.064) = 3.94 ± 0.18 eV. It becomes 3.94 − (−0.77) + (0.06) = 4.77 eV when O-rich and 3.94 − (0.06) + (−0.27) = 3.60 eV when O-poor.

##### Charge −1, another start, from the atoms of charge 0

VASP printed this energy after each step of the relaxation, in eV, and then these last iterations.

```
   1 F= -.82293173E+03 E0= -.82293173E+03  d E =-.549739E-38
   1 F= -.82016219E+03 E0= -.82016219E+03  d E =-.820162E+03
   2 F= -.82310575E+03 E0= -.82310575E+03  d E =-.823106E+03
   3 F= -.82167000E+03 E0= -.82167000E+03  d E =-.821670E+03
   4 F= -.82307394E+03 E0= -.82307394E+03  d E =-.823074E+03
   5 F= -.82313328E+03 E0= -.82313328E+03  d E =-.823133E+03
   6 F= -.82314385E+03 E0= -.82314385E+03  d E =-.823144E+03
   7 F= -.82272552E+03 E0= -.82272552E+03  d E =-.822726E+03
   8 F= -.82320187E+03 E0= -.82320187E+03  d E =-.823202E+03
   9 F= -.82295186E+03 E0= -.82295186E+03  d E =-.822952E+03
  10 F= -.82321468E+03 E0= -.82321468E+03  d E =-.823215E+03
  11 F= -.82304224E+03 E0= -.82304224E+03  d E =-.823042E+03
  12 F= -.82324233E+03 E0= -.82324233E+03  d E =-.823242E+03
  13 F= -.82314993E+03 E0= -.82314993E+03  d E =-.823150E+03
  14 F= -.82325330E+03 E0= -.82325330E+03  d E =-.823253E+03
  15 F= -.82312056E+03 E0= -.82312056E+03  d E =-.823121E+03
  16 F= -.82325735E+03 E0= -.82325735E+03  d E =-.823257E+03
  17 F= -.82323847E+03 E0= -.82323847E+03  d E =-.823238E+03
  18 F= -.82319740E+03 E0= -.82319740E+03  d E =-.823197E+03
  19 F= -.82325852E+03 E0= -.82325852E+03  d E =-.823259E+03
  20 F= -.82317789E+03 E0= -.82317789E+03  d E =-.823178E+03
  21 F= -.82326622E+03 E0= -.82326622E+03  d E =-.823266E+03
  22 F= -.82319686E+03 E0= -.82319686E+03  d E =-.823197E+03
  23 F= -.82326826E+03 E0= -.82326826E+03  d E =-.823268E+03
  24 F= -.82320805E+03 E0= -.82320805E+03  d E =-.823208E+03
  25 F= -.82326811E+03 E0= -.82326811E+03  d E =-.823268E+03
  26 F= -.82320420E+03 E0= -.82320420E+03  d E =-.823204E+03
  27 F= -.82326962E+03 E0= -.82326962E+03  d E =-.823270E+03
  28 F= -.82320029E+03 E0= -.82320029E+03  d E =-.823200E+03
   1 F= -.82326957E+03 E0= -.82326957E+03  d E =-.668237E-25

       N       E                     dE             d eps       ncg     rms          rms(c)
...
DAV:   4    -0.823281692471E+03   -0.62986E-01   -0.12019E+00   808   0.354E+00    0.192E+00
DAV:   5    -0.823273347583E+03    0.83449E-02   -0.27164E-01   800   0.160E+00    0.102E+00
DAV:   6    -0.823271951523E+03    0.13961E-02   -0.39826E-02   688   0.695E-01    0.531E-01
DAV:   7    -0.823269974567E+03    0.19770E-02   -0.11616E-02   848   0.415E-01    0.308E-01
DAV:   8    -0.823269563225E+03    0.41134E-03   -0.45509E-03   856   0.204E-01    0.115E-01
DAV:   9    -0.823269566959E+03   -0.37335E-05   -0.93177E-04   536   0.898E-02
   1 F= -.82326957E+03 E0= -.82326957E+03  d E =-.668237E-25

  free  energy   TOTEN  =      -823.26956696 eV
  energy  without entropy=     -823.26956696  energy(sigma->0) =     -823.26956696
```

It started from an earlier relaxed structure of charge 0, whose atoms had ended in other places. In 30 steps F fell by 0.34 eV, E0 ended at −823.2696 eV, and the largest force ended at 0.295 eV/Å. Its electrons are even in number, and this run had no unpaired spins. The relaxation and the second sampling of k took 42 min of wall time on 16 CPU cores.

Its atoms are N 1 to 13, O 14 to 60, Ag 61 to 69 and In 70 to 78. These are the relaxed atoms nearest to the defect, and any others that moved far.

| Atom | From the defect (Å) | Offset x, y, z (Å) | Moved (Å) |
|---|---|---|---|
| N13 (the defect's) | 0.00 | 0.00 0.00 0.00 | 0.18 |
| N11 | 1.23 | 0.57 0.35 −1.03 | 0.16 |
| Ag63 | 2.18 | −0.42 1.60 1.42 | 0.38 |
| Ag65 | 2.21 | −0.86 −2.03 −0.04 | 0.59 |
| O22 | 2.24 | 0.99 1.57 −1.26 | 0.36 |
| O59 | 2.26 | 0.84 −0.54 −2.02 | 0.24 |
| Ag68 | 3.02 | 2.04 −2.22 −0.18 | 0.06 |
| O41 | 3.07 | −1.43 −1.41 2.33 | 0.20 |
| O56 | 3.11 | 2.02 −1.20 2.05 | 0.18 |
| N7 | 3.14 | −2.97 0.32 −0.97 | 0.04 |
| O44 | 3.21 | −2.59 −0.56 −1.80 | 0.05 |
| O54 | 3.30 | −2.69 1.54 −1.13 | 0.06 |
| O50 | 3.32 | 0.95 0.35 3.16 | 0.20 |
| O23 | 3.34 | 3.34 0.08 0.10 | 0.14 |
| O34 | 3.60 | −2.35 0.54 2.68 | 0.35 |
| O21 | 4.14 | 1.93 3.61 0.64 | 0.54 |
| O30 | 4.64 | −2.23 −4.06 −0.36 | 0.70 |
| O45 | 5.02 | −2.88 −1.16 3.95 | 0.46 |
| O36 | 5.15 | −3.41 −3.60 1.40 | 0.31 |

These pairs are much closer than any of their kind in the perfect crystal: N–N at 1.23 Å, Ag–N at 2.18 Å and Ag–N at 2.21 Å.

VASP's levels round the last filled one were these, in eV.

```
 k-point     1 :       0.1880    0.2700    0.1670
  band No.  band energies     occupation
    277       2.6798      2.00000
    278       2.7293      2.00000
    279       2.8406      2.00000
    280       2.8890      2.00000
    281       2.9027      2.00000
    282       3.6059      2.00000
    283       5.1440      0.00000
    284       5.1896      0.00000
    285       5.2931      0.00000
    286       5.3422      0.00000
    287       5.4336      0.00000
    288       5.6548      0.00000
```

The mean potential at the atoms differs from the perfect cell's so that −0.032 eV is added to each, and the perfect cell's highest filled level, 2.947 eV, is taken away. The shares are from VASP's projections on the atoms.

| Band | Level (eV) | Filling | Atoms spanned | Largest shares |
|---|---|---|---|---|
| 282 | 0.63 | 1.00 | 5.5 | Ag65 31%, N13 20%, Ag63 19% |
| 283 | 2.16 | 0.00 | 18.8 | N7 17%, O39 7%, N8 7% |

VASP's potentials at the atoms were these, in eV.

```
       1 -74.5189       2 -74.5707       3 -75.1581       4 -74.8494       5 -74.2675
       6 -74.3542       7 -75.1456       8 -75.1471       9 -74.3598      10 -74.4379
      11 -73.2543      12 -75.1063      13 -68.1988      14 -76.3598      15 -74.4236
      16 -76.7932      17 -74.4637      18 -76.5157      19 -76.7831      20 -76.5308
      21 -76.5865      22 -75.9192      23 -77.1791      24 -74.9040      25 -76.4379
      26 -76.8044      27 -74.7742      28 -77.0569      29 -76.5756      30 -76.5027
      31 -74.4503      32 -77.1219      33 -74.3737      34 -76.2639      35 -77.1630
      36 -76.5872      37 -76.3480      38 -77.1866      39 -77.1119      40 -74.7135
      41 -76.2818      42 -77.1160      43 -74.7419      44 -77.0712      45 -76.1873
      46 -76.2492      47 -74.3931      48 -77.0661      49 -74.2914      50 -76.3819
      51 -77.0825      52 -76.3782      53 -76.4488      54 -77.1279      55 -74.6819
      56 -76.2819      57 -77.0630      58 -74.7044      59 -76.0070      60 -76.4087
      61 -78.1687      62 -78.2064      63 -78.2694      64 -78.1396      65 -78.2524
      66 -78.4249      67 -77.9291      68 -78.2353      69 -78.2554      70-102.1848
      71-102.1695      72-101.8737      73-102.0611      74-102.0948      75-102.0202
      76-102.0968      77-102.0722      78-102.0431
```

The point-charge model gives +0.188 eV for the images. Beyond 5.08 Å the 32 far atoms' potentials differ from the model's by −0.019 V, with a scatter of 0.095 V. So E_corr = 0.188 − (−1)(−0.019) = +0.169 eV.

E_defect − E_perfect = −823.2696 − (−826.0454) = 2.776 eV.

With the second sampling of k the same atoms gave this.

```
   1 F= -.82321178E+03 E0= -.82321178E+03  d E =-.495106E-22
```

There the difference is −823.2118 − (−825.9976) = 2.786 eV. The error bar is √(0.010² + 0.095² + 0.006²), which is rounded to 0.10 eV.

Against the pure elements, with E_F = 0, E_f = 2.776 + (0.169) − (−8.919) + (−5.676) + (−1)(2.064) = 4.12 ± 0.10 eV. It becomes 4.12 − (−0.77) + (0.06) = 4.95 eV when O-rich and 4.12 − (0.06) + (−0.27) = 3.79 eV when O-poor. The first start shown for this charge has a formation energy lower by 0.186 eV, and that one counts.

##### Its transition levels

Its lowest states cross where E_F = (2.36 − (1.54))/1 = 0.82 eV, from +1 to 0 and E_F = (3.94 − (2.36))/1 = 1.58 eV, from 0 to −1.

#### The O vacancy, on site O8

##### Charge +2

VASP printed this energy after each step of the relaxation, in eV, and then these last iterations.

```
   1 F= -.82447912E+03 E0= -.82447265E+03  d E =-.129386E-01
   1 F= -.82168330E+03 E0= -.82168156E+03  d E =-.821683E+03
   2 F= -.82461190E+03 E0= -.82460580E+03  d E =-.824612E+03
   3 F= -.82440432E+03 E0= -.82439922E+03  d E =-.824404E+03
   4 F= -.82479541E+03 E0= -.82479165E+03  d E =-.824795E+03
   5 F= -.82463796E+03 E0= -.82463505E+03  d E =-.824638E+03
   6 F= -.82491252E+03 E0= -.82490977E+03  d E =-.824913E+03
   7 F= -.82493338E+03 E0= -.82493147E+03  d E =-.824933E+03
   8 F= -.82397097E+03 E0= -.82396918E+03  d E =-.823971E+03
   9 F= -.82486166E+03 E0= -.82485905E+03  d E =-.824862E+03
  10 F= -.82503869E+03 E0= -.82503707E+03  d E =-.825039E+03
  11 F= -.82508011E+03 E0= -.82507829E+03  d E =-.825080E+03
  12 F= -.82481227E+03 E0= -.82481006E+03  d E =-.824812E+03
  13 F= -.82516088E+03 E0= -.82515910E+03  d E =-.825161E+03
  14 F= -.82496600E+03 E0= -.82496270E+03  d E =-.824966E+03
  15 F= -.82520916E+03 E0= -.82520710E+03  d E =-.825209E+03
  16 F= -.82501623E+03 E0= -.82501384E+03  d E =-.825016E+03
  17 F= -.82526102E+03 E0= -.82525888E+03  d E =-.825261E+03
  18 F= -.82507772E+03 E0= -.82507544E+03  d E =-.825078E+03
  19 F= -.82528461E+03 E0= -.82528212E+03  d E =-.825285E+03
  20 F= -.82512257E+03 E0= -.82512031E+03  d E =-.825123E+03
  21 F= -.82532675E+03 E0= -.82532443E+03  d E =-.825327E+03
  22 F= -.82525174E+03 E0= -.82525027E+03  d E =-.825252E+03
  23 F= -.82536303E+03 E0= -.82536115E+03  d E =-.825363E+03
  24 F= -.82532490E+03 E0= -.82532334E+03  d E =-.825325E+03
  25 F= -.82539614E+03 E0= -.82539457E+03  d E =-.825396E+03
  26 F= -.82539779E+03 E0= -.82539705E+03  d E =-.825398E+03
  27 F= -.82535520E+03 E0= -.82535488E+03  d E =-.825355E+03
  28 F= -.82540272E+03 E0= -.82540193E+03  d E =-.825403E+03
  29 F= -.82525016E+03 E0= -.82524920E+03  d E =-.825250E+03
  30 F= -.82543413E+03 E0= -.82543349E+03  d E =-.825434E+03
  31 F= -.82534717E+03 E0= -.82534691E+03  d E =-.825347E+03
  32 F= -.82545368E+03 E0= -.82545323E+03  d E =-.825454E+03
  33 F= -.82544038E+03 E0= -.82544013E+03  d E =-.825440E+03
  34 F= -.82538372E+03 E0= -.82538345E+03  d E =-.825384E+03
  35 F= -.82546461E+03 E0= -.82546424E+03  d E =-.825465E+03
  36 F= -.82535771E+03 E0= -.82535744E+03  d E =-.825358E+03
  37 F= -.82547001E+03 E0= -.82546975E+03  d E =-.825470E+03
  38 F= -.82544970E+03 E0= -.82544944E+03  d E =-.825450E+03
  39 F= -.82548027E+03 E0= -.82548001E+03  d E =-.825480E+03
  40 F= -.82546100E+03 E0= -.82546076E+03  d E =-.825461E+03
  41 F= -.82546061E+03 E0= -.82546044E+03  d E =-.825461E+03
  42 F= -.82534755E+03 E0= -.82534711E+03  d E =-.825348E+03
  43 F= -.82547946E+03 E0= -.82547925E+03  d E =-.825479E+03
  44 F= -.82540792E+03 E0= -.82540759E+03  d E =-.825408E+03
  45 F= -.82546569E+03 E0= -.82546544E+03  d E =-.825466E+03
  46 F= -.82545400E+03 E0= -.82545377E+03  d E =-.825454E+03
   1 F= -.82545398E+03 E0= -.82545376E+03  d E =-.449663E-03
   1 F= -.82548020E+03 E0= -.82547992E+03  d E =-.573406E-03

       N       E                     dE             d eps       ncg     rms          rms(c)
...
DAV:  10    -0.825480500779E+03    0.28850E-02   -0.73152E-02   656   0.577E-01    0.578E-01
DAV:  11    -0.825483631156E+03   -0.31304E-02   -0.71333E-02   672   0.523E-01    0.755E-01
DAV:  12    -0.825480160160E+03    0.34710E-02   -0.32474E-02   600   0.373E-01    0.203E-01
DAV:  13    -0.825480416375E+03   -0.25622E-03   -0.57732E-03   752   0.172E-01    0.237E-01
DAV:  14    -0.825480181119E+03    0.23526E-03   -0.20312E-03   392   0.933E-02    0.750E-02
DAV:  15    -0.825480202427E+03   -0.21308E-04   -0.26173E-04   312   0.569E-02
   1 F= -.82548020E+03 E0= -.82547992E+03  d E =-.573406E-03

  free  energy   TOTEN  =      -825.48020243 eV
  energy  without entropy=     -825.47962902  energy(sigma->0) =     -825.47991572
```

It started from the perfect crystal's positions, slightly shaken. In 49 steps F fell by 1.00 eV, E0 ended at −825.4799 eV, and the largest force ended at 0.264 eV/Å. Its electrons are even in number, and this run had no unpaired spins. The relaxation and the second sampling of k took 66 min of wall time on 16 CPU cores.

Its atoms are N 1 to 12, O 13 to 59, Ag 60 to 68 and In 69 to 77. These are the relaxed atoms nearest to the defect, and any others that moved far.

| Atom | From the defect (Å) | Offset x, y, z (Å) | Moved (Å) |
|---|---|---|---|
| N10 | 1.13 | 0.64 0.77 −0.52 | 0.30 |
| O19 | 1.54 | −0.14 1.53 0.07 | 0.86 |
| Ag62 | 1.87 | 1.28 −1.34 0.30 | 0.69 |
| O13 | 2.28 | 1.26 1.14 −1.52 | 0.16 |
| O47 | 2.64 | −1.42 −0.08 2.22 | 0.12 |
| Ag68 | 2.65 | −1.74 −1.88 0.67 | 0.58 |
| O15 | 2.80 | 1.77 0.03 2.18 | 0.16 |
| O45 | 3.07 | −2.33 1.19 −1.59 | 0.23 |
| N6 | 3.11 | −2.92 0.92 −0.51 | 0.15 |
| O52 | 3.15 | −1.04 −1.98 −2.22 | 0.05 |
| O36 | 3.16 | −3.14 −0.26 −0.17 | 0.43 |
| Ag66 | 3.46 | −0.91 2.28 2.43 | 0.23 |
| N4 | 3.50 | 1.22 −0.31 3.27 | 0.07 |
| O20 | 3.63 | 3.61 −0.28 −0.23 | 0.46 |
| O33 | 3.68 | −0.20 −3.32 1.58 | 0.58 |
| O53 | 3.75 | 1.28 −3.37 −1.03 | 0.36 |
| Ag67 | 3.75 | −0.81 3.48 −1.14 | 0.42 |
| O51 | 3.80 | −3.28 1.89 0.24 | 0.44 |
| O35 | 3.86 | 3.37 1.86 0.20 | 0.54 |
| O55 | 4.36 | −1.36 4.02 0.98 | 0.38 |
| Ag60 | 4.41 | 2.95 2.18 2.45 | 0.31 |
| O24 | 4.41 | 1.88 3.87 0.95 | 0.58 |
| O49 | 4.46 | 2.95 −3.14 1.14 | 0.79 |
| Ag63 | 5.12 | −3.85 2.20 2.56 | 0.34 |

These pairs are much closer than any of their kind in the perfect crystal: Ag–N at 2.35 Å.

VASP's levels round the last filled one were these, in eV.

```
 k-point     1 :       0.1880    0.2700    0.1670
  band No.  band energies     occupation
    273       2.4794      2.00000
    274       2.5168      2.00000
    275       2.6239      2.00000
    276       2.6875      2.00000
    277       2.7211      2.00000
    278       2.8589      1.99328
    279       2.9355      0.00672
    280       5.0406      0.00000
    281       5.2084      0.00000
    282       5.2465      0.00000
    283       5.3135      0.00000
    284       5.3770      0.00000
```

The mean potential at the atoms differs from the perfect cell's so that +0.140 eV is added to each, and the perfect cell's highest filled level, 2.947 eV, is taken away. The shares are from VASP's projections on the atoms.

| Band | Level (eV) | Filling | Atoms spanned | Largest shares |
|---|---|---|---|---|
| 278 | 0.05 | 1.00 | 14.7 | Ag64 17%, Ag63 15%, Ag67 5% |
| 279 | 0.13 | 0.00 | 21.6 | Ag67 10%, Ag60 8%, Ag61 7% |

The defect, or an ion beside it, has taken one or more electrons from the host, each of which leaves a hole. The orbital that holds the hole, or part of it, spans 21.6 atoms and lies near the valence band's edge, so the hole has gone to the band. From this start the defect doesn't localise that carrier, so this isn't counted as a charge state of its own. The carrier is taken as free, which leaves out any weaker binding.

##### Charge +1

VASP printed this energy after each step of the relaxation, in eV, and then these last iterations.

```
   1 F= -.82188846E+03 E0= -.82188642E+03  d E =-.407824E-02  mag=     1.0011
   1 F= -.81927805E+03 E0= -.81927805E+03  d E =-.819278E+03  mag=     1.0005
   2 F= -.82199983E+03 E0= -.82199918E+03  d E =-.822000E+03  mag=     0.9961
   3 F= -.82149308E+03 E0= -.82149308E+03  d E =-.821493E+03  mag=     0.9960
   4 F= -.82211577E+03 E0= -.82211564E+03  d E =-.822116E+03  mag=     0.9946
   5 F= -.82197108E+03 E0= -.82197097E+03  d E =-.821971E+03  mag=     0.9998
   6 F= -.82218221E+03 E0= -.82218217E+03  d E =-.822182E+03  mag=     0.9998
   7 F= -.82223092E+03 E0= -.82223085E+03  d E =-.822231E+03  mag=     1.0021
   8 F= -.82218511E+03 E0= -.82218500E+03  d E =-.822185E+03  mag=     1.0001
   9 F= -.82227664E+03 E0= -.82227658E+03  d E =-.822277E+03  mag=     0.9975
  10 F= -.82223924E+03 E0= -.82223877E+03  d E =-.822239E+03  mag=     0.9870
  11 F= -.82231804E+03 E0= -.82231803E+03  d E =-.822318E+03  mag=     0.9930
  12 F= -.82236538E+03 E0= -.82236534E+03  d E =-.822365E+03  mag=     0.9913
  13 F= -.82220964E+03 E0= -.82220937E+03  d E =-.822210E+03  mag=     1.0054
  14 F= -.82232575E+03 E0= -.82232565E+03  d E =-.822326E+03  mag=     1.0002
  15 F= -.82239090E+03 E0= -.82239082E+03  d E =-.822391E+03  mag=     0.9998
  16 F= -.82242355E+03 E0= -.82242350E+03  d E =-.822424E+03  mag=     1.0004
  17 F= -.82233278E+03 E0= -.82233273E+03  d E =-.822333E+03  mag=     0.9991
  18 F= -.82243288E+03 E0= -.82243279E+03  d E =-.822433E+03  mag=     0.9994
  19 F= -.82231470E+03 E0= -.82231470E+03  d E =-.822315E+03  mag=     0.9982
  20 F= -.82246960E+03 E0= -.82246956E+03  d E =-.822470E+03  mag=     1.0018
  21 F= -.82244406E+03 E0= -.82244406E+03  d E =-.822444E+03  mag=     1.0012
  22 F= -.82249401E+03 E0= -.82249400E+03  d E =-.822494E+03  mag=     0.9998
  23 F= -.82251764E+03 E0= -.82251764E+03  d E =-.822518E+03  mag=     0.9963
  24 F= -.82243758E+03 E0= -.82243758E+03  d E =-.822438E+03  mag=     0.9977
  25 F= -.82253481E+03 E0= -.82253481E+03  d E =-.822535E+03  mag=     0.9991
  26 F= -.82244599E+03 E0= -.82244599E+03  d E =-.822446E+03  mag=     0.9697
  27 F= -.82254796E+03 E0= -.82254796E+03  d E =-.822548E+03  mag=     0.9861
  28 F= -.82240547E+03 E0= -.82240524E+03  d E =-.822405E+03  mag=     0.9780
  29 F= -.82245414E+03 E0= -.82245413E+03  d E =-.822454E+03  mag=     0.1320
  30 F= -.82204948E+03 E0= -.82204948E+03  d E =-.822049E+03  mag=     2.3481
  31 F= -.82276270E+03 E0= -.82276270E+03  d E =-.822763E+03  mag=     1.0001
  32 F= -.82250954E+03 E0= -.82250954E+03  d E =-.822510E+03  mag=     1.0005
  33 F= -.82258262E+03 E0= -.82258262E+03  d E =-.822583E+03  mag=     0.9986
  34 F= -.82233921E+03 E0= -.82233921E+03  d E =-.822339E+03  mag=     1.0008
  35 F= -.82251910E+03 E0= -.82251910E+03  d E =-.822519E+03  mag=     0.9999
  36 F= -.82260769E+03 E0= -.82260769E+03  d E =-.822608E+03  mag=     0.9999
  37 F= -.82261334E+03 E0= -.82261334E+03  d E =-.822613E+03  mag=     1.0003
  38 F= -.82256258E+03 E0= -.82256258E+03  d E =-.822563E+03  mag=     0.9999
   1 F= -.82261335E+03 E0= -.82261335E+03  d E =-.317954E-06  mag=     1.0000
   1 F= -.82255667E+03 E0= -.82255667E+03  d E =-.527648E-05  mag=     1.0000
   1 F= -.82255668E+03 E0= -.82255668E+03  d E =-.738664E-05  mag=     1.0000
   1 F= -.81813993E+03 E0= -.81813993E+03  d E =-.818140E+03  mag=     0.9984
   2 F= -.82241780E+03 E0= -.82241779E+03  d E =-.822418E+03  mag=     0.9985
   3 F= -.82257512E+03 E0= -.82257512E+03  d E =-.822575E+03  mag=     1.0018
   4 F= -.82227544E+03 E0= -.82227544E+03  d E =-.822275E+03  mag=     0.9990
   5 F= -.82256289E+03 E0= -.82256289E+03  d E =-.822563E+03  mag=     0.9999
   6 F= -.82234554E+03 E0= -.82234554E+03  d E =-.822346E+03  mag=     0.9996
   7 F= -.82258133E+03 E0= -.82258133E+03  d E =-.822581E+03  mag=     0.9997
   8 F= -.82232312E+03 E0= -.82232312E+03  d E =-.822323E+03  mag=     1.0008
   9 F= -.82259329E+03 E0= -.82259329E+03  d E =-.822593E+03  mag=     1.0012
  10 F= -.82248940E+03 E0= -.82248940E+03  d E =-.822489E+03  mag=     0.9982
  11 F= -.82260784E+03 E0= -.82260784E+03  d E =-.822608E+03  mag=     1.0004
  12 F= -.82250855E+03 E0= -.82250855E+03  d E =-.822509E+03  mag=     0.9989
  13 F= -.82262045E+03 E0= -.82262045E+03  d E =-.822620E+03  mag=     0.9992
  14 F= -.82247476E+03 E0= -.82247476E+03  d E =-.822475E+03  mag=     1.0002
  15 F= -.82263180E+03 E0= -.82263180E+03  d E =-.822632E+03  mag=     0.9999
  16 F= -.82253750E+03 E0= -.82253750E+03  d E =-.822538E+03  mag=     1.0005
  17 F= -.82264042E+03 E0= -.82264042E+03  d E =-.822640E+03  mag=     0.9998
  18 F= -.82260129E+03 E0= -.82260129E+03  d E =-.822601E+03  mag=     0.9998
  19 F= -.82264954E+03 E0= -.82264954E+03  d E =-.822650E+03  mag=     0.9998
  20 F= -.82260588E+03 E0= -.82260588E+03  d E =-.822606E+03  mag=     0.9999
  21 F= -.82265368E+03 E0= -.82265368E+03  d E =-.822654E+03  mag=     1.0001
  22 F= -.82261537E+03 E0= -.82261537E+03  d E =-.822615E+03  mag=     0.9998
  23 F= -.82265639E+03 E0= -.82265639E+03  d E =-.822656E+03  mag=     1.0001
  24 F= -.82259791E+03 E0= -.82259791E+03  d E =-.822598E+03  mag=     0.9998
  25 F= -.82266234E+03 E0= -.82266234E+03  d E =-.822662E+03  mag=     1.0001
  26 F= -.82263476E+03 E0= -.82263476E+03  d E =-.822635E+03  mag=     1.0002
  27 F= -.82266676E+03 E0= -.82266676E+03  d E =-.822667E+03  mag=     1.0000
  28 F= -.82264433E+03 E0= -.82264433E+03  d E =-.822644E+03  mag=     0.9999
  29 F= -.82267253E+03 E0= -.82267253E+03  d E =-.822673E+03  mag=     1.0000
  30 F= -.82266035E+03 E0= -.82266035E+03  d E =-.822660E+03  mag=     0.9999
  31 F= -.82265715E+03 E0= -.82265715E+03  d E =-.822657E+03  mag=     1.0000
  32 F= -.82260491E+03 E0= -.82260491E+03  d E =-.822605E+03  mag=     1.0000
  33 F= -.82266666E+03 E0= -.82266666E+03  d E =-.822667E+03  mag=     1.0000
  34 F= -.82258596E+03 E0= -.82258596E+03  d E =-.822586E+03  mag=     1.0000
   1 F= -.82266662E+03 E0= -.82266662E+03  d E =-.196362E-05  mag=     1.0000

       N       E                     dE             d eps       ncg     rms          rms(c)
...
DAV:   6    -0.822671345248E+03    0.31119E-02   -0.16424E-01  1640   0.144E+00    0.878E-01
DAV:   7    -0.822668056622E+03    0.32886E-02   -0.28513E-02  1376   0.568E-01    0.501E-01
DAV:   8    -0.822667160757E+03    0.89586E-03   -0.16273E-02  1616   0.376E-01    0.325E-01
DAV:   9    -0.822666639973E+03    0.52078E-03   -0.37506E-03  1672   0.204E-01    0.174E-01
DAV:  10    -0.822666618347E+03    0.21627E-04   -0.18362E-03  1104   0.126E-01    0.977E-02
DAV:  11    -0.822666623617E+03   -0.52708E-05   -0.49832E-04   776   0.915E-02
   1 F= -.82266662E+03 E0= -.82266662E+03  d E =-.196362E-05  mag=     1.0000

  free  energy   TOTEN  =      -822.66662362 eV
  energy  without entropy=     -822.66662165  energy(sigma->0) =     -822.66662264
```

It started from the perfect crystal's positions, slightly shaken. In 77 steps F fell by 0.78 eV, E0 ended at −822.6666 eV, and the largest force ended at 0.339 eV/Å. The cell's moment is 1.00 μB. The last 36 of those steps, a run of their own, and the second sampling of k took 52 min of wall time on 16 CPU cores.

Its atoms are N 1 to 12, O 13 to 59, Ag 60 to 68 and In 69 to 77. These are the relaxed atoms nearest to the defect, and any others that moved far or hold much spin, with the moments that VASP found in their spheres.

| Atom | From the defect (Å) | Offset x, y, z (Å) | Moved (Å) | Moment (μB) |
|---|---|---|---|---|
| N10 | 1.11 | 0.67 0.70 −0.54 | 0.37 | 0.07 |
| O19 | 1.47 | −0.17 1.46 −0.02 | 0.94 | 0.11 |
| Ag62 | 1.84 | 1.14 −1.40 0.33 | 0.60 | 0.11 |
| O13 | 2.30 | 1.40 1.11 −1.45 | 0.26 | 0.08 |
| O47 | 2.60 | −1.41 −0.08 2.19 | 0.15 | 0.00 |
| O15 | 2.70 | 1.60 0.02 2.18 | 0.29 | 0.02 |
| Ag68 | 3.08 | −2.29 −1.97 0.61 | 0.07 | 0.01 |
| O45 | 3.11 | −2.48 0.68 −1.75 | 0.49 | 0.00 |
| N6 | 3.11 | −2.89 0.98 −0.60 | 0.18 | 0.00 |
| O52 | 3.23 | −1.08 −1.99 −2.31 | 0.14 | 0.00 |
| O36 | 3.28 | −3.27 0.08 0.19 | 0.19 | 0.00 |
| O33 | 3.43 | −0.38 −3.14 1.35 | 0.63 | 0.00 |
| N4 | 3.51 | 1.15 −0.32 3.29 | 0.10 | 0.00 |
| Ag66 | 3.54 | −1.16 2.30 2.42 | 0.46 | 0.03 |
| O20 | 3.55 | 3.53 −0.12 0.26 | 0.32 | 0.00 |
| O51 | 3.66 | −2.93 2.18 −0.21 | 0.39 | 0.00 |
| Ag67 | 3.72 | −0.77 3.47 −1.11 | 0.46 | 0.16 |
| O53 | 3.74 | 1.23 −3.36 −1.09 | 0.42 | 0.01 |
| O49 | 4.38 | 2.94 −3.08 1.02 | 0.91 | 0.01 |
| Ag60 | 4.50 | 3.07 2.24 2.42 | 0.41 | 0.02 |
| O28 | 4.67 | 1.06 3.70 2.64 | 0.54 | 0.00 |
| In73 | 4.94 | −2.48 1.88 −3.83 | 0.31 | 0.00 |
| O24 | 4.94 | 1.96 4.46 0.80 | 0.31 | 0.01 |
| O40 | 5.33 | 0.35 −5.19 1.15 | 0.32 | 0.00 |

These pairs are much closer than any of their kind in the perfect crystal: Ag–N at 2.32 Å and Ag–Ag at 2.82 Å.

VASP's levels round the last filled one were these, in eV.

```
 spin component 1
 k-point     1 :       0.1880    0.2700    0.1670
  band No.  band energies     occupation
    274       2.4846      1.00000
    275       2.5653      1.00000
    276       2.6683      1.00000
    277       2.7717      1.00000
    278       2.8321      1.00000
    279       2.9411      1.00000
    280       5.0218      0.00000
    281       5.1958      0.00000
    282       5.2220      0.00000
    283       5.2644      0.00000
    284       5.3484      0.00000
    285       5.3898      0.00000
 spin component 2
 k-point     1 :       0.1880    0.2700    0.1670
  band No.  band energies     occupation
    273       2.4797      1.00000
    274       2.5579      1.00000
    275       2.6756      1.00000
    276       2.7337      1.00000
    277       2.8494      1.00000
    278       2.9759      0.99998
    279       3.0936      0.00002
    280       5.0445      0.00000
    281       5.2046      0.00000
    282       5.2617      0.00000
    283       5.3266      0.00000
    284       5.3623      0.00000
```

The mean potential at the atoms differs from the perfect cell's so that +0.098 eV is added to each, and the perfect cell's highest filled level, 2.947 eV, is taken away. The shares are from VASP's projections on the atoms.

| Spin | Band | Level (eV) | Filling | Atoms spanned | Largest shares |
|---|---|---|---|---|---|
| up | 279 | 0.09 | 1.00 | 4 | Ag60 47%, O35 10%, O26 8% |
| up | 280 | 2.17 | 0.00 | 37.5 | N10 7%, N11 6%, In71 4% |
| down | 278 | 0.13 | 1.00 | 4.3 | Ag60 46%, O35 9%, O26 7% |
| down | 279 | 0.25 | 0.00 | 11.3 | Ag67 18%, Ag62 13%, O19 10% |

The defect, or an ion beside it, has taken one or more electrons from the host, each of which leaves a hole. The orbital that holds the hole, or part of it, spans 11.3 atoms and lies near the valence band's edge, so the hole has gone to the band. From this start the defect doesn't localise that carrier, so this isn't counted as a charge state of its own. The carrier is taken as free, which leaves out any weaker binding.

##### Charge 0

VASP printed this energy after each step of the relaxation, in eV, and then these last iterations.

```
   1 F= -.81920551E+03 E0= -.81920551E+03  d E =-.630608E-15
   1 F= -.81697662E+03 E0= -.81697662E+03  d E =-.816977E+03
   2 F= -.81929069E+03 E0= -.81929069E+03  d E =-.819291E+03
   3 F= -.81860673E+03 E0= -.81860673E+03  d E =-.818607E+03
   4 F= -.81935084E+03 E0= -.81935084E+03  d E =-.819351E+03
   5 F= -.81907478E+03 E0= -.81907478E+03  d E =-.819075E+03
   6 F= -.81938170E+03 E0= -.81938170E+03  d E =-.819382E+03
   7 F= -.81914733E+03 E0= -.81914733E+03  d E =-.819147E+03
   8 F= -.81941478E+03 E0= -.81941478E+03  d E =-.819415E+03
   9 F= -.81909965E+03 E0= -.81909965E+03  d E =-.819100E+03
  10 F= -.81941927E+03 E0= -.81941927E+03  d E =-.819419E+03
  11 F= -.81915850E+03 E0= -.81915850E+03  d E =-.819158E+03
  12 F= -.81942337E+03 E0= -.81942337E+03  d E =-.819423E+03
  13 F= -.81926751E+03 E0= -.81926751E+03  d E =-.819268E+03
  14 F= -.81942915E+03 E0= -.81942915E+03  d E =-.819429E+03
  15 F= -.81936914E+03 E0= -.81936914E+03  d E =-.819369E+03
  16 F= -.81946075E+03 E0= -.81946075E+03  d E =-.819461E+03
  17 F= -.81942088E+03 E0= -.81942088E+03  d E =-.819421E+03
  18 F= -.81947913E+03 E0= -.81947913E+03  d E =-.819479E+03
  19 F= -.81946541E+03 E0= -.81946541E+03  d E =-.819465E+03
  20 F= -.81938413E+03 E0= -.81938413E+03  d E =-.819384E+03
  21 F= -.81948337E+03 E0= -.81948337E+03  d E =-.819483E+03
  22 F= -.81946233E+03 E0= -.81946233E+03  d E =-.819462E+03
  23 F= -.81949350E+03 E0= -.81949350E+03  d E =-.819494E+03
  24 F= -.81948602E+03 E0= -.81948602E+03  d E =-.819486E+03
  25 F= -.81944696E+03 E0= -.81944696E+03  d E =-.819447E+03
  26 F= -.81950198E+03 E0= -.81950198E+03  d E =-.819502E+03
  27 F= -.81944821E+03 E0= -.81944821E+03  d E =-.819448E+03
  28 F= -.81951155E+03 E0= -.81951155E+03  d E =-.819512E+03
  29 F= -.81951028E+03 E0= -.81951028E+03  d E =-.819510E+03
  30 F= -.81945809E+03 E0= -.81945809E+03  d E =-.819458E+03
  31 F= -.81952681E+03 E0= -.81952681E+03  d E =-.819527E+03
  32 F= -.81943826E+03 E0= -.81943826E+03  d E =-.819438E+03
  33 F= -.81953354E+03 E0= -.81953354E+03  d E =-.819534E+03
  34 F= -.81951894E+03 E0= -.81951894E+03  d E =-.819519E+03
  35 F= -.81949692E+03 E0= -.81949692E+03  d E =-.819497E+03
  36 F= -.81953855E+03 E0= -.81953855E+03  d E =-.819539E+03
  37 F= -.81948748E+03 E0= -.81948748E+03  d E =-.819487E+03
  38 F= -.81954280E+03 E0= -.81954280E+03  d E =-.819543E+03
  39 F= -.81951719E+03 E0= -.81951719E+03  d E =-.819517E+03
  40 F= -.81955272E+03 E0= -.81955272E+03  d E =-.819553E+03
  41 F= -.81954218E+03 E0= -.81954218E+03  d E =-.819542E+03
  42 F= -.81953535E+03 E0= -.81953535E+03  d E =-.819535E+03
  43 F= -.81949823E+03 E0= -.81949823E+03  d E =-.819498E+03
  44 F= -.81955329E+03 E0= -.81955329E+03  d E =-.819553E+03
  45 F= -.81952474E+03 E0= -.81952474E+03  d E =-.819525E+03
  46 F= -.81956581E+03 E0= -.81956581E+03  d E =-.819566E+03
  47 F= -.81955838E+03 E0= -.81955838E+03  d E =-.819558E+03
  48 F= -.81953073E+03 E0= -.81953073E+03  d E =-.819531E+03
  49 F= -.81957400E+03 E0= -.81957400E+03  d E =-.819574E+03
  50 F= -.81953944E+03 E0= -.81953944E+03  d E =-.819539E+03
  51 F= -.81958187E+03 E0= -.81958187E+03  d E =-.819582E+03
  52 F= -.81957802E+03 E0= -.81957802E+03  d E =-.819578E+03
  53 F= -.81956927E+03 E0= -.81956927E+03  d E =-.819569E+03
  54 F= -.81954457E+03 E0= -.81954457E+03  d E =-.819545E+03
  55 F= -.81958515E+03 E0= -.81958515E+03  d E =-.819585E+03
  56 F= -.81951572E+03 E0= -.81951572E+03  d E =-.819516E+03
  57 F= -.81959252E+03 E0= -.81959252E+03  d E =-.819593E+03
  58 F= -.81958742E+03 E0= -.81958742E+03  d E =-.819587E+03
  59 F= -.81958346E+03 E0= -.81958346E+03  d E =-.819583E+03
   1 F= -.81958343E+03 E0= -.81958343E+03  d E =-.255340E-26

       N       E                     dE             d eps       ncg     rms          rms(c)
DAV:   1    -0.819583510618E+03   -0.81958E+03   -0.90649E-04   568   0.146E-01    0.547E-02
DAV:   2    -0.819583420957E+03    0.89660E-04   -0.26829E-04   332   0.873E-02    0.242E-02
DAV:   3    -0.819583455235E+03   -0.34278E-04   -0.65086E-04   484   0.529E-02    0.308E-02
DAV:   4    -0.819583433492E+03    0.21744E-04   -0.70229E-05   292   0.331E-02
   1 F= -.81958343E+03 E0= -.81958343E+03  d E =-.255340E-26

  free  energy   TOTEN  =      -819.58343349 eV
  energy  without entropy=     -819.58343349  energy(sigma->0) =     -819.58343349
```

It has 2 electrons more than the nominal charges would give. It started from PET-MAD's structure, slightly shaken. In 61 steps F fell by 0.38 eV, E0 ended at −819.5834 eV, and the largest force ended at 0.321 eV/Å. The relaxation hadn't ended, with about 0.15 eV still to gain, so the energy is an upper bound. Its electrons are even in number, and this run had no unpaired spins. The relaxation and the second sampling of k took 50 min of wall time on 16 CPU cores.

Its atoms are N 1 to 12, O 13 to 59, Ag 60 to 68 and In 69 to 77. These are the relaxed atoms nearest to the defect, and any others that moved far.

| Atom | From the defect (Å) | Offset x, y, z (Å) | Moved (Å) |
|---|---|---|---|
| N10 | 1.04 | 0.69 0.63 −0.47 | 0.40 |
| O19 | 1.46 | −0.06 1.46 0.13 | 0.82 |
| Ag62 | 1.83 | 1.00 −1.52 0.24 | 0.58 |
| O13 | 2.24 | 1.33 1.08 −1.45 | 0.22 |
| O47 | 2.61 | −1.46 −0.12 2.16 | 0.12 |
| O15 | 2.82 | 1.75 −0.10 2.21 | 0.10 |
| O45 | 3.02 | −2.36 0.76 −1.72 | 0.30 |
| N6 | 3.09 | −2.85 1.05 −0.59 | 0.14 |
| Ag68 | 3.21 | −2.49 −1.95 0.56 | 0.18 |
| O52 | 3.21 | −0.99 −2.01 −2.30 | 0.09 |
| O36 | 3.33 | −3.33 0.16 0.16 | 0.22 |
| O33 | 3.39 | −0.53 −3.09 1.30 | 0.63 |
| Ag66 | 3.41 | −1.08 2.25 2.32 | 0.36 |
| N4 | 3.52 | 1.21 −0.38 3.29 | 0.04 |
| Ag67 | 3.56 | −0.58 3.33 −1.12 | 0.67 |
| O51 | 3.67 | −2.88 2.26 −0.19 | 0.39 |
| O49 | 4.32 | 2.72 −3.02 1.47 | 0.45 |
| Ag60 | 4.45 | 3.07 2.19 2.36 | 0.42 |
| O28 | 4.68 | 1.10 3.72 2.63 | 0.50 |
| O24 | 4.96 | 1.97 4.49 0.77 | 0.33 |
| Ag65 | 5.26 | 4.81 −2.02 0.70 | 0.39 |
| O44 | 5.49 | −1.09 −4.63 2.74 | 0.54 |
| O17 | 5.82 | −4.15 −3.42 2.23 | 0.41 |
| O59 | 5.90 | 2.22 −4.70 2.80 | 0.50 |

These pairs are much closer than any of their kind in the perfect crystal: Ag–N at 2.28 Å and Ag–Ag at 2.86 Å.

VASP's levels round the last filled one were these, in eV.

```
 k-point     1 :       0.1880    0.2700    0.1670
  band No.  band energies     occupation
    274       2.5619      2.00000
    275       2.6273      2.00000
    276       2.7608      2.00000
    277       2.8210      2.00000
    278       2.8997      2.00000
    279       3.0548      2.00000
    280       5.0236      0.00000
    281       5.1603      0.00000
    282       5.2162      0.00000
    283       5.2970      0.00000
    284       5.3624      0.00000
    285       5.3939      0.00000
```

The mean potential at the atoms differs from the perfect cell's so that +0.052 eV is added to each, and the perfect cell's highest filled level, 2.947 eV, is taken away. The shares are from VASP's projections on the atoms.

| Band | Level (eV) | Filling | Atoms spanned | Largest shares |
|---|---|---|---|---|
| 279 | 0.16 | 1.00 | 10.1 | Ag61 16%, Ag67 16%, Ag62 16% |
| 280 | 2.13 | 0.00 | 39.5 | N11 7%, N3 5%, In71 4% |

E_defect − E_perfect = −819.5834 − (−826.0454) = 6.462 eV.

With the second sampling of k the same atoms gave this.

```
   1 F= -.81953654E+03 E0= -.81953654E+03  d E =-.136287E-18
```

There the difference is −819.5365 − (−825.9976) = 6.461 eV. The error bar is √(0.001² + 0.147²), which is rounded to 0.15 eV.

Against the pure elements, with E_F = 0, E_f = 6.462 + (−5.676) = 0.79 ± 0.15 eV. It becomes 0.79 + (0.06) = 0.84 eV when O-rich and 0.79 + (−0.27) = 0.51 eV when O-poor.

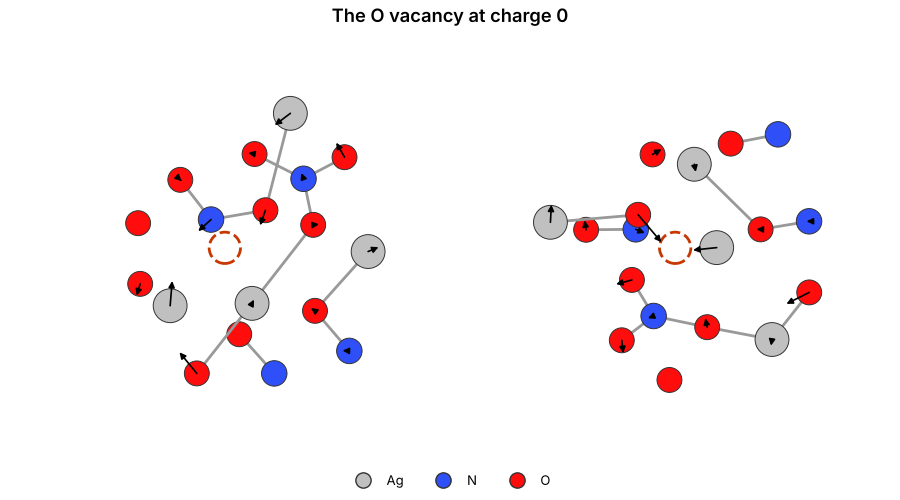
The relaxed atoms within 3.9 Å of the O vacancy at charge 0, in two views. The dashed ring is the site that was emptied. An arrow starts at an atom's new place and shows the move that brought it there, at true scale, where that is over 0.1 Å.

##### Its transition levels

Only charge 0 counts as a state of its own, so no level is found.

#### The O interstitial, from void 3

##### Charge 0

VASP printed this energy after each step of the relaxation, in eV, and then these last iterations.

```
   1 F= -.83019657E+03 E0= -.83019657E+03  d E =-.261208E-28  mag=     0.0002
   1 F= -.82928059E+03 E0= -.82928059E+03  d E =-.829281E+03  mag=     0.0000
   2 F= -.83033138E+03 E0= -.83033138E+03  d E =-.830331E+03  mag=    -0.0000
   3 F= -.82827284E+03 E0= -.82827284E+03  d E =-.828273E+03  mag=     0.0000
   4 F= -.83049739E+03 E0= -.83049739E+03  d E =-.830497E+03  mag=    -0.0000
   5 F= -.82952988E+03 E0= -.82952988E+03  d E =-.829530E+03  mag=    -0.0000
   6 F= -.83051283E+03 E0= -.83051283E+03  d E =-.830513E+03  mag=     0.0000
   7 F= -.83009341E+03 E0= -.83009341E+03  d E =-.830093E+03  mag=     0.0000
   8 F= -.83059901E+03 E0= -.83059901E+03  d E =-.830599E+03  mag=    -0.0000
   9 F= -.83049294E+03 E0= -.83049294E+03  d E =-.830493E+03  mag=     0.0000
  10 F= -.83062677E+03 E0= -.83062677E+03  d E =-.830627E+03  mag=    -0.0000
  11 F= -.83049841E+03 E0= -.83049841E+03  d E =-.830498E+03  mag=    -0.0000
  12 F= -.83064235E+03 E0= -.83064235E+03  d E =-.830642E+03  mag=     0.0000
  13 F= -.83057356E+03 E0= -.83057356E+03  d E =-.830574E+03  mag=     0.0000
  14 F= -.83065028E+03 E0= -.83065028E+03  d E =-.830650E+03  mag=     0.0000
  15 F= -.83059183E+03 E0= -.83059183E+03  d E =-.830592E+03  mag=    -0.0000
  16 F= -.83066352E+03 E0= -.83066352E+03  d E =-.830664E+03  mag=    -0.0000
  17 F= -.83056809E+03 E0= -.83056809E+03  d E =-.830568E+03  mag=    -0.0000
  18 F= -.83065899E+03 E0= -.83065899E+03  d E =-.830659E+03  mag=     0.0000
  19 F= -.83061459E+03 E0= -.83061459E+03  d E =-.830615E+03  mag=    -0.0000
  20 F= -.83066571E+03 E0= -.83066571E+03  d E =-.830666E+03  mag=    -0.0000
  21 F= -.83062747E+03 E0= -.83062747E+03  d E =-.830627E+03  mag=     0.0000
  22 F= -.83066573E+03 E0= -.83066573E+03  d E =-.830666E+03  mag=    -0.0000
  23 F= -.83063196E+03 E0= -.83063196E+03  d E =-.830632E+03  mag=     0.0000
   1 F= -.83066567E+03 E0= -.83066567E+03  d E =-.164004E-28  mag=     0.0000

       N       E                     dE             d eps       ncg     rms          rms(c)
...
DAV:   4    -0.830655318683E+03    0.46148E-01   -0.84225E-01  1856   0.384E+00    0.156E+00
DAV:   5    -0.830667882904E+03   -0.12564E-01   -0.22938E-01  1616   0.142E+00    0.989E-01
DAV:   6    -0.830668155356E+03   -0.27245E-03   -0.38530E-02  1504   0.680E-01    0.544E-01
DAV:   7    -0.830666252603E+03    0.19028E-02   -0.95966E-03  1568   0.513E-01    0.418E-01
DAV:   8    -0.830665740221E+03    0.51238E-03   -0.46079E-03  1584   0.240E-01    0.157E-01
DAV:   9    -0.830665668722E+03    0.71500E-04   -0.10666E-03  1184   0.116E-01
   1 F= -.83066567E+03 E0= -.83066567E+03  d E =-.164004E-28  mag=     0.0000

  free  energy   TOTEN  =      -830.66566872 eV
  energy  without entropy=     -830.66566872  energy(sigma->0) =     -830.66566872
```

It has 2 holes more than the nominal charges would give. It started from PET-MAD's structure, slightly shaken. In 25 steps F fell by 0.47 eV, E0 ended at −830.6657 eV, and the largest force ended at 0.408 eV/Å. The cell's moment is 0.00 μB. The relaxation and the second sampling of k took 47 min of wall time on 16 CPU cores.

Its atoms are N 1 to 12, O 13 to 61, Ag 62 to 70 and In 71 to 79. These are the relaxed atoms nearest to the defect, and any others that moved far or hold much spin, with the moments that VASP found in their spheres.

| Atom | From the defect (Å) | Offset x, y, z (Å) | Moved (Å) | Moment (μB) |
|---|---|---|---|---|
| O61 (the defect's) | 0.00 | 0.00 0.00 0.00 |  | 0.00 |
| O46 | 1.52 | 1.18 0.18 −0.94 | 0.70 | 0.00 |
| In79 | 2.09 | −1.09 −1.55 −0.89 | 0.21 | 0.00 |
| In78 | 2.23 | 0.89 2.05 −0.03 | 0.56 | 0.00 |
| O53 | 2.80 | −1.29 −2.06 1.39 | 0.28 | 0.00 |
| O13 | 2.82 | 1.35 1.30 2.10 | 0.55 | 0.00 |
| O30 | 2.84 | −2.76 −0.20 −0.63 | 0.20 | 0.00 |
| O32 | 3.01 | 0.71 −2.67 −1.19 | 0.18 | 0.00 |
| In73 | 3.06 | 2.50 −1.51 −0.92 | 0.10 | 0.00 |
| O57 | 3.06 | −0.95 1.35 −2.58 | 0.21 | 0.00 |
| O55 | 3.08 | −0.95 2.92 0.29 | 0.25 | 0.00 |
| In75 | 3.10 | −2.49 1.78 −0.52 | 0.04 | 0.00 |
| O52 | 3.17 | 0.09 −0.15 3.16 | 0.53 | 0.00 |
| O21 | 3.21 | 2.15 −1.98 1.32 | 0.28 | 0.00 |
| O25 | 4.07 | 2.83 1.31 −2.61 | 0.31 | 0.00 |
| Ag69 | 4.47 | −1.56 3.39 2.46 | 0.32 | 0.00 |
| Ag63 | 4.95 | 2.54 3.41 2.53 | 0.46 | 0.00 |

These pairs are much closer than any of their kind in the perfect crystal: O–O at 1.52 Å.

VASP's levels round the last filled one were these, in eV. The second spin's were the same.

```
 spin component 1
 k-point     1 :       0.1880    0.2700    0.1670
  band No.  band energies     occupation
    280       2.7775      1.00000
    281       2.8374      1.00000
    282       2.8766      1.00000
    283       2.9754      1.00000
    284       3.0295      1.00000
    285       3.0616      1.00000
    286       5.2475      0.00000
    287       5.3057      0.00000
    288       5.3362      0.00000
    289       5.5253      0.00000
    290       5.5901      0.00000
    291       5.6112      0.00000
```

The mean potential at the atoms differs from the perfect cell's so that −0.042 eV is added to each, and the perfect cell's highest filled level, 2.947 eV, is taken away. The shares are from VASP's projections on the atoms.

| Band | Level (eV) | Filling | Atoms spanned | Largest shares |
|---|---|---|---|---|
| 285 | 0.07 | 1.00 | 8.4 | Ag62 30%, Ag63 9%, O35 7% |
| 286 | 2.26 | 0.00 | 12.2 | N11 23%, O21 10%, O54 9% |

E_defect − E_perfect = −830.6657 − (−826.0454) = −4.620 eV.

With the second sampling of k the same atoms gave this.

```
   1 F= -.83062306E+03 E0= -.83062306E+03  d E =-.852220E-35  mag=     0.0000
```

There the difference is −830.6231 − (−825.9976) = −4.625 eV. The error bar is √(0.005² + 0.006²), which is rounded to 0.01 eV.

Against the pure elements, with E_F = 0, E_f = −4.620 − (−5.676) = 1.06 ± 0.01 eV. It becomes 1.06 − (0.06) = 1.00 eV when O-rich and 1.06 − (−0.27) = 1.33 eV when O-poor.

##### Charge −1, from the atoms of charge −2

VASP printed this energy after each step of the relaxation, in eV, and then these last iterations.

```
   1 F= -.82627900E+03 E0= -.82627583E+03  d E =-.634281E-02  mag=     1.0023
   1 F= -.82512797E+03 E0= -.82512797E+03  d E =-.825128E+03  mag=    -0.9940
   2 F= -.82641188E+03 E0= -.82641188E+03  d E =-.826412E+03  mag=    -0.9982
   3 F= -.82615027E+03 E0= -.82615027E+03  d E =-.826150E+03  mag=    -1.0017
   4 F= -.82650888E+03 E0= -.82650888E+03  d E =-.826509E+03  mag=    -1.0008
   5 F= -.82600774E+03 E0= -.82600774E+03  d E =-.826008E+03  mag=    -0.9988
   6 F= -.82656515E+03 E0= -.82656515E+03  d E =-.826565E+03  mag=    -1.0007
   7 F= -.82594777E+03 E0= -.82594777E+03  d E =-.825948E+03  mag=    -0.9991
   8 F= -.82661760E+03 E0= -.82661760E+03  d E =-.826618E+03  mag=    -0.9977
   9 F= -.82598577E+03 E0= -.82598577E+03  d E =-.825986E+03  mag=    -0.9990
  10 F= -.82655381E+03 E0= -.82655381E+03  d E =-.826554E+03  mag=    -1.0001
  11 F= -.82667747E+03 E0= -.82667747E+03  d E =-.826677E+03  mag=    -1.0004
  12 F= -.82667039E+03 E0= -.82667039E+03  d E =-.826670E+03  mag=    -1.0003
  13 F= -.82628157E+03 E0= -.82628157E+03  d E =-.826282E+03  mag=    -1.0009
  14 F= -.82669945E+03 E0= -.82669945E+03  d E =-.826699E+03  mag=    -1.0001
  15 F= -.82646841E+03 E0= -.82646841E+03  d E =-.826468E+03  mag=    -1.0015
  16 F= -.82673363E+03 E0= -.82673363E+03  d E =-.826734E+03  mag=    -0.9997
  17 F= -.82657915E+03 E0= -.82657915E+03  d E =-.826579E+03  mag=    -1.0003
  18 F= -.82675209E+03 E0= -.82675209E+03  d E =-.826752E+03  mag=    -0.9997
  19 F= -.82662126E+03 E0= -.82662126E+03  d E =-.826621E+03  mag=    -1.0001
  20 F= -.82675498E+03 E0= -.82675498E+03  d E =-.826755E+03  mag=    -0.9998
  21 F= -.82668140E+03 E0= -.82668140E+03  d E =-.826681E+03  mag=    -0.9998
  22 F= -.82676462E+03 E0= -.82676462E+03  d E =-.826765E+03  mag=    -1.0001
  23 F= -.82669588E+03 E0= -.82669588E+03  d E =-.826696E+03  mag=    -1.0002
  24 F= -.82676010E+03 E0= -.82676010E+03  d E =-.826760E+03  mag=    -1.0001
  25 F= -.82673397E+03 E0= -.82673397E+03  d E =-.826734E+03  mag=    -1.0001
  26 F= -.82676387E+03 E0= -.82676387E+03  d E =-.826764E+03  mag=    -1.0001
  27 F= -.82671465E+03 E0= -.82671465E+03  d E =-.826715E+03  mag=    -1.0001
  28 F= -.82676709E+03 E0= -.82676709E+03  d E =-.826767E+03  mag=    -1.0000
  29 F= -.82671944E+03 E0= -.82671944E+03  d E =-.826719E+03  mag=    -1.0001
   1 F= -.82676703E+03 E0= -.82676703E+03  d E =-.276828E-13  mag=    -1.0000

       N       E                     dE             d eps       ncg     rms          rms(c)
...
DAV:   6    -0.826769821130E+03   -0.16913E-02   -0.75522E-02  1432   0.793E-01    0.740E-01
DAV:   7    -0.826767698524E+03    0.21226E-02   -0.16110E-02  1552   0.642E-01    0.692E-01
DAV:   8    -0.826767450352E+03    0.24817E-03   -0.56578E-03  1848   0.317E-01    0.389E-01
DAV:   9    -0.826767081800E+03    0.36855E-03   -0.13097E-03  1240   0.153E-01    0.127E-01
DAV:  10    -0.826767040294E+03    0.41506E-04   -0.23104E-03  1360   0.163E-01    0.747E-02
DAV:  11    -0.826767026117E+03    0.14178E-04   -0.49312E-04   784   0.806E-02
   1 F= -.82676703E+03 E0= -.82676703E+03  d E =-.276828E-13  mag=    -1.0000

  free  energy   TOTEN  =      -826.76702612 eV
  energy  without entropy=     -826.76702612  energy(sigma->0) =     -826.76702612
```

It has 1 hole more than the nominal charges would give. It started from an earlier relaxed structure of charge −2, whose atoms had ended in other places. In 31 steps F fell by 0.49 eV, E0 ended at −826.7670 eV, and the largest force ended at 0.255 eV/Å. The cell's moment is −1.00 μB. The relaxation and the second sampling of k took 54 min of wall time on 16 CPU cores.

Its atoms are N 1 to 12, O 13 to 61, Ag 62 to 70 and In 71 to 79. These are the relaxed atoms nearest to the defect, and any others that moved far or hold much spin, with the moments that VASP found in their spheres.

| Atom | From the defect (Å) | Offset x, y, z (Å) | Moved (Å) | Moment (μB) |
|---|---|---|---|---|
| O61 (the defect's) | 0.00 | 0.00 0.00 0.00 |  | −0.50 |
| In73 | 2.13 | 0.29 1.64 1.32 | 0.22 | 0.02 |
| In74 | 2.20 | −1.49 −1.50 0.64 | 0.25 | 0.02 |
| O32 | 2.27 | −1.67 0.38 1.49 | 0.52 | −0.35 |
| In77 | 2.32 | 1.75 −1.39 0.60 | 0.30 | 0.00 |
| O48 | 2.62 | 2.19 0.43 1.39 | 0.50 | −0.02 |
| O18 | 2.71 | 0.23 2.54 −0.91 | 0.09 | 0.00 |
| O42 | 2.72 | 0.17 −2.72 0.12 | 0.29 | −0.01 |
| O44 | 2.75 | −2.04 −0.86 −1.63 | 0.47 | 0.00 |
| N5 | 2.76 | −1.26 −0.26 −2.44 | 0.16 | 0.00 |
| O49 | 2.93 | 1.94 0.72 −2.07 | 0.49 | −0.01 |
| O33 | 3.05 | −1.33 0.98 −2.57 | 0.11 | 0.00 |
| O60 | 3.06 | 2.04 −1.44 −1.77 | 0.49 | −0.01 |
| O59 | 3.21 | 0.19 −0.98 3.05 | 0.16 | 0.00 |
| Ag64 | 4.17 | 0.66 1.99 −3.60 | 0.38 | 0.00 |
| O56 | 4.60 | 2.80 −0.55 −3.61 | 0.44 | 0.00 |
| O27 | 5.10 | 3.89 −0.89 3.19 | 0.44 | 0.00 |
| O28 | 5.22 | 4.90 −0.66 −1.68 | 0.48 | 0.00 |
| Ag68 | 5.30 | 3.86 −3.03 −2.00 | 0.36 | 0.00 |
| O24 | 5.41 | −4.05 −1.06 −3.42 | 0.34 | 0.00 |
| O17 | 5.65 | −4.71 0.98 −2.97 | 0.48 | 0.00 |

VASP's levels round the last filled one were these, in eV.

```
 spin component 1
 k-point     1 :       0.1880    0.2700    0.1670
  band No.  band energies     occupation
    280       2.7286      1.00000
    281       2.7714      1.00000
    282       2.8199      1.00000
    283       2.8890      1.00000
    284       2.9700      1.00000
    285       2.9957      1.00000
    286       4.2358      0.00000
    287       5.2969      0.00000
    288       5.3340      0.00000
    289       5.4153      0.00000
    290       5.5271      0.00000
    291       5.5660      0.00000
 spin component 2
 k-point     1 :       0.1880    0.2700    0.1670
  band No.  band energies     occupation
    281       2.7191      1.00000
    282       2.7616      1.00000
    283       2.8154      1.00000
    284       2.8867      1.00000
    285       2.9649      1.00000
    286       2.9913      1.00000
    287       5.2830      0.00000
    288       5.3257      0.00000
    289       5.4111      0.00000
    290       5.5242      0.00000
    291       5.5607      0.00000
    292       5.6120      0.00000
```

The mean potential at the atoms differs from the perfect cell's so that −0.060 eV is added to each, and the perfect cell's highest filled level, 2.947 eV, is taken away. The shares are from VASP's projections on the atoms.

| Spin | Band | Level (eV) | Filling | Atoms spanned | Largest shares |
|---|---|---|---|---|---|
| up | 285 | −0.01 | 1.00 | 8.8 | Ag69 24%, Ag68 17%, Ag65 11% |
| up | 286 | 1.23 | 0.00 | 2.9 | O61 47%, O32 35%, In79 3% |
| down | 286 | −0.02 | 1.00 | 8.4 | Ag69 23%, Ag68 20%, O55 9% |
| down | 287 | 2.28 | 0.00 | 22.5 | N4 15%, O18 7%, O15 6% |

VASP's potentials at the atoms were these, in eV.

```
       1 -74.3160       2 -74.5111       3 -74.8743       4 -75.0262       5 -74.3859
       6 -74.4573       7 -74.8270       8 -74.9615       9 -74.6031      10 -74.4960
      11 -74.7348      12 -74.9200      13 -76.4158      14 -74.2536      15 -77.0539
      16 -74.1291      17 -76.3309      18 -76.9809      19 -76.6193      20 -76.5245
      21 -76.7311      22 -76.9174      23 -74.7537      24 -76.3390      25 -77.0600
      26 -74.5884      27 -76.8967      28 -76.2059      29 -76.4218      30 -74.5404
      31 -76.9619      32 -74.5317      33 -76.4585      34 -76.9390      35 -76.5544
      36 -76.4994      37 -76.7717      38 -76.8047      39 -74.6005      40 -76.4266
      41 -76.8808      42 -74.5250      43 -76.7541      44 -76.3592      45 -76.3612
      46 -74.2392      47 -76.8851      48 -73.9091      49 -76.5926      50 -76.8710
      51 -76.5260      52 -76.5215      53 -76.8778      54 -76.8203      55 -74.5006
      56 -76.5170      57 -76.8565      58 -74.5536      59 -76.6965      60 -76.7843
      61 -74.3016      62 -78.2605      63 -78.2321      64 -78.4005      65 -78.1158
      66 -77.9482      67 -78.4609      68 -78.1994      69 -78.1446      70 -78.0523
      71-101.9931      72-102.0679      73-101.8272      74-101.8739      75-101.9063
      76-101.7405      77-101.8973      78-102.0588      79-101.8570
```

The point-charge model gives +0.188 eV for the images. Beyond 5.08 Å the 37 far atoms' potentials differ from the model's by −0.083 V, with a scatter of 0.147 V. So E_corr = 0.188 − (−1)(−0.083) = +0.105 eV.

E_defect − E_perfect = −826.7670 − (−826.0454) = −0.722 eV.

With the second sampling of k the same atoms gave this.

```
   1 F= -.82673288E+03 E0= -.82673288E+03  d E =-.367522E-25  mag=    -0.9994
```

There the difference is −826.7329 − (−825.9976) = −0.735 eV. The error bar is √(0.014² + 0.147² + 0.006²), which is rounded to 0.15 eV.

Against the pure elements, with E_F = 0, E_f = −0.722 + (0.105) − (−5.676) + (−1)(2.064) = 2.99 ± 0.15 eV. It becomes 2.99 − (0.06) = 2.94 eV when O-rich and 2.99 − (−0.27) = 3.27 eV when O-poor.

##### Charge −1, another start

VASP printed this energy after each step of the relaxation, in eV, and then these last iterations.

```
   1 F= -.82484490E+03 E0= -.82484378E+03  d E =-.224061E-02  mag=     1.0019
   1 F= -.82388205E+03 E0= -.82388205E+03  d E =-.823882E+03  mag=     1.0000
   2 F= -.82511926E+03 E0= -.82511925E+03  d E =-.825119E+03  mag=     1.0000
   3 F= -.82296127E+03 E0= -.82296127E+03  d E =-.822961E+03  mag=     1.0000
   4 F= -.82522696E+03 E0= -.82522696E+03  d E =-.825227E+03  mag=     1.0000
   5 F= -.82404754E+03 E0= -.82404754E+03  d E =-.824048E+03  mag=     1.0000
   6 F= -.82532494E+03 E0= -.82532494E+03  d E =-.825325E+03  mag=     1.0000
   7 F= -.82379089E+03 E0= -.82379089E+03  d E =-.823791E+03  mag=     1.0000
   8 F= -.82547500E+03 E0= -.82547500E+03  d E =-.825475E+03  mag=     1.0000
   9 F= -.82457191E+03 E0= -.82457191E+03  d E =-.824572E+03  mag=     1.0000
  10 F= -.82549801E+03 E0= -.82549801E+03  d E =-.825498E+03  mag=     1.0000
  11 F= -.82492870E+03 E0= -.82492870E+03  d E =-.824929E+03  mag=     1.0000
  12 F= -.82559824E+03 E0= -.82559824E+03  d E =-.825598E+03  mag=     1.0000
  13 F= -.82497863E+03 E0= -.82497863E+03  d E =-.824979E+03  mag=     1.0000
  14 F= -.82568168E+03 E0= -.82568168E+03  d E =-.825682E+03  mag=     1.0000
  15 F= -.82549580E+03 E0= -.82549580E+03  d E =-.825496E+03  mag=     1.0000
  16 F= -.82571534E+03 E0= -.82571534E+03  d E =-.825715E+03  mag=     1.0000
  17 F= -.82528721E+03 E0= -.82528721E+03  d E =-.825287E+03  mag=     1.0000
  18 F= -.82572666E+03 E0= -.82572666E+03  d E =-.825727E+03  mag=     1.0000
  19 F= -.82535662E+03 E0= -.82535662E+03  d E =-.825357E+03  mag=     1.0000
  20 F= -.82572208E+03 E0= -.82572208E+03  d E =-.825722E+03  mag=     1.0000
  21 F= -.82540433E+03 E0= -.82540433E+03  d E =-.825404E+03  mag=     1.0000
  22 F= -.82575405E+03 E0= -.82575405E+03  d E =-.825754E+03  mag=     1.0000
  23 F= -.82552750E+03 E0= -.82552750E+03  d E =-.825528E+03  mag=     1.0000
  24 F= -.82576595E+03 E0= -.82576595E+03  d E =-.825766E+03  mag=     1.0000
  25 F= -.82563604E+03 E0= -.82563604E+03  d E =-.825636E+03  mag=     1.0000
  26 F= -.82578705E+03 E0= -.82578705E+03  d E =-.825787E+03  mag=     1.0000
  27 F= -.82567220E+03 E0= -.82567220E+03  d E =-.825672E+03  mag=     1.0000
  28 F= -.82580204E+03 E0= -.82580204E+03  d E =-.825802E+03  mag=     1.0000
  29 F= -.82575801E+03 E0= -.82575801E+03  d E =-.825758E+03  mag=     1.0000
  30 F= -.82581423E+03 E0= -.82581423E+03  d E =-.825814E+03  mag=     1.0000
  31 F= -.82579817E+03 E0= -.82579817E+03  d E =-.825798E+03  mag=     1.0000
  32 F= -.82577428E+03 E0= -.82577428E+03  d E =-.825774E+03  mag=     1.0000
  33 F= -.82581809E+03 E0= -.82581809E+03  d E =-.825818E+03  mag=     1.0000
  34 F= -.82577461E+03 E0= -.82577461E+03  d E =-.825775E+03  mag=     1.0000
  35 F= -.82582886E+03 E0= -.82582886E+03  d E =-.825829E+03  mag=     1.0000
  36 F= -.82582540E+03 E0= -.82582540E+03  d E =-.825825E+03  mag=     1.0000
  37 F= -.82579386E+03 E0= -.82579386E+03  d E =-.825794E+03  mag=     1.0000
  38 F= -.82583456E+03 E0= -.82583456E+03  d E =-.825835E+03  mag=     1.0000
  39 F= -.82579672E+03 E0= -.82579672E+03  d E =-.825797E+03  mag=     1.0000
  40 F= -.82584183E+03 E0= -.82584183E+03  d E =-.825842E+03  mag=     1.0000
  41 F= -.82584203E+03 E0= -.82584203E+03  d E =-.825842E+03  mag=     1.0000
  42 F= -.82582335E+03 E0= -.82582335E+03  d E =-.825823E+03  mag=     1.0000
  43 F= -.82582631E+03 E0= -.82582631E+03  d E =-.825826E+03  mag=     1.0000
  44 F= -.82576414E+03 E0= -.82576414E+03  d E =-.825764E+03  mag=     1.0000
  45 F= -.82584363E+03 E0= -.82584363E+03  d E =-.825844E+03  mag=     1.0000
  46 F= -.82580014E+03 E0= -.82580014E+03  d E =-.825800E+03  mag=     1.0000
  47 F= -.82585156E+03 E0= -.82585156E+03  d E =-.825852E+03  mag=     1.0000
  48 F= -.82583032E+03 E0= -.82583032E+03  d E =-.825830E+03  mag=     1.0000
  49 F= -.82585716E+03 E0= -.82585716E+03  d E =-.825857E+03  mag=     1.0000
  50 F= -.82584966E+03 E0= -.82584966E+03  d E =-.825850E+03  mag=     1.0000
  51 F= -.82584928E+03 E0= -.82584928E+03  d E =-.825849E+03  mag=     1.0000
  52 F= -.82581328E+03 E0= -.82581328E+03  d E =-.825813E+03  mag=     1.0000
  53 F= -.82585895E+03 E0= -.82585895E+03  d E =-.825859E+03  mag=     1.0000
  54 F= -.82581811E+03 E0= -.82581811E+03  d E =-.825818E+03  mag=     1.0000
  55 F= -.82586719E+03 E0= -.82586719E+03  d E =-.825867E+03  mag=     1.0000
  56 F= -.82586650E+03 E0= -.82586650E+03  d E =-.825867E+03  mag=     1.0000
  57 F= -.82586257E+03 E0= -.82586257E+03  d E =-.825863E+03  mag=     1.0000
  58 F= -.82585245E+03 E0= -.82585245E+03  d E =-.825852E+03  mag=     1.0000
  59 F= -.82585031E+03 E0= -.82585031E+03  d E =-.825850E+03  mag=     1.0000
   1 F= -.82585032E+03 E0= -.82585032E+03  d E =-.187806E-13  mag=     1.0000
   1 F= -.82586711E+03 E0= -.82586711E+03  d E =-.130312E-11  mag=     1.0000

       N       E                     dE             d eps       ncg     rms          rms(c)
...
DAV:   5    -0.825868491126E+03   -0.39409E-02   -0.30575E-01  1472   0.144E+00    0.106E+00
DAV:   6    -0.825869937041E+03   -0.14459E-02   -0.58928E-02  1600   0.815E-01    0.673E-01
DAV:   7    -0.825867374340E+03    0.25627E-02   -0.10701E-02  1416   0.358E-01    0.304E-01
DAV:   8    -0.825867181572E+03    0.19277E-03   -0.82092E-03  1512   0.317E-01    0.127E-01
DAV:   9    -0.825867115015E+03    0.66557E-04   -0.32134E-03  1424   0.182E-01    0.110E-01
DAV:  10    -0.825867114581E+03    0.43403E-06   -0.58854E-04  1000   0.809E-02
   1 F= -.82586711E+03 E0= -.82586711E+03  d E =-.130312E-11  mag=     1.0000

  free  energy   TOTEN  =      -825.86711458 eV
  energy  without entropy=     -825.86711458  energy(sigma->0) =     -825.86711458
```

It has 1 hole more than the nominal charges would give. It started from PET-MAD's structure, with the bonds round one or two ions bent to hold the extra charge, slightly shaken. In 62 steps F fell by 1.02 eV, E0 ended at −825.8671 eV, and the largest force ended at 0.147 eV/Å. The relaxation hadn't ended, with about 0.13 eV still to gain, so the energy is an upper bound. The cell's moment is 1.00 μB. The relaxation and the second sampling of k took 52 min of wall time on 16 CPU cores.

Its atoms are N 1 to 12, O 13 to 61, Ag 62 to 70 and In 71 to 79. These are the relaxed atoms nearest to the defect, and any others that moved far or hold much spin, with the moments that VASP found in their spheres.

| Atom | From the defect (Å) | Offset x, y, z (Å) | Moved (Å) | Moment (μB) |
|---|---|---|---|---|
| O61 (the defect's) | 0.00 | 0.00 0.00 0.00 |  | 0.00 |
| O46 | 1.52 | 1.18 0.17 −0.95 | 0.69 | 0.00 |
| In79 | 2.11 | −1.10 −1.56 −0.89 | 0.27 | 0.00 |
| In78 | 2.22 | 0.89 2.04 0.01 | 0.59 | 0.00 |
| O53 | 2.78 | −1.27 −2.04 1.40 | 0.31 | 0.00 |
| O30 | 2.85 | −2.78 −0.23 −0.61 | 0.26 | 0.00 |
| O13 | 2.87 | 1.38 1.28 2.16 | 0.54 | 0.00 |
| O32 | 3.00 | 0.67 −2.65 −1.25 | 0.29 | 0.02 |
| O57 | 3.02 | −0.96 1.32 −2.55 | 0.24 | 0.00 |
| O55 | 3.02 | −0.94 2.85 0.39 | 0.28 | 0.00 |
| In73 | 3.04 | 2.47 −1.55 −0.88 | 0.10 | 0.00 |
| In75 | 3.07 | −2.48 1.75 −0.44 | 0.05 | 0.00 |
| O21 | 3.21 | 2.14 −2.04 1.26 | 0.34 | 0.16 |
| O45 | 3.22 | −2.27 0.88 2.12 | 0.12 | 0.00 |
| O52 | 3.32 | 0.12 −0.10 3.32 | 0.40 | 0.00 |
| O25 | 4.13 | 2.84 1.34 −2.68 | 0.34 | 0.00 |
| N11 | 4.36 | 2.44 −3.30 1.49 | 0.32 | 0.34 |
| Ag69 | 4.53 | −1.56 3.41 2.55 | 0.39 | 0.00 |
| Ag64 | 4.62 | 1.39 −2.01 3.92 | 0.50 | 0.01 |
| O59 | 4.83 | 2.43 −4.15 0.44 | 0.37 | 0.07 |
| O20 | 4.95 | 3.53 −0.34 3.46 | 0.30 | 0.00 |
| Ag63 | 4.98 | 2.66 3.38 2.52 | 0.51 | 0.00 |
| O54 | 5.00 | 1.92 −3.81 2.60 | 0.35 | 0.14 |
| O44 | 5.63 | 0.81 −4.07 −3.80 | 0.41 | 0.00 |

These pairs are much closer than any of their kind in the perfect crystal: O–O at 1.52 Å.

VASP's levels round the last filled one were these, in eV.

```
 spin component 1
 k-point     1 :       0.1880    0.2700    0.1670
  band No.  band energies     occupation
    281       2.8048      1.00000
    282       2.8940      1.00000
    283       2.9396      1.00000
    284       2.9548      1.00000
    285       3.0677      1.00000
    286       3.9553      1.00000
    287       5.2467      0.00000
    288       5.3430      0.00000
    289       5.4473      0.00000
    290       5.5424      0.00000
    291       5.5713      0.00000
    292       5.6797      0.00000
 spin component 2
 k-point     1 :       0.1880    0.2700    0.1670
  band No.  band energies     occupation
    280       2.8010      1.00000
    281       2.8224      1.00000
    282       2.9007      1.00000
    283       2.9461      1.00000
    284       2.9721      1.00000
    285       3.1007      1.00000
    286       5.2347      0.00000
    287       5.2803      0.00000
    288       5.3827      0.00000
    289       5.4723      0.00000
    290       5.5690      0.00000
    291       5.6494      0.00000
```

The mean potential at the atoms differs from the perfect cell's so that −0.095 eV is added to each, and the perfect cell's highest filled level, 2.947 eV, is taken away. The shares are from VASP's projections on the atoms.

| Spin | Band | Level (eV) | Filling | Atoms spanned | Largest shares |
|---|---|---|---|---|---|
| up | 286 | 0.91 | 1.00 | 5.7 | N11 29%, O21 19%, O54 19% |
| up | 287 | 2.20 | 0.00 | 12.1 | N7 23%, O53 10%, O38 9% |
| down | 285 | 0.06 | 1.00 | 8.2 | Ag64 28%, O54 13%, Ag69 10% |
| down | 286 | 2.19 | 0.00 | 22.1 | N7 15%, O53 7%, O38 6% |

But the nominal charges don't describe this state. The highest filled orbital is led by N11, where an electron's potential energy has changed by +2.6 eV, so that ion has been reduced.

VASP's potentials at the atoms were these, in eV.

```
       1 -74.6595       2 -74.4056       3 -75.0438       4 -74.6891       5 -74.2906
       6 -74.3048       7 -75.1416       8 -74.9383       9 -74.3550      10 -74.5469
      11 -72.3621      12 -74.8897      13 -76.5210      14 -74.2572      15 -76.6301
      16 -74.5908      17 -76.7063      18 -76.6811      19 -76.5542      20 -76.4140
      21 -75.8753      22 -77.0361      23 -74.8150      24 -76.6625      25 -76.5833
      26 -74.8003      27 -76.9283      28 -76.7004      29 -76.2807      30 -74.3239
      31 -76.8926      32 -74.3067      33 -76.3512      34 -76.9130      35 -76.4661
      36 -76.2647      37 -77.0420      38 -77.1926      39 -74.6395      40 -76.3054
      41 -76.9672      42 -74.4710      43 -77.0941      44 -76.2050      45 -76.2060
      46 -75.7980      47 -76.8556      48 -74.3477      49 -76.3639      50 -76.9015
      51 -76.3025      52 -76.6031      53 -77.1249      54 -75.9139      55 -74.8116
      56 -76.3105      57 -76.8553      58 -74.5787      59 -76.0270      60 -76.3881
      61 -75.5158      62 -78.0920      63 -78.3098      64 -78.0726      65 -77.9619
      66 -78.2808      67 -78.3839      68 -77.9041      69 -78.0451      70 -78.2104
      71-102.1222      72-102.1010      73-101.8451      74-102.0592      75-102.0957
      76-101.8292      77-101.9364      78-102.0969      79-101.8946
```

The point-charge model gives +0.188 eV for the images. Beyond 5.08 Å the 34 far atoms' potentials differ from the model's by −0.086 V, with a scatter of 0.132 V. So E_corr = 0.188 − (−1)(−0.086) = +0.102 eV.

E_defect − E_perfect = −825.8671 − (−826.0454) = 0.178 eV.

With the second sampling of k the same atoms gave this.

```
   1 F= -.82583048E+03 E0= -.82583048E+03  d E =-.336385E-24  mag=     1.0000
```

There the difference is −825.8305 − (−825.9976) = 0.167 eV. The error bar is √(0.011² + 0.132² + 0.127²), which is rounded to 0.19 eV.

Against the pure elements, with E_F = 0, E_f = 0.178 + (0.102) − (−5.676) + (−1)(2.064) = 3.89 ± 0.19 eV. It becomes 3.89 − (0.06) = 3.83 eV when O-rich and 3.89 − (−0.27) = 4.17 eV when O-poor. The first start shown for this charge has a formation energy lower by 0.897 eV, and that one counts.

##### Charge −2, started in void 1, away from the host's anions

VASP printed this energy after each step of the relaxation, in eV, and then these last iterations.

```
   1 F= -.81810463E+03 E0= -.81810250E+03  d E =-.426039E-02
   1 F= -.82029073E+03 E0= -.82029073E+03  d E =-.820291E+03
   2 F= -.82141521E+03 E0= -.82141521E+03  d E =-.821415E+03
   3 F= -.82163779E+03 E0= -.82163779E+03  d E =-.821638E+03
   4 F= -.82098416E+03 E0= -.82098416E+03  d E =-.820984E+03
   5 F= -.82224864E+03 E0= -.82224864E+03  d E =-.822249E+03
   6 F= -.82216655E+03 E0= -.82216655E+03  d E =-.822167E+03
   7 F= -.82265411E+03 E0= -.82265411E+03  d E =-.822654E+03
   8 F= -.82245892E+03 E0= -.82245892E+03  d E =-.822459E+03
   9 F= -.82284569E+03 E0= -.82284569E+03  d E =-.822846E+03
  10 F= -.82273116E+03 E0= -.82273116E+03  d E =-.822731E+03
  11 F= -.82293993E+03 E0= -.82293993E+03  d E =-.822940E+03
  12 F= -.82249575E+03 E0= -.82249575E+03  d E =-.822496E+03
  13 F= -.82295985E+03 E0= -.82295985E+03  d E =-.822960E+03
  14 F= -.82252852E+03 E0= -.82252852E+03  d E =-.822529E+03
  15 F= -.82296946E+03 E0= -.82296946E+03  d E =-.822969E+03
  16 F= -.82256382E+03 E0= -.82256382E+03  d E =-.822564E+03
  17 F= -.82304235E+03 E0= -.82304235E+03  d E =-.823042E+03
  18 F= -.82275795E+03 E0= -.82275795E+03  d E =-.822758E+03
  19 F= -.82310295E+03 E0= -.82310295E+03  d E =-.823103E+03
  20 F= -.82303843E+03 E0= -.82303843E+03  d E =-.823038E+03
  21 F= -.82313662E+03 E0= -.82313662E+03  d E =-.823137E+03
  22 F= -.82312595E+03 E0= -.82312595E+03  d E =-.823126E+03
  23 F= -.82285896E+03 E0= -.82285896E+03  d E =-.822859E+03
  24 F= -.82312549E+03 E0= -.82312549E+03  d E =-.823125E+03
  25 F= -.82286248E+03 E0= -.82286248E+03  d E =-.822862E+03
  26 F= -.82315186E+03 E0= -.82315186E+03  d E =-.823152E+03
  27 F= -.82287559E+03 E0= -.82287559E+03  d E =-.822876E+03
  28 F= -.82317234E+03 E0= -.82317234E+03  d E =-.823172E+03
  29 F= -.82297610E+03 E0= -.82297610E+03  d E =-.822976E+03
  30 F= -.82318960E+03 E0= -.82318960E+03  d E =-.823190E+03
  31 F= -.82302219E+03 E0= -.82302219E+03  d E =-.823022E+03
  32 F= -.82319017E+03 E0= -.82319017E+03  d E =-.823190E+03
  33 F= -.82306624E+03 E0= -.82306624E+03  d E =-.823066E+03
  34 F= -.82320211E+03 E0= -.82320211E+03  d E =-.823202E+03
  35 F= -.82314115E+03 E0= -.82314115E+03  d E =-.823141E+03
  36 F= -.82320880E+03 E0= -.82320880E+03  d E =-.823209E+03
  37 F= -.82311244E+03 E0= -.82311244E+03  d E =-.823112E+03
  38 F= -.82322167E+03 E0= -.82322167E+03  d E =-.823222E+03
  39 F= -.82318890E+03 E0= -.82318890E+03  d E =-.823189E+03
  40 F= -.82323275E+03 E0= -.82323275E+03  d E =-.823233E+03
  41 F= -.82318259E+03 E0= -.82318259E+03  d E =-.823183E+03
  42 F= -.82323589E+03 E0= -.82323589E+03  d E =-.823236E+03
  43 F= -.82319780E+03 E0= -.82319780E+03  d E =-.823198E+03
  44 F= -.82324241E+03 E0= -.82324241E+03  d E =-.823242E+03
  45 F= -.82319086E+03 E0= -.82319086E+03  d E =-.823191E+03
  46 F= -.82324138E+03 E0= -.82324138E+03  d E =-.823241E+03
  47 F= -.82321649E+03 E0= -.82321649E+03  d E =-.823216E+03
  48 F= -.82324475E+03 E0= -.82324475E+03  d E =-.823245E+03
  49 F= -.82321012E+03 E0= -.82321012E+03  d E =-.823210E+03
  50 F= -.82324387E+03 E0= -.82324387E+03  d E =-.823244E+03
  51 F= -.82321976E+03 E0= -.82321976E+03  d E =-.823220E+03
   1 F= -.82324440E+03 E0= -.82324440E+03  d E =-.241144E-14

       N       E                     dE             d eps       ncg     rms          rms(c)
DAV:   1    -0.823244391337E+03   -0.82324E+03   -0.23376E-04   304   0.430E-02    0.131E-02
DAV:   2    -0.823244396793E+03   -0.54567E-05   -0.59086E-05   300   0.294E-02    0.142E-02
DAV:   3    -0.823244400005E+03   -0.32118E-05   -0.27488E-05   300   0.164E-02
   1 F= -.82324440E+03 E0= -.82324440E+03  d E =-.241144E-14

  free  energy   TOTEN  =      -823.24440001 eV
  energy  without entropy=     -823.24440001  energy(sigma->0) =     -823.24440001
```

At this charge every ion could keep its nominal one. It started from the perfect crystal's positions, slightly shaken. In 53 steps F fell by 5.14 eV, E0 ended at −823.2444 eV, and the largest force ended at 0.419 eV/Å. Its electrons are even in number, and this run had no unpaired spins. The relaxation and the second sampling of k took 91 min of wall time on 16 CPU cores.

Its atoms are N 1 to 12, O 13 to 61, Ag 62 to 70 and In 71 to 79. These are the relaxed atoms nearest to the defect, and any others that moved far.

| Atom | From the defect (Å) | Offset x, y, z (Å) | Moved (Å) |
|---|---|---|---|
| O61 (the defect's) | 0.00 | 0.00 0.00 0.00 |  |
| In77 | 2.09 | 1.62 −1.21 0.54 | 0.52 |
| In73 | 2.13 | 0.07 1.62 1.39 | 0.28 |
| In74 | 2.14 | −1.55 −1.27 0.77 | 0.32 |
| O32 | 2.62 | −1.87 0.51 1.75 | 0.63 |
| O48 | 2.65 | 2.04 0.49 1.63 | 0.56 |
| O42 | 2.66 | 0.04 −2.64 0.28 | 0.26 |
| N5 | 2.70 | −1.36 −0.16 −2.32 | 0.17 |
| O18 | 2.75 | 0.13 2.62 −0.84 | 0.17 |
| O44 | 2.77 | −2.19 −0.74 −1.53 | 0.52 |
| O49 | 2.93 | 1.98 0.72 −2.03 | 0.43 |
| O60 | 3.02 | 1.97 −1.46 −1.77 | 0.63 |
| O33 | 3.02 | −1.41 1.08 −2.45 | 0.18 |
| O40 | 3.13 | −0.54 −0.86 −2.97 | 0.27 |
| Ag64 | 4.05 | 0.59 2.05 −3.45 | 0.43 |
| O56 | 4.55 | 2.70 −0.55 −3.63 | 0.50 |
| O28 | 5.05 | 4.76 −0.64 −1.56 | 0.47 |
| O27 | 5.14 | 3.81 −0.77 3.37 | 0.52 |
| Ag68 | 5.19 | 3.79 −3.03 −1.86 | 0.42 |
| O24 | 5.45 | −4.20 −1.01 −3.31 | 0.35 |
| O53 | 5.50 | −3.76 1.16 3.85 | 0.33 |
| O38 | 5.56 | −2.45 0.39 −4.98 | 0.36 |
| O17 | 5.70 | −4.84 1.02 −2.83 | 0.48 |
| O52 | 5.72 | −0.76 3.80 −4.21 | 0.31 |

These pairs are much closer than any of their kind in the perfect crystal: Ag–Ag at 2.86 Å.

VASP's levels round the last filled one were these, in eV.

```
 k-point     1 :       0.1880    0.2700    0.1670
  band No.  band energies     occupation
    281       2.7945      2.00000
    282       2.8475      2.00000
    283       2.9470      2.00000
    284       2.9980      2.00000
    285       3.0802      2.00000
    286       3.1766      2.00000
    287       5.2450      0.00000
    288       5.3085      0.00000
    289       5.3854      0.00000
    290       5.5108      0.00000
    291       5.5806      0.00000
    292       5.6398      0.00000
```

The mean potential at the atoms differs from the perfect cell's so that −0.069 eV is added to each, and the perfect cell's highest filled level, 2.947 eV, is taken away. The shares are from VASP's projections on the atoms.

| Band | Level (eV) | Filling | Atoms spanned | Largest shares |
|---|---|---|---|---|
| 286 | 0.16 | 1.00 | 5.3 | O61 32%, O32 26%, O48 10% |
| 287 | 2.23 | 0.00 | 6.1 | N4 34%, O18 15%, O15 13% |

VASP's potentials at the atoms were these, in eV.

```
       1 -74.4793       2 -74.5981       3 -74.8848       4 -75.1212       5 -74.4746
       6 -74.5284       7 -74.7444       8 -75.0586       9 -74.8062      10 -74.5588
      11 -74.6363      12 -74.8905      13 -76.4615      14 -74.0258      15 -77.1218
      16 -73.9918      17 -76.4572      18 -77.0927      19 -76.7154      20 -76.6054
      21 -76.5960      22 -76.9012      23 -74.7109      24 -76.4681      25 -77.1895
      26 -74.5388      27 -76.8428      28 -76.3888      29 -76.4890      30 -74.4750
      31 -77.0436      32 -73.5361      33 -76.5675      34 -77.0425      35 -76.6142
      36 -76.5598      37 -76.7158      38 -76.6670      39 -74.3750      40 -76.5035
      41 -76.9764      42 -74.3077      43 -76.6612      44 -76.4399      45 -76.4229
      46 -73.9856      47 -76.8680      48 -73.5900      49 -76.8222      50 -76.8383
      51 -76.5858      52 -76.5768      53 -76.7850      54 -76.7282      55 -74.2829
      56 -76.7089      57 -76.8295      58 -74.6292      59 -76.5989      60 -77.0019
      61 -73.1059      62 -78.4114      63 -78.2985      64 -78.5202      65 -78.2496
      66 -77.9322      67 -78.5978      68 -78.3717      69 -78.2700      70 -78.1303
      71-102.0463      72-102.0223      73-101.5890      74-101.6136      75-101.7321
      76-101.6586      77-101.6069      78-101.9043      79-101.6723
```

The point-charge model gives +0.753 eV for the images. Beyond 5.08 Å the 37 far atoms' potentials differ from the model's by −0.125 V, with a scatter of 0.209 V. So E_corr = 0.753 − (−2)(−0.125) = +0.503 eV.

E_defect − E_perfect = −823.2444 − (−826.0454) = 2.801 eV.

With the second sampling of k the same atoms gave this.

```
   1 F= -.82322595E+03 E0= -.82322595E+03  d E =-.150656E-26
```

There the difference is −823.2260 − (−825.9976) = 2.772 eV. The error bar is √(0.029² + 0.418² + 0.006²), which is rounded to 0.42 eV.

Against the pure elements, with E_F = 0, E_f = 2.801 + (0.503) − (−5.676) + (−2)(2.064) = 4.85 ± 0.42 eV. It becomes 4.85 − (0.06) = 4.79 eV when O-rich and 4.85 − (−0.27) = 5.13 eV when O-poor.

##### Charge −2, another start, from the atoms of charge −1

VASP printed this energy after each step of the relaxation, in eV, and then these last iterations.

```
   1 F= -.82054676E+03 E0= -.82054676E+03  d E =-.712352E-10
   1 F= -.82058709E+03 E0= -.82058709E+03  d E =-.820587E+03
   2 F= -.81844622E+03 E0= -.81844622E+03  d E =-.818446E+03
   3 F= -.82085183E+03 E0= -.82085183E+03  d E =-.820852E+03
   4 F= -.81736638E+03 E0= -.81736638E+03  d E =-.817366E+03
   5 F= -.82053268E+03 E0= -.82053268E+03  d E =-.820533E+03
   6 F= -.82107224E+03 E0= -.82107224E+03  d E =-.821072E+03
   7 F= -.82034147E+03 E0= -.82034147E+03  d E =-.820341E+03
   8 F= -.82112685E+03 E0= -.82112685E+03  d E =-.821127E+03
   9 F= -.82033828E+03 E0= -.82033828E+03  d E =-.820338E+03
  10 F= -.82119767E+03 E0= -.82119767E+03  d E =-.821198E+03
  11 F= -.82069538E+03 E0= -.82069538E+03  d E =-.820695E+03
  12 F= -.82122695E+03 E0= -.82122695E+03  d E =-.821227E+03
  13 F= -.82098758E+03 E0= -.82098758E+03  d E =-.820988E+03
  14 F= -.82122739E+03 E0= -.82122739E+03  d E =-.821227E+03
  15 F= -.82109234E+03 E0= -.82109234E+03  d E =-.821092E+03
  16 F= -.82124169E+03 E0= -.82124169E+03  d E =-.821242E+03
  17 F= -.82113772E+03 E0= -.82113772E+03  d E =-.821138E+03
  18 F= -.82126230E+03 E0= -.82126230E+03  d E =-.821262E+03
  19 F= -.82115909E+03 E0= -.82115909E+03  d E =-.821159E+03
  20 F= -.82127104E+03 E0= -.82127104E+03  d E =-.821271E+03
  21 F= -.82124213E+03 E0= -.82124213E+03  d E =-.821242E+03
  22 F= -.82127376E+03 E0= -.82127376E+03  d E =-.821274E+03
  23 F= -.82122557E+03 E0= -.82122557E+03  d E =-.821226E+03
  24 F= -.82127626E+03 E0= -.82127626E+03  d E =-.821276E+03
  25 F= -.82123429E+03 E0= -.82123429E+03  d E =-.821234E+03
  26 F= -.82127769E+03 E0= -.82127769E+03  d E =-.821278E+03
  27 F= -.82123497E+03 E0= -.82123497E+03  d E =-.821235E+03
  28 F= -.82128538E+03 E0= -.82128538E+03  d E =-.821285E+03
  29 F= -.82123630E+03 E0= -.82123630E+03  d E =-.821236E+03
  30 F= -.82129085E+03 E0= -.82129085E+03  d E =-.821291E+03
  31 F= -.82127814E+03 E0= -.82127814E+03  d E =-.821278E+03
  32 F= -.82125617E+03 E0= -.82125617E+03  d E =-.821256E+03
  33 F= -.82129380E+03 E0= -.82129380E+03  d E =-.821294E+03
  34 F= -.82121137E+03 E0= -.82121137E+03  d E =-.821211E+03
  35 F= -.82130032E+03 E0= -.82130032E+03  d E =-.821300E+03
  36 F= -.82129668E+03 E0= -.82129668E+03  d E =-.821297E+03
  37 F= -.82126401E+03 E0= -.82126401E+03  d E =-.821264E+03
  38 F= -.82130643E+03 E0= -.82130643E+03  d E =-.821306E+03
  39 F= -.82128694E+03 E0= -.82128694E+03  d E =-.821287E+03
  40 F= -.82128268E+03 E0= -.82128268E+03  d E =-.821283E+03
  41 F= -.82117673E+03 E0= -.82117673E+03  d E =-.821177E+03
  42 F= -.82130462E+03 E0= -.82130462E+03  d E =-.821305E+03
  43 F= -.82123185E+03 E0= -.82123185E+03  d E =-.821232E+03
  44 F= -.82131636E+03 E0= -.82131636E+03  d E =-.821316E+03
  45 F= -.82129871E+03 E0= -.82129871E+03  d E =-.821299E+03
  46 F= -.82130926E+03 E0= -.82130926E+03  d E =-.821309E+03
  47 F= -.82124948E+03 E0= -.82124948E+03  d E =-.821249E+03
  48 F= -.82131663E+03 E0= -.82131663E+03  d E =-.821317E+03
  49 F= -.82127550E+03 E0= -.82127550E+03  d E =-.821275E+03
  50 F= -.82132307E+03 E0= -.82132307E+03  d E =-.821323E+03
  51 F= -.82130251E+03 E0= -.82130251E+03  d E =-.821303E+03
  52 F= -.82132592E+03 E0= -.82132592E+03  d E =-.821326E+03
  53 F= -.82131276E+03 E0= -.82131276E+03  d E =-.821313E+03
  54 F= -.82131832E+03 E0= -.82131832E+03  d E =-.821318E+03
  55 F= -.82128077E+03 E0= -.82128077E+03  d E =-.821281E+03
  56 F= -.82132786E+03 E0= -.82132786E+03  d E =-.821328E+03
  57 F= -.82130076E+03 E0= -.82130076E+03  d E =-.821301E+03
   1 F= -.82132785E+03 E0= -.82132785E+03  d E =-.643656E-37

       N       E                     dE             d eps       ncg     rms          rms(c)
...
DAV:   4    -0.821323216254E+03    0.86285E-01   -0.87465E-01   920   0.421E+00    0.182E+00
DAV:   5    -0.821330244580E+03   -0.70283E-02   -0.25027E-01   816   0.149E+00    0.101E+00
DAV:   6    -0.821329131769E+03    0.11128E-02   -0.59691E-02   720   0.823E-01    0.446E-01
DAV:   7    -0.821328249140E+03    0.88263E-03   -0.20040E-02   768   0.653E-01    0.382E-01
DAV:   8    -0.821327883499E+03    0.36564E-03   -0.45652E-03   936   0.403E-01    0.205E-01
DAV:   9    -0.821327854691E+03    0.28809E-04   -0.14892E-03   608   0.137E-01
   1 F= -.82132785E+03 E0= -.82132785E+03  d E =-.643656E-37

  free  energy   TOTEN  =      -821.32785469 eV
  energy  without entropy=     -821.32785469  energy(sigma->0) =     -821.32785469
```

At this charge every ion could keep its nominal one. It started from an earlier relaxed structure of charge −1, whose atoms had ended in other places. In 59 steps F fell by 0.78 eV, E0 ended at −821.3279 eV, and the largest force ended at 0.143 eV/Å. Its electrons are even in number, and this run had no unpaired spins. The relaxation and the second sampling of k took 36 min of wall time on 16 CPU cores.

Its atoms are N 1 to 12, O 13 to 61, Ag 62 to 70 and In 71 to 79. These are the relaxed atoms nearest to the defect, and any others that moved far.

| Atom | From the defect (Å) | Offset x, y, z (Å) | Moved (Å) |
|---|---|---|---|
| O61 (the defect's) | 0.00 | 0.00 0.00 0.00 |  |
| O46 | 1.52 | 1.16 0.19 −0.97 | 0.67 |
| In79 | 2.12 | −1.12 −1.53 −0.95 | 0.30 |
| In78 | 2.23 | 0.88 2.05 −0.04 | 0.57 |
| O53 | 2.71 | −1.28 −1.96 1.37 | 0.35 |
| O30 | 2.89 | −2.81 −0.20 −0.66 | 0.29 |
| O13 | 2.91 | 1.36 1.39 2.17 | 0.61 |
| O55 | 2.99 | −0.94 2.81 0.39 | 0.28 |
| O32 | 3.00 | 0.63 −2.63 −1.30 | 0.32 |
| In73 | 3.02 | 2.45 −1.55 −0.86 | 0.10 |
| O57 | 3.04 | −0.96 1.33 −2.55 | 0.23 |
| In75 | 3.12 | −2.54 1.77 −0.39 | 0.16 |
| O21 | 3.18 | 2.12 −2.05 1.20 | 0.36 |
| O52 | 3.29 | 0.03 0.04 3.29 | 0.42 |
| O45 | 3.35 | −2.32 1.14 2.13 | 0.36 |
| N10 | 3.38 | 0.52 1.17 3.12 | 0.33 |
| O25 | 4.15 | 2.81 1.35 −2.74 | 0.33 |
| Ag64 | 4.16 | 1.23 −1.93 3.48 | 0.80 |
| N11 | 4.51 | 2.85 −3.20 1.41 | 0.73 |
| Ag69 | 4.57 | −1.38 3.51 2.58 | 0.33 |
| In77 | 4.72 | −0.95 4.50 −1.09 | 0.30 |
| In74 | 4.83 | 0.78 −4.67 −0.97 | 0.36 |
| O59 | 4.86 | 2.41 −4.20 0.41 | 0.35 |
| Ag63 | 5.15 | 3.04 3.37 2.44 | 0.87 |

These pairs are much closer than any of their kind in the perfect crystal: O–O at 1.52 Å and Ag–Ag at 2.83 Å.

VASP's levels round the last filled one were these, in eV.

```
 k-point     1 :       0.1880    0.2700    0.1670
  band No.  band energies     occupation
    281       2.7958      2.00000
    282       2.8283      2.00000
    283       2.8468      2.00000
    284       2.9472      2.00000
    285       3.3584      2.00000
    286       3.8494      2.00000
    287       5.2072      0.00000
    288       5.3629      0.00000
    289       5.4225      0.00000
    290       5.5376      0.00000
    291       5.5632      0.00000
    292       5.6447      0.00000
```

The mean potential at the atoms differs from the perfect cell's so that −0.137 eV is added to each, and the perfect cell's highest filled level, 2.947 eV, is taken away. The shares are from VASP's projections on the atoms.

| Band | Level (eV) | Filling | Atoms spanned | Largest shares |
|---|---|---|---|---|
| 285 | 0.27 | 1.00 | 6.1 | Ag64 29%, O54 20%, Ag69 16% |
| 286 | 0.77 | 1.00 | 6.9 | N11 23%, O21 19%, O54 18% |
| 287 | 2.12 | 0.00 | 7.8 | N7 29%, O38 13%, O53 13% |

VASP's potentials at the atoms were these, in eV.

```
       1 -74.7439       2 -74.4182       3 -74.9481       4 -74.6505       5 -74.3690
       6 -74.3876       7 -75.2337       8 -74.9654       9 -74.3699      10 -74.6167
      11 -70.3803      12 -74.9684      13 -76.5622      14 -74.2514      15 -76.5235
      16 -74.6613      17 -76.7619      18 -76.6177      19 -76.6499      20 -76.4534
      21 -74.9409      22 -76.9518      23 -74.8733      24 -76.6877      25 -76.5378
      26 -74.8219      27 -76.8476      28 -76.7897      29 -76.2351      30 -74.4192
      31 -76.8706      32 -74.1788      33 -76.4096      34 -76.9190      35 -76.4731
      36 -76.3270      37 -76.9179      38 -77.3194      39 -74.6252      40 -76.4248
      41 -76.9773      42 -74.3852      43 -77.1914      44 -76.2223      45 -76.2677
      46 -75.8360      47 -76.9156      48 -74.2374      49 -76.3292      50 -76.9881
      51 -76.3173      52 -76.6956      53 -77.2503      54 -75.1671      55 -74.7222
      56 -76.3655      57 -76.8835      58 -74.5883      59 -75.0902      60 -76.3671
      61 -75.4977      62 -78.2707      63 -78.3408      64 -77.9373      65 -78.0805
      66 -78.4289      67 -78.2125      68 -77.9708      69 -78.0198      70 -78.2772
      71-102.2474      72-102.1561      73-101.7066      74-101.9898      75-102.1319
      76-101.8851      77-101.8097      78-102.1477      79-101.9906
```

N11, 4.5 Å away, lies 4.7 V from the far atoms' median. So the alignment leaves out O54.

The point-charge model gives +0.753 eV for the images. Beyond 5.08 Å the 35 remaining far atoms' potentials differ from the model's by −0.137 V, with a scatter of 0.180 V. So E_corr = 0.753 − (−2)(−0.137) = +0.479 eV.

E_defect − E_perfect = −821.3279 − (−826.0454) = 4.718 eV.

With the second sampling of k the same atoms gave this.

```
   1 F= -.82128803E+03 E0= -.82128803E+03  d E =-.146214E-15
```

There the difference is −821.2880 − (−825.9976) = 4.710 eV. The error bar is √(0.008² + 0.361² + 0.006²), which is rounded to 0.36 eV.

Against the pure elements, with E_F = 0, E_f = 4.718 + (0.479) − (−5.676) + (−2)(2.064) = 6.74 ± 0.36 eV. It becomes 6.74 − (0.06) = 6.69 eV when O-rich and 6.74 − (−0.27) = 7.02 eV when O-poor. The first start shown for this charge has a formation energy lower by 1.893 eV, and that one counts.

##### Charge −2, another start

VASP printed this energy after each step of the relaxation, in eV, and then these last iterations.

```
   1 F= -.81957094E+03 E0= -.81956514E+03  d E =-.116007E-01
   1 F= -.81876420E+03 E0= -.81876420E+03  d E =-.818764E+03
   2 F= -.81986501E+03 E0= -.81986479E+03  d E =-.819865E+03
   3 F= -.81801461E+03 E0= -.81801461E+03  d E =-.818015E+03
   4 F= -.81977063E+03 E0= -.81977063E+03  d E =-.819771E+03
   5 F= -.82002069E+03 E0= -.82002069E+03  d E =-.820021E+03
   6 F= -.82001856E+03 E0= -.82001856E+03  d E =-.820019E+03
   7 F= -.81933521E+03 E0= -.81933521E+03  d E =-.819335E+03
   8 F= -.82008383E+03 E0= -.82008383E+03  d E =-.820084E+03
   9 F= -.81956784E+03 E0= -.81956784E+03  d E =-.819568E+03
  10 F= -.82015719E+03 E0= -.82015719E+03  d E =-.820157E+03
  11 F= -.81979110E+03 E0= -.81979110E+03  d E =-.819791E+03
  12 F= -.82018002E+03 E0= -.82018002E+03  d E =-.820180E+03
  13 F= -.82003102E+03 E0= -.82003102E+03  d E =-.820031E+03
  14 F= -.82021775E+03 E0= -.82021775E+03  d E =-.820218E+03
  15 F= -.82014479E+03 E0= -.82014479E+03  d E =-.820145E+03
  16 F= -.82026390E+03 E0= -.82026390E+03  d E =-.820264E+03
  17 F= -.82033122E+03 E0= -.82033122E+03  d E =-.820331E+03
  18 F= -.82042449E+03 E0= -.82042449E+03  d E =-.820424E+03
  19 F= -.81945640E+03 E0= -.81945640E+03  d E =-.819456E+03
  20 F= -.82055829E+03 E0= -.82055829E+03  d E =-.820558E+03
  21 F= -.82056257E+03 E0= -.82056257E+03  d E =-.820563E+03
  22 F= -.81996245E+03 E0= -.81996245E+03  d E =-.819962E+03
  23 F= -.82081523E+03 E0= -.82081523E+03  d E =-.820815E+03
  24 F= -.81889134E+03 E0= -.81889134E+03  d E =-.818891E+03
  25 F= -.82092158E+03 E0= -.82092158E+03  d E =-.820922E+03
  26 F= -.82057062E+03 E0= -.82057062E+03  d E =-.820571E+03
  27 F= -.82104019E+03 E0= -.82104019E+03  d E =-.821040E+03
  28 F= -.82056848E+03 E0= -.82056848E+03  d E =-.820568E+03
  29 F= -.82100679E+03 E0= -.82100679E+03  d E =-.821007E+03
  30 F= -.82110526E+03 E0= -.82110526E+03  d E =-.821105E+03
  31 F= -.82113921E+03 E0= -.82113921E+03  d E =-.821139E+03
  32 F= -.82087784E+03 E0= -.82087784E+03  d E =-.820878E+03
  33 F= -.82114789E+03 E0= -.82114789E+03  d E =-.821148E+03
  34 F= -.82109439E+03 E0= -.82109439E+03  d E =-.821094E+03
  35 F= -.82117290E+03 E0= -.82117290E+03  d E =-.821173E+03
  36 F= -.82113265E+03 E0= -.82113265E+03  d E =-.821133E+03
  37 F= -.82119998E+03 E0= -.82119998E+03  d E =-.821200E+03
  38 F= -.82117461E+03 E0= -.82117461E+03  d E =-.821175E+03
  39 F= -.82121636E+03 E0= -.82121636E+03  d E =-.821216E+03
  40 F= -.82122484E+03 E0= -.82122484E+03  d E =-.821225E+03
  41 F= -.82118275E+03 E0= -.82118275E+03  d E =-.821183E+03
  42 F= -.82123607E+03 E0= -.82123607E+03  d E =-.821236E+03
  43 F= -.82121962E+03 E0= -.82121962E+03  d E =-.821220E+03
  44 F= -.82120941E+03 E0= -.82120941E+03  d E =-.821209E+03
  45 F= -.82111324E+03 E0= -.82111324E+03  d E =-.821113E+03
  46 F= -.82124097E+03 E0= -.82124097E+03  d E =-.821241E+03
  47 F= -.82115082E+03 E0= -.82115082E+03  d E =-.821151E+03
  48 F= -.82125385E+03 E0= -.82125385E+03  d E =-.821254E+03
  49 F= -.82121486E+03 E0= -.82121486E+03  d E =-.821215E+03
  50 F= -.82125936E+03 E0= -.82125936E+03  d E =-.821259E+03
  51 F= -.82122611E+03 E0= -.82122611E+03  d E =-.821226E+03
  52 F= -.82125906E+03 E0= -.82125906E+03  d E =-.821259E+03
  53 F= -.82124173E+03 E0= -.82124173E+03  d E =-.821242E+03
  54 F= -.82124300E+03 E0= -.82124300E+03  d E =-.821243E+03
  55 F= -.82115613E+03 E0= -.82115613E+03  d E =-.821156E+03
   1 F= -.82124298E+03 E0= -.82124298E+03  d E =-.720518E-14
   1 F= -.82125927E+03 E0= -.82125927E+03  d E =-.479175E-35

       N       E                     dE             d eps       ncg     rms          rms(c)
...
DAV:   4    -0.821255561187E+03   -0.26087E-02   -0.85878E-01   840   0.276E+00    0.145E+00
DAV:   5    -0.821259114419E+03   -0.35532E-02   -0.17637E-01   744   0.113E+00    0.756E-01
DAV:   6    -0.821259982298E+03   -0.86788E-03   -0.28275E-02   752   0.588E-01    0.447E-01
DAV:   7    -0.821259484077E+03    0.49822E-03   -0.71552E-03   680   0.268E-01    0.247E-01
DAV:   8    -0.821259243734E+03    0.24034E-03   -0.26753E-03   752   0.180E-01    0.743E-02
DAV:   9    -0.821259273550E+03   -0.29816E-04   -0.88403E-04   592   0.917E-02
   1 F= -.82125927E+03 E0= -.82125927E+03  d E =-.479175E-35

  free  energy   TOTEN  =      -821.25927355 eV
  energy  without entropy=     -821.25927355  energy(sigma->0) =     -821.25927355
```

At this charge every ion could keep its nominal one. It started from PET-MAD's structure, slightly shaken. In 58 steps F fell by 1.69 eV, E0 ended at −821.2593 eV, and the largest force ended at 0.223 eV/Å. Its electrons are even in number, and this run had no unpaired spins. The relaxation and the second sampling of k took 59 min of wall time on 16 CPU cores.

Its atoms are N 1 to 12, O 13 to 61, Ag 62 to 70 and In 71 to 79. These are the relaxed atoms nearest to the defect, and any others that moved far.

| Atom | From the defect (Å) | Offset x, y, z (Å) | Moved (Å) |
|---|---|---|---|
| O61 (the defect's) | 0.00 | 0.00 0.00 0.00 |  |
| O46 | 1.52 | 1.22 0.15 −0.90 | 0.61 |
| In79 | 2.10 | −1.08 −1.53 −0.95 | 0.31 |
| In78 | 2.23 | 0.92 2.03 −0.04 | 0.55 |
| O53 | 2.75 | −1.29 −2.02 1.36 | 0.37 |
| O30 | 2.84 | −2.74 −0.19 −0.73 | 0.31 |
| O13 | 2.88 | 1.40 1.29 2.16 | 0.51 |
| O55 | 2.99 | −0.90 2.83 0.43 | 0.30 |
| O32 | 3.00 | 0.66 −2.62 −1.29 | 0.32 |
| O57 | 3.02 | −0.85 1.33 −2.57 | 0.19 |
| In73 | 3.05 | 2.49 −1.60 −0.74 | 0.15 |
| In75 | 3.07 | −2.46 1.78 −0.45 | 0.07 |
| O45 | 3.22 | −2.30 0.88 2.08 | 0.15 |
| O21 | 3.28 | 2.17 −2.06 1.33 | 0.29 |
| O52 | 3.32 | 0.08 −0.03 3.32 | 0.38 |
| O25 | 4.18 | 2.87 1.37 −2.72 | 0.34 |
| Ag64 | 4.40 | 1.25 −2.06 3.68 | 0.60 |
| Ag69 | 4.54 | −1.52 3.44 2.55 | 0.40 |
| N11 | 4.57 | 2.75 −3.31 1.54 | 0.55 |
| O59 | 4.82 | 2.47 −4.13 0.32 | 0.46 |
| Ag63 | 5.01 | 2.63 3.45 2.51 | 0.45 |
| O54 | 5.09 | 2.03 −3.90 2.57 | 0.44 |
| O33 | 5.67 | 1.27 −2.36 −5.00 | 0.41 |
| O44 | 5.68 | 0.86 −4.14 −3.79 | 0.31 |

These pairs are much closer than any of their kind in the perfect crystal: O–O at 1.52 Å.

VASP's levels round the last filled one were these, in eV.

```
 k-point     1 :       0.1880    0.2700    0.1670
  band No.  band energies     occupation
    281       2.7602      2.00000
    282       2.8328      2.00000
    283       2.9281      2.00000
    284       2.9556      2.00000
    285       3.3795      2.00000
    286       3.9607      2.00000
    287       5.1243      0.00000
    288       5.3657      0.00000
    289       5.3862      0.00000
    290       5.5408      0.00000
    291       5.5638      0.00000
    292       5.6196      0.00000
```

The mean potential at the atoms differs from the perfect cell's so that −0.141 eV is added to each, and the perfect cell's highest filled level, 2.947 eV, is taken away. The shares are from VASP's projections on the atoms.

| Band | Level (eV) | Filling | Atoms spanned | Largest shares |
|---|---|---|---|---|
| 285 | 0.29 | 1.00 | 6.3 | Ag64 26%, O54 22%, Ag69 17% |
| 286 | 0.87 | 1.00 | 6.7 | N11 23%, O54 21%, O21 18% |
| 287 | 2.04 | 0.00 | 9.5 | N7 24%, O53 11%, N3 11% |

VASP's potentials at the atoms were these, in eV.

```
       1 -74.7230       2 -74.4850       3 -75.0664       4 -74.6272       5 -74.2960
       6 -74.3877       7 -75.2188       8 -74.9710       9 -74.3542      10 -74.6531
      11 -70.3907      12 -74.9770      13 -76.6227      14 -74.1848      15 -76.5089
      16 -74.6245      17 -76.7113      18 -76.6137      19 -76.6617      20 -76.4899
      21 -74.8501      22 -77.0190      23 -74.8604      24 -76.7061      25 -76.5320
      26 -74.7794      27 -76.9759      28 -76.7362      29 -76.3475      30 -74.3902
      31 -76.9034      32 -74.1288      33 -76.3526      34 -76.9191      35 -76.5259
      36 -76.3247      37 -77.0598      38 -77.2933      39 -74.5590      40 -76.2777
      41 -76.9959      42 -74.3869      43 -77.1695      44 -76.1979      45 -76.2713
      46 -75.8610      47 -76.9246      48 -74.1815      49 -76.3649      50 -77.0060
      51 -76.3702      52 -76.6952      53 -77.2452      54 -74.9896      55 -74.7924
      56 -76.3242      57 -76.9122      58 -74.6350      59 -75.0350      60 -76.3890
      61 -75.5287      62 -78.1443      63 -78.4155      64 -78.0010      65 -77.9920
      66 -78.1886      67 -78.3859      68 -78.0395      69 -78.0157      70 -78.2899
      71-102.2243      72-102.1232      73-101.7048      74-101.9518      75-102.0849
      76-101.8420      77-101.8169      78-102.1777      79-101.9073
```

N11, 4.6 Å away, lies 4.7 V from the far atoms' median. So the alignment leaves out O54.

The point-charge model gives +0.753 eV for the images. Beyond 5.08 Å the 34 remaining far atoms' potentials differ from the model's by −0.139 V, with a scatter of 0.161 V. So E_corr = 0.753 − (−2)(−0.139) = +0.475 eV.

E_defect − E_perfect = −821.2593 − (−826.0454) = 4.786 eV.

With the second sampling of k the same atoms gave this.

```
   1 F= -.82122344E+03 E0= -.82122344E+03  d E =-.149590E-19
```

There the difference is −821.2234 − (−825.9976) = 4.774 eV. The error bar is √(0.012² + 0.321² + 0.006²), which is rounded to 0.32 eV.

Against the pure elements, with E_F = 0, E_f = 4.786 + (0.475) − (−5.676) + (−2)(2.064) = 6.81 ± 0.32 eV. It becomes 6.81 − (0.06) = 6.75 eV when O-rich and 6.81 − (−0.27) = 7.08 eV when O-poor. The first start shown for this charge has a formation energy lower by 1.957 eV, and that one counts.

##### Its transition levels

Its lowest states cross where E_F = (4.85 − (1.06))/2 = 1.90 eV, from 0 to −2.

#### The O-on-N antisite, on site N4

##### Charge +1

VASP printed this energy after each step of the relaxation, in eV, and then these last iterations.

```
   1 F= -.81966269E+03 E0= -.81966269E+03  d E =-.220028E-05
   1 F= -.81824861E+03 E0= -.81824861E+03  d E =-.818249E+03
   2 F= -.82025593E+03 E0= -.82025593E+03  d E =-.820256E+03
   3 F= -.81840938E+03 E0= -.81840901E+03  d E =-.818409E+03
   4 F= -.82053312E+03 E0= -.82053312E+03  d E =-.820533E+03
   1 F= -.81998705E+03 E0= -.81998705E+03  d E =-.251867E-05
   1 F= -.82089929E+03 E0= -.82089926E+03  d E =-.554808E-04
   1 F= -.82111730E+03 E0= -.82111692E+03  d E =-.756684E-03
   1 F= -.82009093E+03 E0= -.82008994E+03  d E =-.198312E-02
   1 F= -.82133358E+03 E0= -.82133316E+03  d E =-.821160E-03
   1 F= -.82078809E+03 E0= -.82078653E+03  d E =-.312246E-02
   1 F= -.82141272E+03 E0= -.82141173E+03  d E =-.198036E-02
   1 F= -.82111585E+03 E0= -.82111065E+03  d E =-.103933E-01
   1 F= -.82150771E+03 E0= -.82150599E+03  d E =-.345532E-02
   1 F= -.82123267E+03 E0= -.82122831E+03  d E =-.870864E-02
   1 F= -.82159474E+03 E0= -.82159158E+03  d E =-.631098E-02
   1 F= -.82160280E+03 E0= -.82159751E+03  d E =-.105830E-01
   1 F= -.82116653E+03 E0= -.82116110E+03  d E =-.108429E-01
   1 F= -.82158584E+03 E0= -.82157961E+03  d E =-.124569E-01
   1 F= -.82098501E+03 E0= -.82098134E+03  d E =-.733428E-02
   1 F= -.82167554E+03 E0= -.82166968E+03  d E =-.117259E-01
   1 F= -.82149398E+03 E0= -.82148944E+03  d E =-.908458E-02
   1 F= -.82172611E+03 E0= -.82172114E+03  d E =-.993325E-02
   1 F= -.82126417E+03 E0= -.82126121E+03  d E =-.592385E-02
   1 F= -.82177807E+03 E0= -.82177225E+03  d E =-.116384E-01
   1 F= -.82177194E+03 E0= -.82176865E+03  d E =-.657522E-02
   1 F= -.82159455E+03 E0= -.82159288E+03  d E =-.332785E-02
   1 F= -.82180730E+03 E0= -.82180424E+03  d E =-.612064E-02
   1 F= -.82145228E+03 E0= -.82144974E+03  d E =-.507163E-02
   1 F= -.82184265E+03 E0= -.82184053E+03  d E =-.422888E-02
   1 F= -.82179641E+03 E0= -.82179602E+03  d E =-.763403E-03
   1 F= -.82186818E+03 E0= -.82186646E+03  d E =-.343875E-02
   1 F= -.82187679E+03 E0= -.82187620E+03  d E =-.117448E-02
   1 F= -.82180882E+03 E0= -.82180873E+03  d E =-.181447E-03
   1 F= -.82189271E+03 E0= -.82189245E+03  d E =-.510379E-03
   1 F= -.82181301E+03 E0= -.82181295E+03  d E =-.134667E-03
   1 F= -.82191002E+03 E0= -.82190989E+03  d E =-.264721E-03
   1 F= -.82190487E+03 E0= -.82190480E+03  d E =-.147377E-03
   1 F= -.82187409E+03 E0= -.82187405E+03  d E =-.778644E-04
   1 F= -.82192874E+03 E0= -.82192869E+03  d E =-.112018E-03
   1 F= -.82188133E+03 E0= -.82188128E+03  d E =-.996689E-04
   1 F= -.82194043E+03 E0= -.82194038E+03  d E =-.102137E-03
   1 F= -.82191174E+03 E0= -.82191170E+03  d E =-.858516E-04
   1 F= -.82195154E+03 E0= -.82195150E+03  d E =-.703840E-04
   1 F= -.82195162E+03 E0= -.82195160E+03  d E =-.408500E-04
   1 F= -.82193094E+03 E0= -.82193092E+03  d E =-.343006E-04
   1 F= -.82196578E+03 E0= -.82196576E+03  d E =-.379608E-04
   1 F= -.82196912E+03 E0= -.82196910E+03  d E =-.372983E-04
   1 F= -.82192734E+03 E0= -.82192733E+03  d E =-.938064E-05
   1 F= -.82198982E+03 E0= -.82198980E+03  d E =-.234098E-04
   1 F= -.82201285E+03 E0= -.82201284E+03  d E =-.940373E-05
   1 F= -.82195093E+03 E0= -.82195093E+03  d E =-.453130E-06
   1 F= -.82203211E+03 E0= -.82203211E+03  d E =-.380014E-05
   1 F= -.82199653E+03 E0= -.82199653E+03  d E =-.112858E-05
   1 F= -.82205884E+03 E0= -.82205884E+03  d E =-.202570E-05
   1 F= -.82206193E+03 E0= -.82206193E+03  d E =-.746885E-06
   1 F= -.82195590E+03 E0= -.82195590E+03  d E =-.149314E-06
   1 F= -.82208154E+03 E0= -.82208154E+03  d E =-.105376E-05
   1 F= -.82200309E+03 E0= -.82200309E+03  d E =-.507880E-06
   1 F= -.82210290E+03 E0= -.82210290E+03  d E =-.858175E-06

       N       E                     dE             d eps       ncg     rms          rms(c)
...
DAV:   9    -0.822105217600E+03    0.64545E-02   -0.30223E-02   784   0.532E-01    0.557E-01
DAV:  10    -0.822103570131E+03    0.16475E-02   -0.14645E-02   728   0.442E-01    0.427E-01
DAV:  11    -0.822103147913E+03    0.42222E-03   -0.96722E-03   736   0.214E-01    0.263E-01
DAV:  12    -0.822103134179E+03    0.13734E-04   -0.24452E-03   608   0.175E-01    0.181E-01
DAV:  13    -0.822102946689E+03    0.18749E-03   -0.15299E-03   536   0.138E-01    0.728E-02
DAV:  14    -0.822102901623E+03    0.45066E-04   -0.26383E-04   320   0.624E-02
   1 F= -.82210290E+03 E0= -.82210290E+03  d E =-.858175E-06

  free  energy   TOTEN  =      -822.10290162 eV
  energy  without entropy=     -822.10290076  energy(sigma->0) =     -822.10290119
```

It started from the perfect crystal's positions, slightly shaken. In 60 steps F fell by 2.44 eV, E0 ended at −822.1029 eV, and the largest force ended at 0.401 eV/Å. The relaxation hadn't ended, with about 0.06 eV still to gain, so the energy is an upper bound. Its electrons are even in number, and this run had no unpaired spins. The relaxation and the second sampling of k took 59 min of wall time on 16 CPU cores.

Its atoms are N 1 to 11, O 12 to 60, Ag 61 to 69 and In 70 to 78. These are the relaxed atoms nearest to the defect, and any others that moved far.

| Atom | From the defect (Å) | Offset x, y, z (Å) | Moved (Å) |
|---|---|---|---|
| O44 (the defect's) | 0.00 | 0.00 0.00 0.00 | 0.43 |
| O50 | 1.33 | −0.49 −1.23 0.03 | 0.34 |
| O47 | 1.34 | 0.57 0.27 −1.19 | 0.39 |
| O57 | 1.99 | −1.42 1.37 0.24 | 0.94 |
| O46 | 2.77 | 0.93 −0.38 2.58 | 0.07 |
| O17 | 2.93 | 2.72 −1.08 0.10 | 0.11 |
| In78 | 2.97 | −0.75 −1.69 2.32 | 0.06 |
| Ag69 | 2.97 | −0.21 −1.32 −2.65 | 0.42 |
| Ag67 | 2.97 | 1.11 2.57 −0.98 | 0.18 |
| N4 | 3.04 | 3.04 0.12 −0.10 | 0.06 |
| O24 | 3.06 | 2.79 1.03 0.73 | 0.09 |
| In77 | 3.40 | 0.98 1.61 2.83 | 0.19 |
| O35 | 3.59 | −1.67 0.28 −3.17 | 0.29 |
| O58 | 3.60 | 1.07 3.19 1.29 | 0.07 |
| In74 | 3.60 | −2.37 1.56 2.22 | 0.45 |
| O16 | 3.94 | −2.04 −2.79 −1.88 | 0.48 |
| O30 | 3.97 | −3.70 0.40 −1.38 | 0.56 |
| O43 | 4.03 | 0.85 −3.89 −0.59 | 0.75 |
| O32 | 4.04 | 1.46 −2.87 −2.43 | 1.02 |
| O51 | 4.08 | −1.41 2.45 −2.95 | 0.40 |
| O41 | 4.46 | −2.50 3.52 1.10 | 0.35 |
| O60 | 4.50 | −0.40 4.43 −0.66 | 0.40 |
| O18 | 4.55 | 1.80 2.61 −3.26 | 0.35 |
| Ag63 | 4.71 | 3.49 −1.15 −2.94 | 0.77 |

These pairs are much closer than any of their kind in the perfect crystal: O–O at 1.33 Å, O–O at 1.34 Å and Ag–Ag at 2.86 Å.

VASP's levels round the last filled one were these, in eV.

```
 k-point     1 :       0.1880    0.2700    0.1670
  band No.  band energies     occupation
    277       2.5692      2.00000
    278       2.6198      2.00000
    279       2.6979      2.00000
    280       2.8089      2.00000
    281       2.8683      2.00000
    282       2.9542      1.99999
    283       3.0818      0.00001
    284       3.8025      0.00000
    285       5.2049      0.00000
    286       5.2496      0.00000
    287       5.3248      0.00000
    288       5.4771      0.00000
```

The mean potential at the atoms differs from the perfect cell's so that +0.097 eV is added to each, and the perfect cell's highest filled level, 2.947 eV, is taken away. The shares are from VASP's projections on the atoms.

| Band | Level (eV) | Filling | Atoms spanned | Largest shares |
|---|---|---|---|---|
| 282 | 0.10 | 1.00 | 9 | Ag62 23%, Ag61 20%, O23 6% |
| 283 | 0.23 | 0.00 | 15.8 | Ag64 14%, Ag69 9%, O44 9% |
| 284 | 0.95 | 0.00 | 6 | O57 27%, O44 20%, Ag64 19% |

The orbital that holds the hole, or part of it, spans 15.8 atoms and lies near the valence band's edge, so the hole has gone to the band. From this start the defect doesn't localise that carrier, so this isn't counted as a charge state of its own. The carrier is taken as free, which leaves out any weaker binding.

##### Charge 0

VASP printed this energy after each step of the relaxation, in eV, and then these last iterations.

```
   1 F= -.81848120E+03 E0= -.81848013E+03  d E =-.214497E-02  mag=     0.9977
   1 F= -.81662639E+03 E0= -.81662639E+03  d E =-.816626E+03  mag=     1.0003
   2 F= -.81864532E+03 E0= -.81864317E+03  d E =-.818645E+03  mag=     0.8806
   3 F= -.81654808E+03 E0= -.81654808E+03  d E =-.816548E+03  mag=     1.0182
   4 F= -.81901963E+03 E0= -.81901963E+03  d E =-.819020E+03  mag=     1.0015
   5 F= -.81645995E+03 E0= -.81645995E+03  d E =-.816460E+03  mag=     0.9994
   6 F= -.81909397E+03 E0= -.81909397E+03  d E =-.819094E+03  mag=     0.9986
   7 F= -.81828262E+03 E0= -.81828262E+03  d E =-.818283E+03  mag=     0.9985
   8 F= -.81919485E+03 E0= -.81919485E+03  d E =-.819195E+03  mag=     0.9994
   9 F= -.81863211E+03 E0= -.81863211E+03  d E =-.818632E+03  mag=     1.0048
  10 F= -.81917468E+03 E0= -.81917468E+03  d E =-.819175E+03  mag=     0.9990
  11 F= -.81928858E+03 E0= -.81928858E+03  d E =-.819289E+03  mag=     1.0005
  12 F= -.81925063E+03 E0= -.81925063E+03  d E =-.819251E+03  mag=     1.0003
  13 F= -.81933395E+03 E0= -.81933395E+03  d E =-.819334E+03  mag=     1.0002
  14 F= -.81932656E+03 E0= -.81932656E+03  d E =-.819327E+03  mag=     1.0003
  15 F= -.81915481E+03 E0= -.81915481E+03  d E =-.819155E+03  mag=     1.0001
  16 F= -.81935925E+03 E0= -.81935925E+03  d E =-.819359E+03  mag=     0.9998
  17 F= -.81920102E+03 E0= -.81920102E+03  d E =-.819201E+03  mag=     0.9997
  18 F= -.81937111E+03 E0= -.81937111E+03  d E =-.819371E+03  mag=     0.9998
  19 F= -.81925278E+03 E0= -.81925278E+03  d E =-.819253E+03  mag=     1.0005
  20 F= -.81937957E+03 E0= -.81937957E+03  d E =-.819380E+03  mag=     0.9998
  21 F= -.81929205E+03 E0= -.81929205E+03  d E =-.819292E+03  mag=     1.0001
  22 F= -.81938759E+03 E0= -.81938759E+03  d E =-.819388E+03  mag=     1.0000
  23 F= -.81930607E+03 E0= -.81930607E+03  d E =-.819306E+03  mag=     0.9999
  24 F= -.81938642E+03 E0= -.81938642E+03  d E =-.819386E+03  mag=     1.0000
  25 F= -.81933500E+03 E0= -.81933500E+03  d E =-.819335E+03  mag=     1.0000
  26 F= -.81939269E+03 E0= -.81939269E+03  d E =-.819393E+03  mag=     1.0000
  27 F= -.81933082E+03 E0= -.81933082E+03  d E =-.819331E+03  mag=     1.0000
  28 F= -.81939772E+03 E0= -.81939772E+03  d E =-.819398E+03  mag=     0.9999
  29 F= -.81936027E+03 E0= -.81936027E+03  d E =-.819360E+03  mag=     1.0001
  30 F= -.81939920E+03 E0= -.81939920E+03  d E =-.819399E+03  mag=     1.0000
  31 F= -.81937764E+03 E0= -.81937764E+03  d E =-.819378E+03  mag=     0.9999
  32 F= -.81940368E+03 E0= -.81940368E+03  d E =-.819404E+03  mag=     1.0000
  33 F= -.81937861E+03 E0= -.81937861E+03  d E =-.819379E+03  mag=     1.0000
  34 F= -.81940170E+03 E0= -.81940170E+03  d E =-.819402E+03  mag=     1.0000
  35 F= -.81938393E+03 E0= -.81938393E+03  d E =-.819384E+03  mag=     1.0000
   1 F= -.81938388E+03 E0= -.81938388E+03  d E =-.668380E-11  mag=     1.0000
   1 F= -.81940362E+03 E0= -.81940362E+03  d E =-.168283E-11  mag=     1.0000

       N       E                     dE             d eps       ncg     rms          rms(c)
...
DAV:   6    -0.819403377303E+03    0.39373E-02   -0.24322E-01  1448   0.171E+00    0.981E-01
DAV:   7    -0.819405131767E+03   -0.17545E-02   -0.66145E-02  1680   0.841E-01    0.613E-01
DAV:   8    -0.819404532328E+03    0.59944E-03   -0.14965E-02  1600   0.352E-01    0.512E-01
DAV:   9    -0.819403950926E+03    0.58140E-03   -0.38489E-03  1696   0.191E-01    0.311E-01
DAV:  10    -0.819403632772E+03    0.31815E-03   -0.19988E-03  1440   0.156E-01    0.147E-01
DAV:  11    -0.819403623709E+03    0.90634E-05   -0.77752E-04  1016   0.992E-02
   1 F= -.81940362E+03 E0= -.81940362E+03  d E =-.168283E-11  mag=     1.0000

  free  energy   TOTEN  =      -819.40362371 eV
  energy  without entropy=     -819.40362371  energy(sigma->0) =     -819.40362371
```

It started from PET-MAD's structure, slightly shaken. In 38 steps F fell by 0.92 eV, E0 ended at −819.4036 eV, and the largest force ended at 0.175 eV/Å. The cell's moment is 1.00 μB. The relaxation and the second sampling of k took 108 min of wall time on 16 CPU cores.

Its atoms are N 1 to 11, O 12 to 60, Ag 61 to 69 and In 70 to 78. These are the relaxed atoms nearest to the defect, and any others that moved far or hold much spin, with the moments that VASP found in their spheres.

| Atom | From the defect (Å) | Offset x, y, z (Å) | Moved (Å) | Moment (μB) |
|---|---|---|---|---|
| O44 (the defect's) | 0.00 | 0.00 0.00 0.00 | 1.12 | 0.18 |
| O50 | 1.34 | 0.85 −0.86 0.56 | 0.68 | 0.17 |
| O47 | 1.36 | 0.61 0.71 −0.98 | 0.82 | −0.02 |
| O57 | 2.47 | 0.54 1.91 1.46 | 0.42 | 0.09 |
| O30 | 2.71 | −2.30 1.04 −1.00 | 0.33 | 0.00 |
| N8 | 2.75 | −2.65 0.73 0.17 | 0.14 | 0.00 |
| O16 | 2.78 | −1.04 −2.02 −1.60 | 0.49 | 0.00 |
| Ag69 | 2.85 | 0.65 −0.64 −2.70 | 0.33 | −0.03 |
| O33 | 2.94 | −2.86 −0.47 0.47 | 0.18 | 0.00 |
| In78 | 2.96 | 0.49 −0.97 2.76 | 0.14 | 0.00 |
| Ag67 | 2.97 | 1.50 2.55 −0.25 | 1.14 | −0.09 |
| O29 | 3.34 | −1.25 0.23 3.09 | 0.11 | −0.01 |
| O40 | 3.41 | −2.80 1.66 1.03 | 0.16 | 0.00 |
| O32 | 3.50 | 2.38 −1.89 −1.73 | 0.62 | 0.00 |
| Ag64 | 3.77 | −1.54 3.38 −0.67 | 0.32 | 0.01 |
| O35 | 3.84 | −0.51 1.11 −3.64 | 0.63 | 0.02 |
| O43 | 3.90 | 1.80 −3.45 −0.29 | 0.53 | 0.01 |
| O46 | 3.96 | 2.21 0.23 3.28 | 0.32 | 0.00 |
| O27 | 3.98 | −1.54 −3.66 −0.26 | 0.32 | 0.00 |
| O52 | 4.00 | 2.79 0.97 −2.70 | 0.39 | 0.00 |
| O51 | 4.29 | −0.37 3.16 −2.87 | 0.32 | 0.01 |
| O18 | 4.57 | 2.73 3.06 −2.01 | 1.09 | −0.02 |
| N10 | 4.75 | 3.10 2.17 −2.87 | 0.72 | 0.00 |
| O60 | 4.97 | 0.60 4.91 −0.46 | 0.52 | 0.00 |
| O55 | 5.02 | 0.46 3.32 3.74 | 0.10 | 0.21 |
| Ag68 | 6.61 | 1.80 4.61 −4.39 | 0.19 | 0.27 |

These pairs are much closer than any of their kind in the perfect crystal: O–O at 1.34 Å, O–O at 1.36 Å and Ag–Ag at 2.83 Å.

VASP's levels round the last filled one were these, in eV.

```
 spin component 1
 k-point     1 :       0.1880    0.2700    0.1670
  band No.  band energies     occupation
    278       2.5414      1.00000
    279       2.6136      1.00000
    280       2.6985      1.00000
    281       2.7861      1.00000
    282       2.8682      1.00000
    283       2.9456      1.00000
    284       3.6530      0.00000
    285       5.1144      0.00000
    286       5.2207      0.00000
    287       5.2739      0.00000
    288       5.3893      0.00000
    289       5.4133      0.00000
 spin component 2
 k-point     1 :       0.1880    0.2700    0.1670
  band No.  band energies     occupation
    277       2.5642      1.00000
    278       2.6480      1.00000
    279       2.7262      1.00000
    280       2.8292      1.00000
    281       2.8876      1.00000
    282       2.9607      1.00000
    283       3.1790      0.00000
    284       3.8930      0.00000
    285       5.1179      0.00000
    286       5.2266      0.00000
    287       5.2839      0.00000
    288       5.3945      0.00000
```

The mean potential at the atoms differs from the perfect cell's so that +0.066 eV is added to each, and the perfect cell's highest filled level, 2.947 eV, is taken away. The shares are from VASP's projections on the atoms.

| Spin | Band | Level (eV) | Filling | Atoms spanned | Largest shares |
|---|---|---|---|---|---|
| up | 283 | 0.07 | 1.00 | 10.5 | Ag61 24%, Ag62 14%, Ag65 8% |
| up | 284 | 0.77 | 0.00 | 7.1 | Ag67 27%, O47 17%, Ag69 12% |
| down | 282 | 0.08 | 1.00 | 17.6 | Ag61 15%, Ag62 11%, Ag65 7% |
| down | 283 | 0.30 | 0.00 | 6 | Ag68 32%, O55 18%, O57 15% |
| down | 284 | 1.01 | 0.00 | 6.2 | O44 27%, O50 20%, O47 16% |

The orbital that holds the hole, or part of it, spans 6 atoms and lies near the valence band's edge, so the hole has gone to the band. From this start the defect doesn't localise that carrier, so this isn't counted as a charge state of its own. The carrier is taken as free, which leaves out any weaker binding.

### Self-trapping

A carrier can trap itself in the perfect crystal, if the ions' relaxation pays for its confinement. To test that, it's added to the perfect supercell and started on one ion of the kind that makes up its band's edge, which needn't be the best site.

#### An added hole

VASP printed this energy after each step of the relaxation, in eV, and then these last iterations.

```
   1 F= -.82849193E+03 E0= -.82848882E+03  d E =-.622083E-02  mag=     1.0010
   1 F= -.82634522E+03 E0= -.82634190E+03  d E =-.826345E+03  mag=    -0.9991
   2 F= -.82862676E+03 E0= -.82862453E+03  d E =-.828627E+03  mag=    -0.9999
   3 F= -.82728664E+03 E0= -.82728337E+03  d E =-.827287E+03  mag=    -1.0010
   4 F= -.82834715E+03 E0= -.82834505E+03  d E =-.828347E+03  mag=    -1.0004
   5 F= -.82881826E+03 E0= -.82881598E+03  d E =-.828818E+03  mag=    -0.9997
   6 F= -.82880262E+03 E0= -.82880016E+03  d E =-.828803E+03  mag=    -0.9988
   7 F= -.82808723E+03 E0= -.82808307E+03  d E =-.828087E+03  mag=    -0.9997
   8 F= -.82885859E+03 E0= -.82885602E+03  d E =-.828859E+03  mag=    -1.0006
   9 F= -.82864224E+03 E0= -.82864003E+03  d E =-.828642E+03  mag=    -1.0000
  10 F= -.82893412E+03 E0= -.82893134E+03  d E =-.828934E+03  mag=    -1.0003
  11 F= -.82873324E+03 E0= -.82872955E+03  d E =-.828733E+03  mag=    -0.9997
  12 F= -.82894041E+03 E0= -.82893725E+03  d E =-.828940E+03  mag=    -1.0001
  13 F= -.82886075E+03 E0= -.82885659E+03  d E =-.828861E+03  mag=    -1.0000
  14 F= -.82897146E+03 E0= -.82896801E+03  d E =-.828971E+03  mag=    -0.9999
  15 F= -.82883451E+03 E0= -.82883061E+03  d E =-.828835E+03  mag=    -1.0001
  16 F= -.82897855E+03 E0= -.82897458E+03  d E =-.828979E+03  mag=    -0.9998
  17 F= -.82883728E+03 E0= -.82883256E+03  d E =-.828837E+03  mag=    -1.0001
  18 F= -.82898334E+03 E0= -.82897887E+03  d E =-.828983E+03  mag=    -1.0000
  19 F= -.82886558E+03 E0= -.82886066E+03  d E =-.828866E+03  mag=    -0.9999
  20 F= -.82899343E+03 E0= -.82898875E+03  d E =-.828993E+03  mag=    -1.0001
  21 F= -.82892939E+03 E0= -.82892453E+03  d E =-.828929E+03  mag=    -1.0000
  22 F= -.82899911E+03 E0= -.82899412E+03  d E =-.828999E+03  mag=    -1.0000
  23 F= -.82894625E+03 E0= -.82894102E+03  d E =-.828946E+03  mag=    -1.0001
  24 F= -.82900030E+03 E0= -.82899498E+03  d E =-.829000E+03  mag=    -1.0000
  25 F= -.82892528E+03 E0= -.82891984E+03  d E =-.828925E+03  mag=    -1.0001
  26 F= -.82900847E+03 E0= -.82900309E+03  d E =-.829008E+03  mag=    -1.0000
  27 F= -.82896191E+03 E0= -.82895635E+03  d E =-.828962E+03  mag=    -1.0000
  28 F= -.82900732E+03 E0= -.82900178E+03  d E =-.829007E+03  mag=    -1.0000
  29 F= -.82896130E+03 E0= -.82895597E+03  d E =-.828961E+03  mag=    -1.0000
  30 F= -.82900541E+03 E0= -.82899989E+03  d E =-.829005E+03  mag=    -1.0000
  31 F= -.82896721E+03 E0= -.82896203E+03  d E =-.828967E+03  mag=    -1.0000
  32 F= -.82901118E+03 E0= -.82900580E+03  d E =-.829011E+03  mag=    -1.0000
  33 F= -.82895720E+03 E0= -.82895232E+03  d E =-.828957E+03  mag=    -1.0000
   1 F= -.82901113E+03 E0= -.82900578E+03  d E =-.107126E-01  mag=    -1.0000

       N       E                     dE             d eps       ncg     rms          rms(c)
...
DAV:  10    -0.829013391029E+03   -0.11362E-02   -0.55091E-02  1320   0.697E-01    0.974E-01
DAV:  11    -0.829012026765E+03    0.13643E-02   -0.19958E-02  1584   0.411E-01    0.707E-01
DAV:  12    -0.829011643251E+03    0.38351E-03   -0.67059E-03  1288   0.248E-01    0.472E-01
DAV:  13    -0.829011627473E+03    0.15778E-04   -0.78170E-03  1192   0.292E-01    0.558E-01
DAV:  14    -0.829010997787E+03    0.62969E-03   -0.26574E-03  1256   0.185E-01    0.167E-01
DAV:  15    -0.829011132666E+03   -0.13488E-03   -0.11411E-03   936   0.113E-01
   1 F= -.82901113E+03 E0= -.82900578E+03  d E =-.107126E-01  mag=    -1.0000

  free  energy   TOTEN  =      -829.01113267 eV
  energy  without entropy=     -829.00042009  energy(sigma->0) =     -829.00577638
```

It started from the perfect crystal's positions, with the bonds round one or two ions bent to hold the extra charge, slightly shaken. In 35 steps F fell by 0.52 eV, E0 ended at −829.0058 eV, and the largest force ended at 0.300 eV/Å. The cell's moment is −1.00 μB. The relaxation and the second sampling of k took 63 min of wall time on 16 CPU cores.

Its atoms are N 1 to 12, O 13 to 60, Ag 61 to 69 and In 70 to 78. None ended more than 0.21 Å from its place in the perfect crystal.

VASP's levels round the last filled one were these, in eV.

```
 spin component 1
 k-point     1 :       0.1880    0.2700    0.1670
  band No.  band energies     occupation
    276       2.5991      1.00000
    277       2.6862      1.00000
    278       2.7312      1.00000
    279       2.7789      1.00000
    280       2.9265      0.99969
    281       2.9703      0.62829
    282       2.9795      0.37202
    283       5.1386      0.00000
    284       5.2409      0.00000
    285       5.2809      0.00000
    286       5.4261      0.00000
    287       5.4453      0.00000
 spin component 2
 k-point     1 :       0.1880    0.2700    0.1670
  band No.  band energies     occupation
    277       2.5621      1.00000
    278       2.6164      1.00000
    279       2.6918      1.00000
    280       2.7867      1.00000
    281       2.8111      1.00000
    282       2.8378      1.00000
    283       5.1304      0.00000
    284       5.2354      0.00000
    285       5.2775      0.00000
    286       5.4230      0.00000
    287       5.4414      0.00000
    288       5.4475      0.00000
```

The mean potential at the atoms differs from the perfect cell's so that +0.047 eV is added to each, and the perfect cell's highest filled level, 2.947 eV, is taken away. The shares are from VASP's projections on the atoms.

| Spin | Band | Level (eV) | Filling | Atoms spanned | Largest shares |
|---|---|---|---|---|---|
| up | 281 | 0.07 | 0.63 | 13 | Ag67 20%, Ag64 13%, Ag61 6% |
| up | 282 | 0.08 | 0.37 | 15 | Ag61 17%, Ag64 13%, Ag65 8% |
| down | 282 | −0.06 | 1.00 | 17.7 | Ag67 12%, Ag62 11%, Ag68 10% |
| down | 283 | 2.23 | 0.00 | 46.8 | In72 4%, In78 4%, In75 4% |

The orbital that holds the hole, or part of it, spans 13 atoms and lies near the valence band's edge, so the hole has gone to the band. It didn't trap itself from this one start, though another start might find a trapped state.

#### An added electron

VASP printed this energy after each step of the relaxation, in eV, and then these last iterations.

```
   1 F= -.82047328E+03 E0= -.82047327E+03  d E =-.130866E-04  mag=     0.9998
   1 F= -.82053315E+03 E0= -.82053313E+03  d E =-.820533E+03  mag=     0.9991
   2 F= -.81943419E+03 E0= -.81943419E+03  d E =-.819434E+03  mag=     1.0006
   3 F= -.82076571E+03 E0= -.82076571E+03  d E =-.820766E+03  mag=     0.9999
   4 F= -.82051080E+03 E0= -.82051079E+03  d E =-.820511E+03  mag=     0.9997
   5 F= -.82052086E+03 E0= -.82052062E+03  d E =-.820521E+03  mag=     0.9996
   6 F= -.82086676E+03 E0= -.82086675E+03  d E =-.820867E+03  mag=     0.9996
   7 F= -.82057291E+03 E0= -.82057290E+03  d E =-.820573E+03  mag=     0.9995
   8 F= -.82090575E+03 E0= -.82090573E+03  d E =-.820906E+03  mag=     0.9993
   9 F= -.82089149E+03 E0= -.82089148E+03  d E =-.820891E+03  mag=     0.9993
  10 F= -.82050101E+03 E0= -.82050101E+03  d E =-.820501E+03  mag=     1.0002
  11 F= -.82089591E+03 E0= -.82089590E+03  d E =-.820896E+03  mag=     0.9996
  12 F= -.82066618E+03 E0= -.82066616E+03  d E =-.820666E+03  mag=     0.9995
  13 F= -.82092623E+03 E0= -.82092622E+03  d E =-.820926E+03  mag=     0.9998
  14 F= -.82079545E+03 E0= -.82079544E+03  d E =-.820795E+03  mag=     1.0001
  15 F= -.82095473E+03 E0= -.82095473E+03  d E =-.820955E+03  mag=     0.9997
  16 F= -.82070906E+03 E0= -.82070905E+03  d E =-.820709E+03  mag=     0.9998
  17 F= -.82095366E+03 E0= -.82095365E+03  d E =-.820954E+03  mag=     0.9996
  18 F= -.82087269E+03 E0= -.82087269E+03  d E =-.820873E+03  mag=     0.9997
  19 F= -.82096209E+03 E0= -.82096208E+03  d E =-.820962E+03  mag=     0.9997
  20 F= -.82086250E+03 E0= -.82086250E+03  d E =-.820863E+03  mag=     0.9998
  21 F= -.82096844E+03 E0= -.82096843E+03  d E =-.820968E+03  mag=     0.9996
  22 F= -.82089784E+03 E0= -.82089783E+03  d E =-.820898E+03  mag=     0.9998
  23 F= -.82096024E+03 E0= -.82096023E+03  d E =-.820960E+03  mag=     0.9998
  24 F= -.82093109E+03 E0= -.82093108E+03  d E =-.820931E+03  mag=     0.9998
  25 F= -.82096594E+03 E0= -.82096593E+03  d E =-.820966E+03  mag=     0.9997
  26 F= -.82088847E+03 E0= -.82088846E+03  d E =-.820888E+03  mag=     0.9997
  27 F= -.82097270E+03 E0= -.82097270E+03  d E =-.820973E+03  mag=     0.9997
  28 F= -.82093303E+03 E0= -.82093303E+03  d E =-.820933E+03  mag=     0.9998
   1 F= -.82097267E+03 E0= -.82097266E+03  d E =-.148489E-04  mag=     0.9997

       N       E                     dE             d eps       ncg     rms          rms(c)
...
DAV:   5    -0.820972906311E+03   -0.10676E-02   -0.25357E-01  1712   0.157E+00    0.964E-01
DAV:   6    -0.820974300405E+03   -0.13941E-02   -0.55466E-02  1424   0.742E-01    0.491E-01
DAV:   7    -0.820973081519E+03    0.12189E-02   -0.88342E-03  1632   0.452E-01    0.427E-01
DAV:   8    -0.820972883284E+03    0.19824E-03   -0.55712E-03  1560   0.226E-01    0.212E-01
DAV:   9    -0.820972682078E+03    0.20121E-03   -0.10047E-03  1168   0.131E-01    0.103E-01
DAV:  10    -0.820972667202E+03    0.14875E-04   -0.14124E-03  1248   0.114E-01
   1 F= -.82097267E+03 E0= -.82097266E+03  d E =-.148489E-04  mag=     0.9997

  free  energy   TOTEN  =      -820.97266720 eV
  energy  without entropy=     -820.97265235  energy(sigma->0) =     -820.97265978
```

It started from the perfect crystal's positions, with the bonds round one or two ions bent to hold the extra charge, slightly shaken. In 30 steps F fell by 0.50 eV, E0 ended at −820.9727 eV, and the largest force ended at 0.305 eV/Å. The cell's moment is 1.00 μB. The relaxation and the second sampling of k took 60 min of wall time on 16 CPU cores.

Its atoms are N 1 to 12, O 13 to 60, Ag 61 to 69 and In 70 to 78. None ended more than 0.06 Å from its place in the perfect crystal.

VASP's levels round the last filled one were these, in eV.

```
 spin component 1
 k-point     1 :       0.1880    0.2700    0.1670
  band No.  band energies     occupation
    278       2.7124      1.00000
    279       2.7434      1.00000
    280       2.8331      1.00000
    281       2.8915      1.00000
    282       2.9109      1.00000
    283       5.0358      0.99986
    284       5.1960      0.00000
    285       5.2401      0.00000
    286       5.3742      0.00000
    287       5.4016      0.00000
    288       5.4289      0.00000
    289       5.6226      0.00000
 spin component 2
 k-point     1 :       0.1880    0.2700    0.1670
  band No.  band energies     occupation
    277       2.7028      1.00000
    278       2.7179      1.00000
    279       2.7514      1.00000
    280       2.8395      1.00000
    281       2.9005      1.00000
    282       2.9187      1.00000
    283       5.1389      0.00014
    284       5.3180      0.00000
    285       5.3775      0.00000
    286       5.5019      0.00000
    287       5.5199      0.00000
    288       5.5405      0.00000
```

The mean potential at the atoms differs from the perfect cell's so that −0.036 eV is added to each, and the perfect cell's highest filled level, 2.947 eV, is taken away. The shares are from VASP's projections on the atoms.

| Spin | Band | Level (eV) | Filling | Atoms spanned | Largest shares |
|---|---|---|---|---|---|
| up | 283 | 2.05 | 1.00 | 46.8 | In72 4%, In75 4%, In78 4% |
| up | 284 | 2.21 | 0.00 | 29.2 | N3 8%, N11 8%, N7 7% |
| down | 282 | −0.06 | 1.00 | 13.4 | Ag67 18%, Ag61 13%, Ag64 11% |
| down | 283 | 2.16 | 0.00 | 47 | In72 5%, In75 5%, In78 5% |

The orbital that holds the electron, or part of it, spans 46.8 atoms and lies near the conduction band's edge, so the electron has gone to the band. It didn't trap itself from this one start, though another start might find a trapped state.

### All the formation energies

| Defect | Charge | O-rich (eV) | O-poor (eV) | Error bar (eV) |
|---|---|---|---|---|
| In vacancy | 0 | 1.41 | 1.91 | 0.07 |
| In vacancy | −2 | 5.28 | 5.78 | 0.42 |
| In vacancy | −3 | 7.30 | 7.80 | 0.70 |
| In interstitial | +3 | 0.37 | −0.13 | 0.49 |
| In interstitial | +2 | 1.49 | 0.99 | 0.36 |
| In interstitial | +1 | 2.37 | 1.87 | 0.20 |
| In-on-Ag antisite | +2 | −1.18 | −1.51 | 0.22 |
| In-on-Ag antisite | +1 | 0.86 | 0.53 | 0.16 |
| In-on-Ag antisite | 0 | 2.78 | 2.45 | 0.14 |
| In-on-N antisite | 0 | 3.12 | 3.45 | 0.02 |
| In-on-N antisite | −1 | 5.12 | 5.45 | 0.14 |
| Ag interstitial | +1 | −0.05 | −0.22 | 0.10 |
| Ag interstitial | 0 | 2.07 | 1.91 | 0.01 |
| Ag interstitial | −1 | 4.27 | 4.10 | 0.14 |
| Ag-on-In antisite | 0 | 0.51 | 0.85 | 0.04 |
| Ag-on-In antisite | −1 | 2.29 | 2.62 | 0.11 |
| Ag-on-In antisite | −2 | 5.30 | 5.63 | 0.35 |
| Ag-on-N antisite | −3 | 10.02 | 10.68 | 0.42 |
| Ag-on-N antisite | −4 | 13.63 | 14.29 | 0.61 |
| N vacancy | −1 | 4.53 | 5.36 | 0.21 |
| N vacancy | −2 | 6.18 | 7.01 | 0.35 |
| N vacancy | −3 | 8.56 | 9.39 | 0.77 |
| N vacancy | −4 | 11.52 | 12.35 | 0.79 |
| N interstitial | 0 | 2.74 | 1.91 | 0.02 |
| N interstitial | −1 | 4.71 | 3.88 | 0.13 |
| N-on-In antisite | +2 | −1.49 | −1.82 | 0.37 |
| N-on-In antisite | 0 | 1.46 | 1.12 | 0.07 |
| N-on-Ag antisite | +1 | 4.17 | 3.50 | 0.35 |
| N-on-O antisite | +1 | 2.37 | 1.21 | 0.08 |
| N-on-O antisite | 0 | 3.19 | 2.03 | 0.02 |
| N-on-O antisite | −1 | 4.77 | 3.60 | 0.18 |
| O vacancy | 0 | 0.84 | 0.51 | 0.15 |
| O interstitial | 0 | 1.00 | 1.33 | 0.01 |
| O interstitial | −1 | 2.94 | 3.27 | 0.15 |
| O interstitial | −2 | 4.79 | 5.13 | 0.42 |

These are for a Fermi level at the valence band's top, and each grows by its charge times the Fermi level.

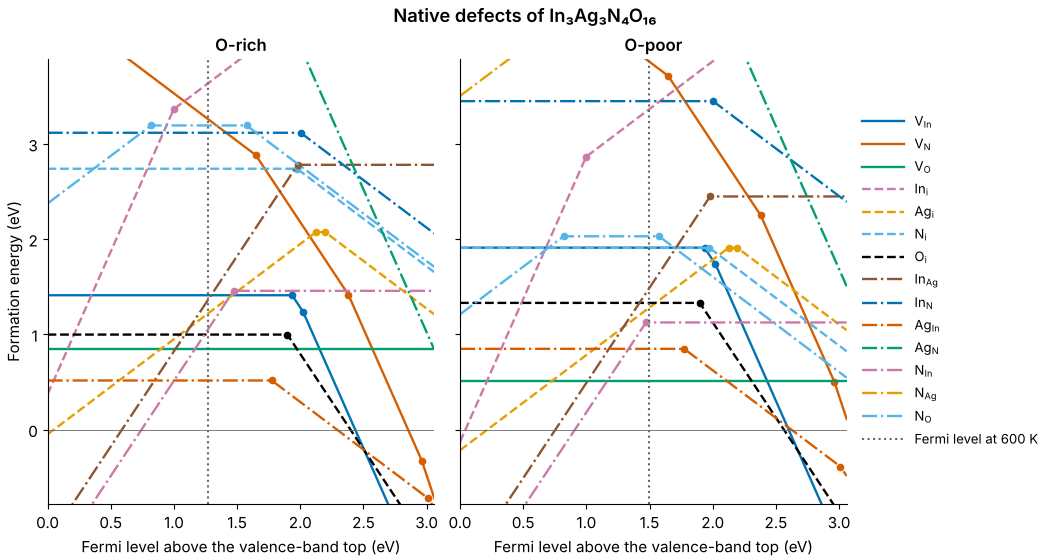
Each defect's formation energy against the Fermi level, in the lowest of the charge states that gave an energy, under O-rich and O-poor conditions. A line's slope is the charge, and a dot is a transition level. Vacancies (V) are solid, interstitials (i) dashed and antisites dash-dotted. The dotted line is the Fermi level at which the undoped crystal is neutral at 600 K. Lines above 3.9 eV or below −0.8 eV are cut off.

| Defect | Transition levels (eV above the valence band's top) |
|---|---|
| In vacancy | (0/−2) at 1.94 ± 0.21; (−2/−3) at 2.02 ± 0.81 (no energy for charge −1 and +1) |
| In interstitial | (+3/+1) at 1.00 ± 0.26 |
| In-on-Ag antisite | (+2/0) at 1.98 ± 0.13 |
| In-on-N antisite | (0/−1) at 2.00 ± 0.14 (at 0 a hole is on a host Ag 3.5 Å away) (no energy for charge −2) |
| Ag interstitial | (+1/0) at 2.12 ± 0.09; (0/−1) at 2.20 ± 0.14 |
| Ag-on-In antisite | (0/−1) at 1.77 ± 0.11; (−1/−2) at 3.01 ± 0.37 |
| Ag-on-N antisite | −3 throughout, of the charges tried (no energy for charge −2 and −1) |
| N vacancy | (−1/−2) at 1.65 ± 0.41; (−2/−3) at 2.38 ± 0.84; (−3/−4) at 2.96 ± 1.10 (no energy for charge −5) |
| N interstitial | (0/−1) at 1.97 ± 0.13 (no energy for charge +5) |
| N-on-In antisite | (+2/0) at 1.47 ± 0.19 |
| N-on-Ag antisite | only +1 is known (no energy for charge +3) |
| N-on-O antisite | (+1/0) at 0.82 ± 0.08; (0/−1) at 1.58 ± 0.18 |
| O vacancy | 0 throughout, of the charges tried |
| O interstitial | (0/−2) at 1.90 ± 0.21 |

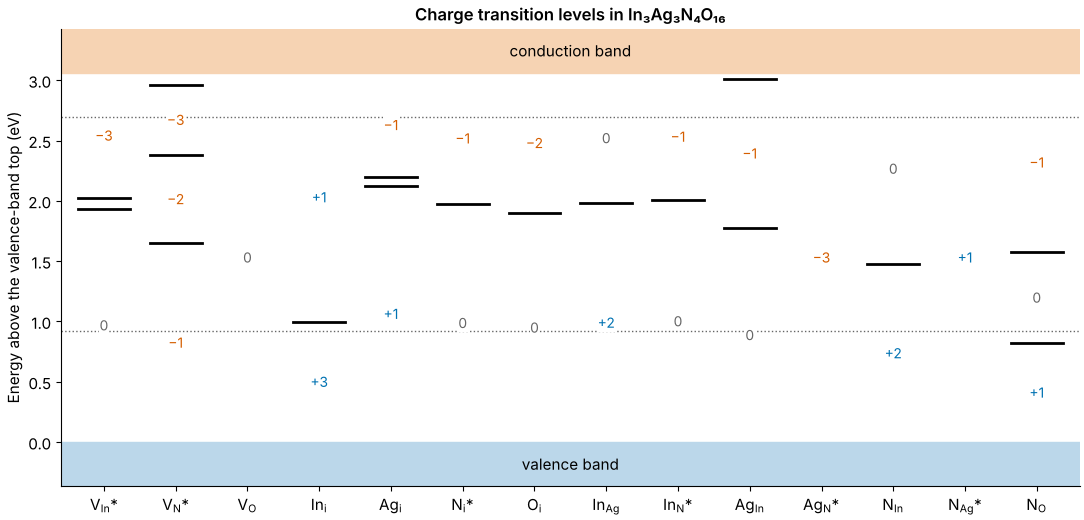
Each defect's transition levels in the gap, as black bars, with the charge that it takes for a Fermi level between them. Only some charges were tried, so a level can be missing, most of all for a dear defect. A defect without a bar keeps one of those charges across the gap, and a range too narrow for a label has none. A star marks one for which some charge gave no energy, so that its levels may be incomplete or misplaced. No error bars are drawn, though for 1 of these levels they exceed 1 eV. The band edges are HSE06's, and the dotted lines are those of r²SCAN+rVV10.

### Disorder that keeps the composition

A set of defects that changes neither the composition nor the charge has an energy that depends on no chemical potential or band edge. Its members are far apart, and take the cheapest of their calculated charges that cancel, one for each kind. Where a charge gave no energy, that can force unlikely ones, and the sum is only an upper bound. In its error bar their changes with k add with their signs.

| Set | Defects | Their E_f against the pure elements (eV) | Sum (eV) | For each defect (eV) |
|---|---|---|---|---|
| O Frenkel pair | O vacancy at 0, O interstitial at 0 | (0.79) + (1.06) | 1.84 ± 0.15 | 0.92 |
| In–Ag exchange | In-on-Ag antisite at +1, Ag-on-In antisite at −1 | (−3.08) + (6.24) | 3.15 ± 0.19 | 1.58 |
| In–N exchange | In-on-N antisite at 0, N-on-In antisite at 0 | (−0.91) + (5.48) | 4.57 ± 0.07 | 2.29 |
| In Frenkel pair | In vacancy at −2, In interstitial at +2 | (10.08) + (−3.31) | 6.77 ± 0.56 | 3.38 |

### A larger supercell

The error bars leave out the supercell's size, so the leading defects were relaxed again in 156 atoms, a cell with edges of 12.65, 13.31 and 13.62 Å. Only the directions in which it grew are tested. Each started from the smaller cell's displacements, with the k-point (0.230, 0.270, 0.250).

The perfect supercell's runs took 54 min of wall time on 16 CPU cores. VASP's last iterations for it, and its energy in eV, were these.

```
       N       E                     dE             d eps       ncg     rms          rms(c)
...
DAV:   4    -0.165214292794E+04    0.35300E-01   -0.84388E-01  1832   0.249E+00    0.151E+00
DAV:   5    -0.165214181843E+04    0.11095E-02   -0.24354E-01  1728   0.111E+00    0.874E-01
DAV:   6    -0.165214244078E+04   -0.62234E-03   -0.43686E-02  1536   0.587E-01    0.390E-01
DAV:   7    -0.165214166987E+04    0.77090E-03   -0.94029E-03  1680   0.283E-01    0.308E-01
DAV:   8    -0.165214129010E+04    0.37978E-03   -0.28243E-03  1304   0.145E-01    0.101E-01
DAV:   9    -0.165214121699E+04    0.73105E-04   -0.86086E-04   680   0.960E-02
   1 F= -.16521412E+04 E0= -.16521412E+04  d E =-.355076E-30

  free  energy   TOTEN  =     -1652.14121699 eV
  energy  without entropy=    -1652.14121699  energy(sigma->0) =    -1652.14121699
```

It printed this electrostatic potential at each atom, as an electron's energy in eV. Its atoms are N 1 to 24, O 25 to 120, Ag 121 to 138 and In 139 to 156.

```
       1 -74.4005       2 -74.3748       3 -75.0843       4 -74.9763       5 -74.3980
       6 -74.3733       7 -75.0832       8 -74.9766       9 -74.3997      10 -74.3757
      11 -75.0820      12 -74.9738      13 -74.4002      14 -74.3744      15 -75.0851
      16 -74.9762      17 -74.3987      18 -74.3738      19 -75.0829      20 -74.9752
      21 -74.3984      22 -74.3756      23 -75.0824      24 -74.9742      25 -76.2906
      26 -74.4391      27 -76.9714      28 -74.4745      29 -76.4562      30 -76.9721
      31 -76.4446      32 -76.3962      33 -77.1081      34 -77.1075      35 -74.8077
      36 -76.3727      37 -76.9245      38 -74.7898      39 -77.0122      40 -76.3770
      41 -76.2913      42 -74.4422      43 -76.9705      44 -74.4771      45 -76.4548
      46 -76.9722      47 -76.4445      48 -76.3956      49 -77.1068      50 -77.1069
      51 -74.8105      52 -76.3712      53 -76.9251      54 -74.7905      55 -77.0119
      56 -76.3767      57 -76.2903      58 -74.4421      59 -76.9701      60 -74.4768
      61 -76.4551      62 -76.9708      63 -76.4434      64 -76.3968      65 -77.1071
      66 -77.1055      67 -74.8110      68 -76.3721      69 -76.9224      70 -74.7911
      71 -77.0108      72 -76.3767      73 -76.2905      74 -74.4381      75 -76.9710
      76 -74.4765      77 -76.4560      78 -76.9721      79 -76.4447      80 -76.3961
      81 -77.1079      82 -77.1073      83 -74.8107      84 -76.3727      85 -76.9246
      86 -74.7897      87 -77.0128      88 -76.3773      89 -76.2914      90 -74.4434
      91 -76.9700      92 -74.4765      93 -76.4552      94 -76.9714      95 -76.4446
      96 -76.3958      97 -77.1072      98 -77.1069      99 -74.8107     100 -76.3712
     101 -76.9238     102 -74.7928     103 -77.0116     104 -76.3765     105 -76.2901
     106 -74.4419     107 -76.9701     108 -74.4785     109 -76.4544     110 -76.9710
     111 -76.4434     112 -76.3968     113 -77.1069     114 -77.1054     115 -74.8128
     116 -76.3718     117 -76.9229     118 -74.7910     119 -77.0109     120 -76.3769
     121 -77.9779     122 -78.1079     123 -78.2252     124 -77.9753     125 -78.1056
     126 -78.2244     127 -77.9773     128 -78.1059     129 -78.2220     130 -77.9773
     131 -78.1079     132 -78.2250     133 -77.9749     134 -78.1049     135 -78.2239
     136 -77.9768     137 -78.1058     138 -78.2223     139-102.1523     140-102.1236
     141-102.0101     142-102.1486     143-102.1231     144-102.0076     145-102.1504
     146-102.1244     147-102.0064     148-102.1523     149-102.1240     150-102.0086
     151-102.1477     152-102.1205     153-102.0066     154-102.1487     155-102.1253
     156-102.0066
```

#### The O vacancy at 0

VASP's energies, step by step, were these.

```
   1 F= -.16403325E+04 E0= -.16403325E+04  d E =-.517036E-13
   1 F= -.16433479E+04 E0= -.16433479E+04  d E =-.164335E+04
   2 F= -.16414629E+04 E0= -.16414629E+04  d E =-.164146E+04
   3 F= -.16442390E+04 E0= -.16442390E+04  d E =-.164424E+04
   4 F= -.16427113E+04 E0= -.16427113E+04  d E =-.164271E+04
   5 F= -.16446542E+04 E0= -.16446542E+04  d E =-.164465E+04
   6 F= -.16446516E+04 E0= -.16446516E+04  d E =-.164465E+04
   7 F= -.16409878E+04 E0= -.16409878E+04  d E =-.164099E+04
   8 F= -.16451286E+04 E0= -.16451286E+04  d E =-.164513E+04
   9 F= -.16432307E+04 E0= -.16432307E+04  d E =-.164323E+04
  10 F= -.16449635E+04 E0= -.16449635E+04  d E =-.164496E+04
  11 F= -.16453877E+04 E0= -.16453877E+04  d E =-.164539E+04
  12 F= -.16453653E+04 E0= -.16453653E+04  d E =-.164537E+04
  13 F= -.16455205E+04 E0= -.16455205E+04  d E =-.164552E+04
  14 F= -.16455143E+04 E0= -.16455143E+04  d E =-.164551E+04
  15 F= -.16449276E+04 E0= -.16449276E+04  d E =-.164493E+04
  16 F= -.16455444E+04 E0= -.16455444E+04  d E =-.164554E+04
  17 F= -.16450688E+04 E0= -.16450688E+04  d E =-.164507E+04
  18 F= -.16455901E+04 E0= -.16455901E+04  d E =-.164559E+04
  19 F= -.16453263E+04 E0= -.16453263E+04  d E =-.164533E+04
  20 F= -.16456393E+04 E0= -.16456393E+04  d E =-.164564E+04
  21 F= -.16455589E+04 E0= -.16455589E+04  d E =-.164556E+04
  22 F= -.16456652E+04 E0= -.16456652E+04  d E =-.164567E+04
  23 F= -.16455737E+04 E0= -.16455737E+04  d E =-.164557E+04
  24 F= -.16456886E+04 E0= -.16456886E+04  d E =-.164569E+04
  25 F= -.16456598E+04 E0= -.16456598E+04  d E =-.164566E+04
  26 F= -.16457055E+04 E0= -.16457055E+04  d E =-.164571E+04
  27 F= -.16457014E+04 E0= -.16457014E+04  d E =-.164570E+04
  28 F= -.16455601E+04 E0= -.16455601E+04  d E =-.164556E+04
  29 F= -.16457132E+04 E0= -.16457132E+04  d E =-.164571E+04
  30 F= -.16455828E+04 E0= -.16455828E+04  d E =-.164558E+04
  31 F= -.16457265E+04 E0= -.16457265E+04  d E =-.164573E+04
  32 F= -.16457031E+04 E0= -.16457031E+04  d E =-.164570E+04
  33 F= -.16457426E+04 E0= -.16457426E+04  d E =-.164574E+04
  34 F= -.16457457E+04 E0= -.16457457E+04  d E =-.164575E+04
  35 F= -.16456755E+04 E0= -.16456755E+04  d E =-.164568E+04
  36 F= -.16457551E+04 E0= -.16457551E+04  d E =-.164576E+04
  37 F= -.16456989E+04 E0= -.16456989E+04  d E =-.164570E+04
  38 F= -.16457690E+04 E0= -.16457690E+04  d E =-.164577E+04
  39 F= -.16457635E+04 E0= -.16457635E+04  d E =-.164576E+04
  40 F= -.16456612E+04 E0= -.16456612E+04  d E =-.164566E+04
  41 F= -.16457688E+04 E0= -.16457688E+04  d E =-.164577E+04
  42 F= -.16456233E+04 E0= -.16456233E+04  d E =-.164562E+04
  43 F= -.16457835E+04 E0= -.16457835E+04  d E =-.164578E+04
  44 F= -.16457649E+04 E0= -.16457649E+04  d E =-.164576E+04
  45 F= -.16456635E+04 E0= -.16456635E+04  d E =-.164566E+04
  46 F= -.16457903E+04 E0= -.16457903E+04  d E =-.164579E+04
  47 F= -.16455923E+04 E0= -.16455923E+04  d E =-.164559E+04
  48 F= -.16457969E+04 E0= -.16457969E+04  d E =-.164580E+04
  49 F= -.16457237E+04 E0= -.16457237E+04  d E =-.164572E+04
  50 F= -.16458036E+04 E0= -.16458036E+04  d E =-.164580E+04
  51 F= -.16457877E+04 E0= -.16457877E+04  d E =-.164579E+04
  52 F= -.16457534E+04 E0= -.16457534E+04  d E =-.164575E+04
  53 F= -.16458024E+04 E0= -.16458024E+04  d E =-.164580E+04
  54 F= -.16456916E+04 E0= -.16456916E+04  d E =-.164569E+04
  55 F= -.16458028E+04 E0= -.16458028E+04  d E =-.164580E+04
  56 F= -.16457838E+04 E0= -.16457838E+04  d E =-.164578E+04
  57 F= -.16456964E+04 E0= -.16456964E+04  d E =-.164570E+04
   1 F= -.16457837E+04 E0= -.16457837E+04  d E =-.329823E-17
   1 F= -.16458035E+04 E0= -.16458035E+04  d E =-.172930E-13

  free  energy   TOTEN  =     -1645.80345540 eV
  energy  without entropy=    -1645.80345540  energy(sigma->0) =    -1645.80345540
```

The difference from the perfect cell is −1645.8035 − (−1652.1412) = 6.338 eV. So the formation energy changes by (6.338) − (6.462) = −0.12 eV. The relaxation took 205 min of wall time on 16 CPU cores.

The tables and diagrams keep the smaller cell's energies, so that all the defects are treated alike.

### Equilibrium

A charge state's concentration is its sites per cm³ times exp(−E_f/kT), held below the number of sites, which a defect's charges share, and the Fermi level is where all charges cancel. Different defects don't compete for a site. Only the chosen site and its equivalents are counted. The entropy of vibrations and of spins is left out, as are clusters of defects. Free carriers follow Boltzmann's statistics in one parabolic valley, whose mass comes from the curvatures along x, y and z at the band's very edge. Those are taken from the calculation that relaxed the crystal. In a band this undercounts the states, and so the carriers, if there are several valleys, other bands near the edge, or a heavy direction between the axes. For holes the inverse masses along x, y and z are 0.084, 0.493 and 0.147, so the mass is (1² × 11.90 × 2.03 × 6.80)^(1/3) = 5.48, where the first factor is the edge's degeneracy. For electrons the inverse masses along x, y and z are 1.743, 2.667 and 0.514, so the mass is (1² × 0.57 × 0.37 × 1.95)^(1/3) = 0.75, where the first factor is the edge's degeneracy. A band then offers 2(2πmkT/h²)^(3/2) states, which at 600 K is 9.1×10²⁰ cm⁻³ for holes and 4.6×10¹⁹ cm⁻³ for electrons. The temperatures are chosen to show the trend, and aren't a recipe for growth. The crystal may not survive the higher ones.

#### O-rich

|  | 450 K | 600 K | 750 K | 900 K | E_f at 600 K (eV) |
|---|---|---|---|---|---|
| Fermi level (eV) | 1.27 | 1.27 | 1.28 | 1.28 |  |
| Ag-on-In antisite at 0 (cm⁻³) | 5.3×10¹⁵ | 1.5×10¹⁷ | 1.1×10¹⁸ | 4.1×10¹⁸ | 0.51 |
| O vacancy at 0 (cm⁻³) | 1.1×10¹² | 2.5×10¹⁴ | 6.6×10¹⁵ | 5.8×10¹⁶ | 0.84 |
| O interstitial at 0 (cm⁻³) | 2.1×10¹⁰ | 1.3×10¹³ | 6.2×10¹⁴ | 8.2×10¹⁵ | 1.00 |
| Ag-on-In antisite at −1 (cm⁻³) | 1.1×10¹⁰ | 8.8×10¹² | 4.8×10¹⁴ | 6.9×10¹⁵ | 1.02 |
| N-on-In antisite at +2 (cm⁻³) | 5.7×10⁹ | 4.3×10¹² | 2.3×10¹⁴ | 3.1×10¹⁵ | 1.05 |
| Ag interstitial at +1 (cm⁻³) | 7.3×10⁷ | 1.8×10¹¹ | 1.9×10¹³ | 4.1×10¹⁴ | 1.22 |
| In-on-Ag antisite at +2 (cm⁻³) | 1.9×10⁶ | 1.1×10¹⁰ | 1.9×10¹² | 5.8×10¹³ | 1.36 |
| In vacancy at 0 (cm⁻³) | 5.0×10⁵ | 4.5×10⁹ | 1.0×10¹² | 4.0×10¹³ | 1.41 |
| N-on-In antisite at 0 (cm⁻³) | 1.5×10⁵ | 1.8×10⁹ | 5.1×10¹¹ | 2.2×10¹³ | 1.46 |
| O interstitial at −1 (cm⁻³) | 6.5×10² | 3.2×10⁷ | 2.2×10¹⁰ | 1.6×10¹² | 1.66 |
| Ag interstitial at 0 (cm⁻³) | under 1 | 1.2×10⁴ | 3.6×10⁷ | 7.6×10⁹ | 2.07 |
| In-on-Ag antisite at +1 (cm⁻³) | under 1 | 3.6×10³ | 1.3×10⁷ | 3.1×10⁹ | 2.14 |
| O interstitial at −2 (cm⁻³) | under 1 | 3.9×10² | 2.7×10⁶ | 9.7×10⁸ | 2.25 |
| In vacancy at −2 (cm⁻³) | under 1 | under 1 | 1.4×10³ | 1.8×10⁶ | 2.74 |
| Free holes (cm⁻³) | 3.7×10⁶ | 1.9×10¹⁰ | 3.4×10¹² | 1.1×10¹⁴ |  |
| Free electrons (cm⁻³) | under 1 | 4.3×10⁴ | 6.5×10⁷ | 9.0×10⁹ |  |
| Fermi level after cooling to 300 K (eV) | 1.44 | 1.49 | 1.51 | 1.54 |  |
| Free holes after cooling (cm⁻³) | under 1 | under 1 | under 1 | under 1 |  |
| Free electrons after cooling (cm⁻³) | under 1 | under 1 | under 1 | under 1 |  |

For example, the Ag-on-In antisite at 0 has 3.1×10²¹ sites per cm³, and at 600 K it costs 0.515 eV, where kT is 0.0517 eV. That gives 1.5×10¹⁷ cm⁻³.

The neutrality was solved again 300 times, with each formation energy drawn independently from its error bar. The middle 68% of those put the Fermi level at 600 K at 1.21 to 1.38 eV and the Ag-on-In antisite at 0 at 7.3×10¹⁶ to 2.7×10¹⁷ cm⁻³, and after cooling gave under 1 free holes and under 1 free electrons per cm³.

#### O-poor

|  | 450 K | 600 K | 750 K | 900 K | E_f at 600 K (eV) |
|---|---|---|---|---|---|
| Fermi level (eV) | 1.49 | 1.49 | 1.50 | 1.50 |  |
| O vacancy at 0 (cm⁻³) | 5.7×10¹⁵ | 1.6×10¹⁷ | 1.1×10¹⁸ | 4.2×10¹⁸ | 0.51 |
| Ag-on-In antisite at 0 (cm⁻³) | 1.0×10¹² | 2.4×10¹⁴ | 6.3×10¹⁵ | 5.6×10¹⁶ | 0.85 |
| N-on-In antisite at 0 (cm⁻³) | 8.0×10⁸ | 1.1×10¹² | 8.7×10¹³ | 1.6×10¹⁵ | 1.12 |
| Ag-on-In antisite at −1 (cm⁻³) | 6.6×10⁸ | 1.0×10¹² | 8.8×10¹³ | 1.7×10¹⁵ | 1.13 |
| N-on-In antisite at +2 (cm⁻³) | 3.2×10⁸ | 4.9×10¹¹ | 3.9×10¹³ | 7.3×10¹⁴ | 1.17 |
| Ag interstitial at +1 (cm⁻³) | 1.8×10⁷ | 6.0×10¹⁰ | 7.9×10¹² | 2.0×10¹⁴ | 1.28 |
| O interstitial at 0 (cm⁻³) | 4.0×10⁶ | 2.1×10¹⁰ | 3.6×10¹² | 1.1×10¹⁴ | 1.33 |
| In-on-Ag antisite at +2 (cm⁻³) | 1.1×10⁵ | 1.2×10⁹ | 3.3×10¹¹ | 1.3×10¹³ | 1.48 |
| O interstitial at −1 (cm⁻³) | 3.7×10¹ | 3.8×10⁶ | 3.9×10⁹ | 4.0×10¹¹ | 1.78 |
| Ag interstitial at 0 (cm⁻³) | 1.4×10⁰ | 3.0×10⁵ | 4.8×10⁸ | 6.5×10¹⁰ | 1.91 |
| N interstitial at 0 (cm⁻³) | 1.4×10⁰ | 3.0×10⁵ | 4.8×10⁸ | 6.5×10¹⁰ | 1.91 |
| In vacancy at 0 (cm⁻³) | 1.3×10⁰ | 2.9×10⁵ | 4.6×10⁸ | 6.3×10¹⁰ | 1.91 |
| In-on-Ag antisite at +1 (cm⁻³) | under 1 | 3.0×10⁴ | 7.1×10⁷ | 1.3×10¹⁰ | 2.03 |
| N-on-O antisite at 0 (cm⁻³) | under 1 | 2.8×10⁴ | 7.2×10⁷ | 1.4×10¹⁰ | 2.03 |
| Free holes (cm⁻³) | 1.2×10⁴ | 2.6×10⁸ | 1.1×10¹¹ | 6.5×10¹² |  |
| Free electrons (cm⁻³) | 7.7×10¹ | 3.2×10⁶ | 2.0×10⁹ | 1.6×10¹¹ |  |
| Fermi level after cooling to 300 K (eV) | 1.52 | 1.56 | 1.60 | 1.63 |  |
| Free holes after cooling (cm⁻³) | under 1 | under 1 | under 1 | under 1 |  |
| Free electrons after cooling (cm⁻³) | under 1 | under 1 | under 1 | under 1 |  |

For example, the O vacancy at 0 has 3.1×10²¹ sites per cm³, and at 600 K it costs 0.512 eV, where kT is 0.0517 eV. That gives 1.6×10¹⁷ cm⁻³.

The neutrality was solved again 300 times, with each formation energy drawn independently from its error bar. The middle 68% of those put the Fermi level at 600 K at 1.44 to 1.60 eV and the O vacancy at 0 at 7.6×10¹⁵ to 3.2×10¹⁸ cm⁻³, and after cooling gave under 1 free holes and under 1 free electrons per cm³.

In cooling, each kind of defect keeps the number that it had when hot, and only its charge changes.

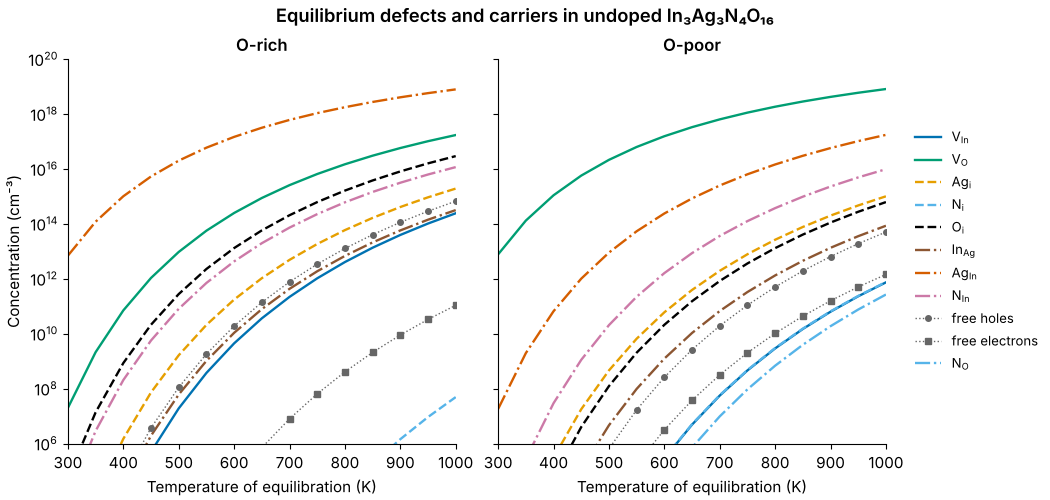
The concentrations of defects, summed over their charge states, and of carriers, if the crystal reaches equilibrium at each temperature. The formation energies and chemical potentials are those at 0 K. Two defects that compensate each other have nearly the same curve, so one can hide the other. What stays below the axis is left out.

#### With the masses of the whole bands

The calculation of the carriers' transport fitted the whole of its own r²SCAN bands, and gave density-of-states masses at 300 K of 10.39 for holes and 0.94 for electrons. Such masses change with the temperature, but held at those values they make 2(2πmkT/h²)^(3/2) at 600 K 2.4×10²¹ and 6.5×10¹⁹ cm⁻³. Solving the neutrality again with them shows how much the masses matter.

| Condition | Fermi level at 600 K (eV) | Free holes (cm⁻³) | Free electrons (cm⁻³) | Holes after cooling (cm⁻³) | Electrons after cooling (cm⁻³) |
|---|---|---|---|---|---|
| O-rich | 1.27 | 5.0×10¹⁰ | 6.1×10⁴ | under 1 | under 1 |
| O-poor | 1.49 | 6.8×10⁸ | 4.5×10⁶ | under 1 | under 1 |

Everything else here keeps the masses at the edges.

### Limits on doping

Doping moves the Fermi level towards a band, which makes the defects of opposite sign cheaper, and it stops where one of them costs nothing. Each limit is taken at the point of the chemical potentials' region that favours it most, which a linear programme finds, and which can lie between corners. For p-type doping that is Δμ = −4.80 eV for In, −0.85 eV for Ag, −0.77 eV for N and 0.06 eV for O. For n-type doping that is Δμ = −4.30 eV for In, −0.69 eV for Ag, 0.06 eV for N and −0.27 eV for O. Even under the best conditions for p-type doping, the N-on-In antisite at +2 costs nothing once the Fermi level falls to 0.74 eV, which is 0.74 eV short of the valence band. Even under the best conditions for n-type doping, the O interstitial at −2 costs nothing once the Fermi level rises to 2.56 eV, which is 0.50 eV short of the conduction band. This says nothing of whether a suitable dopant exists.

### The host's own rearrangement

In the median defect's cell even the far atoms moved by 0.25 Å (root mean square). So the defects may have let the whole host fall into a lower form, whose gain would count as theirs. To test that, a defect is undone, and the perfect crystal is relaxed from the atoms that it left.

From the Ag-on-In antisite at −2, VASP's energies were these, step by step.

```
   1 F= -.82417810E+03 E0= -.82417810E+03  d E =-.602412E-24
   1 F= -.82477610E+03 E0= -.82477610E+03  d E =-.824776E+03
   2 F= -.82471338E+03 E0= -.82471338E+03  d E =-.824713E+03
   3 F= -.82541997E+03 E0= -.82541997E+03  d E =-.825420E+03
   4 F= -.82545052E+03 E0= -.82545052E+03  d E =-.825451E+03
   5 F= -.82343030E+03 E0= -.82343030E+03  d E =-.823430E+03
   6 F= -.82580134E+03 E0= -.82580134E+03  d E =-.825801E+03
   7 F= -.82351862E+03 E0= -.82351862E+03  d E =-.823519E+03
   8 F= -.82547704E+03 E0= -.82547704E+03  d E =-.825477E+03
   9 F= -.82590070E+03 E0= -.82590070E+03  d E =-.825901E+03
  10 F= -.82566176E+03 E0= -.82566176E+03  d E =-.825662E+03
  11 F= -.82599995E+03 E0= -.82599995E+03  d E =-.826000E+03
  12 F= -.82577836E+03 E0= -.82577836E+03  d E =-.825778E+03
  13 F= -.82603694E+03 E0= -.82603694E+03  d E =-.826037E+03
  14 F= -.82601931E+03 E0= -.82601931E+03  d E =-.826019E+03
  15 F= -.82559907E+03 E0= -.82559907E+03  d E =-.825599E+03
  16 F= -.82605895E+03 E0= -.82605895E+03  d E =-.826059E+03
  17 F= -.82591531E+03 E0= -.82591531E+03  d E =-.825915E+03
  18 F= -.82602748E+03 E0= -.82602748E+03  d E =-.826027E+03
  19 F= -.82607794E+03 E0= -.82607794E+03  d E =-.826078E+03
  20 F= -.82601445E+03 E0= -.82601445E+03  d E =-.826014E+03
  21 F= -.82608634E+03 E0= -.82608634E+03  d E =-.826086E+03
  22 F= -.82603426E+03 E0= -.82603426E+03  d E =-.826034E+03
  23 F= -.82609218E+03 E0= -.82609218E+03  d E =-.826092E+03
  24 F= -.82602408E+03 E0= -.82602408E+03  d E =-.826024E+03
  25 F= -.82609295E+03 E0= -.82609295E+03  d E =-.826093E+03
  26 F= -.82604463E+03 E0= -.82604463E+03  d E =-.826045E+03
  27 F= -.82609193E+03 E0= -.82609193E+03  d E =-.826092E+03
  28 F= -.82602324E+03 E0= -.82602324E+03  d E =-.826023E+03
  29 F= -.82609972E+03 E0= -.82609972E+03  d E =-.826100E+03
  30 F= -.82604562E+03 E0= -.82604562E+03  d E =-.826046E+03
  31 F= -.82609517E+03 E0= -.82609517E+03  d E =-.826095E+03
  32 F= -.82607759E+03 E0= -.82607759E+03  d E =-.826078E+03
  33 F= -.82604442E+03 E0= -.82604442E+03  d E =-.826044E+03
  34 F= -.82609401E+03 E0= -.82609401E+03  d E =-.826094E+03
  35 F= -.82604657E+03 E0= -.82604657E+03  d E =-.826047E+03
  36 F= -.82609695E+03 E0= -.82609695E+03  d E =-.826097E+03
   1 F= -.82609691E+03 E0= -.82609691E+03  d E =-.117573E-13
```

That is −826.0969 − (−826.0454) = −0.052 eV against the perfect supercell. The relaxation took 36 min of wall time on 16 CPU cores.

From the In-on-Ag antisite at +1, VASP's energies were these, step by step.

```
   1 F= -.82379329E+03 E0= -.82379329E+03  d E =-.244300E-31
   1 F= -.82446321E+03 E0= -.82446321E+03  d E =-.824463E+03
   2 F= -.82423878E+03 E0= -.82423878E+03  d E =-.824239E+03
   3 F= -.82519787E+03 E0= -.82519787E+03  d E =-.825198E+03
   4 F= -.82505987E+03 E0= -.82505987E+03  d E =-.825060E+03
   5 F= -.82559160E+03 E0= -.82559160E+03  d E =-.825592E+03
   6 F= -.82550365E+03 E0= -.82550365E+03  d E =-.825504E+03
   7 F= -.82577914E+03 E0= -.82577914E+03  d E =-.825779E+03
   8 F= -.82561300E+03 E0= -.82561300E+03  d E =-.825613E+03
   9 F= -.82589335E+03 E0= -.82589335E+03  d E =-.825893E+03
  10 F= -.82585014E+03 E0= -.82585014E+03  d E =-.825850E+03
  11 F= -.82597005E+03 E0= -.82597005E+03  d E =-.825970E+03
  12 F= -.82601113E+03 E0= -.82601113E+03  d E =-.826011E+03
  13 F= -.82555954E+03 E0= -.82555954E+03  d E =-.825560E+03
  14 F= -.82602149E+03 E0= -.82602149E+03  d E =-.826021E+03
  15 F= -.82563461E+03 E0= -.82563461E+03  d E =-.825635E+03
  16 F= -.82603707E+03 E0= -.82603707E+03  d E =-.826037E+03
  17 F= -.82581998E+03 E0= -.82581998E+03  d E =-.825820E+03
  18 F= -.82607386E+03 E0= -.82607386E+03  d E =-.826074E+03
  19 F= -.82600128E+03 E0= -.82600128E+03  d E =-.826001E+03
  20 F= -.82609271E+03 E0= -.82609271E+03  d E =-.826093E+03
  21 F= -.82602003E+03 E0= -.82602003E+03  d E =-.826020E+03
  22 F= -.82610336E+03 E0= -.82610336E+03  d E =-.826103E+03
  23 F= -.82609498E+03 E0= -.82609498E+03  d E =-.826095E+03
  24 F= -.82603798E+03 E0= -.82603798E+03  d E =-.826038E+03
  25 F= -.82610746E+03 E0= -.82610746E+03  d E =-.826107E+03
  26 F= -.82605691E+03 E0= -.82605691E+03  d E =-.826057E+03
  27 F= -.82610089E+03 E0= -.82610089E+03  d E =-.826101E+03
  28 F= -.82608061E+03 E0= -.82608061E+03  d E =-.826081E+03
  29 F= -.82610904E+03 E0= -.82610904E+03  d E =-.826109E+03
   1 F= -.82610895E+03 E0= -.82610895E+03  d E =-.559955E-34
```

That is −826.1090 − (−826.0454) = −0.064 eV against the perfect supercell. The relaxation took 32 min of wall time on 16 CPU cores.

So the host has a form that is 0.06 eV lower in this supercell. The formation energies keep the first form as their reference, and may each be too low by up to about that much. Not every cell need have fallen into it, so a transition level or a limit on doping can be off by as much, a set of defects by that for each member, and another defect may be the commonest. Raising all the formation energies by it (O-rich) puts the Fermi level at 600 K at 1.27 eV, and the commonest defect, the Ag-on-In antisite at 0, at 4.3×10¹⁶ cm⁻³. Raising all the formation energies by it (O-poor) puts the Fermi level at 600 K at 1.49 eV, and the commonest defect, the O vacancy at 0, at 4.6×10¹⁶ cm⁻³.

### Limits

The supercell has 78 atoms. In 156 atoms the energy changed by −0.12 eV for the O vacancy at 0. Each kind was calculated on one site, from one start for each charge, except for the few that were started again, where the lowest corrected formation energy counts. Clusters and impurities are left out, so the commonest defect is only that among defects of single atoms. The crystal has covalent N–O bonds, so a defect of a whole bonded group, which wasn't tried, could be cheaper. The diagrams, the sets and the equilibrium lack the In vacancy at −1, In vacancy at +1, In-on-N antisite at −2, Ag vacancy at −1, Ag vacancy at 0, Ag-on-N antisite at −2, Ag-on-N antisite at −1, N vacancy at −5, N interstitial at +5, N-on-Ag antisite at +3 and O-on-N antisite at −1, for which no run reached a usable energy. Of the 35 states that count, 13 hadn't finished relaxing. In 22 of the others the energy had nearly stopped falling, but a force of over 0.1 eV/Å was left. The Ag vacancy and O-on-N antisite have no usable state. The error bars cover the k-points, the charge correction and the unfinished relaxation, and leave out the cell's size, the functional and any lower minimum that no start found. The two functionals put the valence and conduction edges 0.92 and 0.37 eV apart. A level's distance from an edge depends on the functional by at least that much, and by more for any that gives a wider gap than HSE06. A level outside the semilocal gap is in the gap only by that shift, and may really be shallow. The host's own rearrangement may have lowered each formation energy by up to about 0.06 eV, which the error bars leave out. The same holds for dopants and pairs. Charges beyond those listed weren't tried. Semilocal DFT tends to bind holes too weakly.

## Dopants and hydrogen in polymorph S10 of In₃Ag₃N₄O₁₆

### The set-up

A dopant is useful if it takes a site as an ion of another charge, and leaves its spare electron or hole in a band. For each of the crystal's ions, the ion of one charge more or less that is nearest to it in tabulated radius, from a list of common dopants, was tried where one was near enough. Hydrogen, which gets into most crystals, was put between the sites.

The supercell of 78 atoms, the settings of VASP's r²SCAN+rVV10, the formation energy and the crystal's chemical potentials are those of the native point defects. There the perfect cell's energy was −826.0454 eV, and HSE06's band edges gave E_v = 2.064 eV and a gap of 3.06 eV. The host has a rearranged form that is 0.06 eV lower in this supercell. Any relaxed cell here may have gained up to that, which the error bars leave out.

### The dopants' chemical potentials

Each dopant is as rich as it can be without forming its pure element, or one of a few of its binaries with the crystal's elements. Unlike the crystal's own competing phases, these keep their calculated energies. Its other compounds weren't calculated, and any that form first would raise its formation energy, so these values favour dissolving it. The transition levels don't depend on that. A substitute was tried ionised and neutral, and with one more carrier if the neutral one kept its first, since two carriers together can be cheaper than one.

VASP's last line for each pure dopant is this, with the cell that it's for.

```
Sr1     1 F= -.14837438E+02 E0= -.14833116E+02  d E =-.864406E-02
Zn2     1 F= -.17124987E+02 E0= -.17124525E+02  d E =-.922904E-03
F4      1 F= -.11426469E+02 E0= -.11426469E+02  d E =-.148604E-58
Zr2     1 F= -.45071006E+02 E0= -.45065775E+02  d E =-.104626E-01
Si2     1 F= -.17405182E+02 E0= -.17405182E+02  d E =-.170225E-09
H2      1 F= -.68199768E+01 E0= -.68199768E+01  d E =-.303716E-40
```

So for each atom they have −14.8331 eV for Sr, −8.5623 eV for Zn, −2.8566 eV for F, −22.5329 eV for Zr, −8.7026 eV for Si and −3.4100 eV for H.

For the binaries it printed these.

```
Sr1O1       1 F= -.26671684E+02 E0= -.26671684E+02  d E =-.159330E-17
Sr1O2       1 F= -.32811781E+02 E0= -.32811781E+02  d E =-.103857E-11
Zn2O2       1 F= -.35275505E+02 E0= -.35275505E+02  d E =-.483123E-12
In2F6       1 F= -.83757385E+02 E0= -.83757385E+02  d E =-.234754E-30
Ag1F1       1 F= -.26122686E+02 E0= -.26122084E+02  d E =-.120432E-02
Ag4F8       1 F= -.12247185E+03 E0= -.12246064E+03  d E =-.224289E-01  mag=     2.9581
Ag2F1       1 F= -.47460718E+02 E0= -.47460114E+02  d E =-.120843E-02
O8Zr4       1 F= -.18201697E+03 E0= -.18201697E+03  d E =-.101539E-54
Zr6O2       1 F= -.15929884E+03 E0= -.15929232E+03  d E =-.130520E-01
Si3O6       1 F= -.88068474E+02 E0= -.88068474E+02  d E =-.595657E-55
H12N4       1 F= -.82471765E+02 E0= -.82471765E+02  d E =-.124775E-30
H8O4        1 F= -.62948290E+02 E0= -.62948290E+02  d E =-.252771E-42
```

A binary D_m X_n with a formation energy ΔH from the pure elements allows at most Δμ(D) = (ΔH − n Δμ(X))/m.

| Binary | ΔH (eV for its formula) | Most Δμ of the dopant, O-rich (eV) | Most Δμ of the dopant, O-poor (eV) |
|---|---|---|---|
| SrO | −6.16 | −6.22 | −5.89 |
| SrO₂ | −6.63 | −6.74 | −6.08 |
| ZnO | −3.40 | −3.46 | −3.13 |
| InF₃ | −11.09 | −2.10 | −2.26 |
| AgF | −2.23 | −1.38 | −1.54 |
| AgF₂ | −3.87 | −1.51 | −1.59 |
| Ag₂F | −2.53 | −0.82 | −1.16 |
| ZrO₂ | −11.62 | −11.74 | −11.07 |
| Zr₃O | −6.37 | −2.14 | −2.03 |
| SiO₂ | −9.30 | −9.42 | −8.75 |
| H₃N | −1.47 | −0.23 | −0.51 |
| H₂O | −3.24 | −1.65 | −1.48 |

The lowest limit counts, and the pure element's is 0.

| Dopant | Δμ, O-rich (eV) | Δμ, O-poor (eV) |
|---|---|---|
| Sr | −6.74, by SrO₂ | −6.08, by SrO₂ |
| Zn | −3.46, by ZnO | −3.13, by ZnO |
| F | −2.10, by InF₃ | −2.26, by InF₃ |
| Zr | −11.74, by ZrO₂ | −11.07, by ZrO₂ |
| Si | −9.42, by SiO₂ | −8.75, by SiO₂ |
| H | −1.65, by H₂O | −1.48, by H₂O |

### Choosing each dopant's site

Each was first relaxed on every distinct site, neutral, in the potential PET-MAD, which returned these energies in eV. A star marks a relaxation that hadn't ended. An element's distinct sites are numbered, and so are the voids between the atoms, the widest first.

| Dopant | Sites |
|---|---|
| Sr-on-Ag substitute | Ag1 −490.949; Ag2 −490.591; Ag3 −490.685 |
| Zn-on-In substitute | In1 −482.667; In2 −482.619; In3 −481.935 |
| F-on-O substitute | O1 −481.907; O2 −483.582; O3 −481.614*; O4 −483.532; O5 −482.011; O6 −481.529; O7 −482.705; O8 −481.884; O9 −482.688; O10 −481.345*; O11 −483.524; O12 −482.230*; O13 −483.119; O14 −483.497; O15 −483.187; O16 −482.131* |
| Zr-on-In substitute | In1 −496.120; In2 −496.076; In3 −496.047 |
| Si-on-N substitute | N1 −488.134; N2 −488.321*; N3 −487.938*; N4 −488.046* |
| H interstitial | void 1 −486.141*; void 2 −490.300; void 3 −485.915*; void 4 −486.162*; void 5 −490.208*; void 6 −490.256; void 7 −490.296; void 8 −489.519* |

Together these 37 relaxations took 3 min of wall time on 60 CPU cores.

### The dopants, one by one

Each cell's orbitals, correction and error bar are found as for the native defects.

#### The Sr-on-Ag substitute, on site Ag1

##### Charge +1

VASP printed this energy after each step of the relaxation, in eV, and then these last iterations.

```
   1 F= -.82995173E+03 E0= -.82995173E+03  d E =-.858802E-13
   1 F= -.82751700E+03 E0= -.82751700E+03  d E =-.827517E+03
   2 F= -.83016644E+03 E0= -.83016644E+03  d E =-.830166E+03
   3 F= -.82980860E+03 E0= -.82980860E+03  d E =-.829809E+03
   4 F= -.83031067E+03 E0= -.83031067E+03  d E =-.830311E+03
   5 F= -.82975499E+03 E0= -.82975499E+03  d E =-.829755E+03
   6 F= -.83044768E+03 E0= -.83044768E+03  d E =-.830448E+03
   7 F= -.83001359E+03 E0= -.83001359E+03  d E =-.830014E+03
   8 F= -.83056210E+03 E0= -.83056210E+03  d E =-.830562E+03
   9 F= -.83030195E+03 E0= -.83030195E+03  d E =-.830302E+03
  10 F= -.83060402E+03 E0= -.83060402E+03  d E =-.830604E+03
  11 F= -.83050296E+03 E0= -.83050296E+03  d E =-.830503E+03
  12 F= -.83063602E+03 E0= -.83063602E+03  d E =-.830636E+03
  13 F= -.83060253E+03 E0= -.83060253E+03  d E =-.830603E+03
  14 F= -.83065571E+03 E0= -.83065571E+03  d E =-.830656E+03
  15 F= -.83065639E+03 E0= -.83065639E+03  d E =-.830656E+03
  16 F= -.83049086E+03 E0= -.83049086E+03  d E =-.830491E+03
  17 F= -.83067088E+03 E0= -.83067088E+03  d E =-.830671E+03
  18 F= -.83052939E+03 E0= -.83052939E+03  d E =-.830529E+03
  19 F= -.83067534E+03 E0= -.83067534E+03  d E =-.830675E+03
  20 F= -.83061622E+03 E0= -.83061622E+03  d E =-.830616E+03
  21 F= -.83068206E+03 E0= -.83068206E+03  d E =-.830682E+03
  22 F= -.83066950E+03 E0= -.83066950E+03  d E =-.830669E+03
  23 F= -.83064593E+03 E0= -.83064593E+03  d E =-.830646E+03
  24 F= -.83069049E+03 E0= -.83069049E+03  d E =-.830690E+03
  25 F= -.83064656E+03 E0= -.83064656E+03  d E =-.830647E+03
  26 F= -.83068940E+03 E0= -.83068940E+03  d E =-.830689E+03
  27 F= -.83062646E+03 E0= -.83062646E+03  d E =-.830626E+03
  28 F= -.83069520E+03 E0= -.83069520E+03  d E =-.830695E+03
  29 F= -.83061782E+03 E0= -.83061782E+03  d E =-.830618E+03
  30 F= -.83070282E+03 E0= -.83070282E+03  d E =-.830703E+03
  31 F= -.83065412E+03 E0= -.83065412E+03  d E =-.830654E+03
  32 F= -.83070542E+03 E0= -.83070542E+03  d E =-.830705E+03
  33 F= -.83066264E+03 E0= -.83066264E+03  d E =-.830663E+03
  34 F= -.83070487E+03 E0= -.83070487E+03  d E =-.830705E+03
  35 F= -.83065941E+03 E0= -.83065941E+03  d E =-.830659E+03
  36 F= -.83070761E+03 E0= -.83070761E+03  d E =-.830708E+03
  37 F= -.83066311E+03 E0= -.83066311E+03  d E =-.830663E+03
   1 F= -.83070760E+03 E0= -.83070760E+03  d E =-.131957E-12

       N       E                     dE             d eps       ncg     rms          rms(c)
...
DAV:   5    -0.830709879553E+03   -0.12596E-01   -0.34354E-01   816   0.170E+00    0.118E+00
DAV:   6    -0.830710043653E+03   -0.16410E-03   -0.68418E-02   696   0.855E-01    0.546E-01
DAV:   7    -0.830708289131E+03    0.17545E-02   -0.21234E-02   720   0.681E-01    0.524E-01
DAV:   8    -0.830707801898E+03    0.48723E-03   -0.55793E-03   928   0.390E-01    0.308E-01
DAV:   9    -0.830707639316E+03    0.16258E-03   -0.15696E-03   600   0.146E-01    0.170E-01
DAV:  10    -0.830707601451E+03    0.37864E-04   -0.13786E-03   632   0.123E-01
   1 F= -.83070760E+03 E0= -.83070760E+03  d E =-.131957E-12

  free  energy   TOTEN  =      -830.70760145 eV
  energy  without entropy=     -830.70760145  energy(sigma->0) =     -830.70760145
```

At this charge every ion could keep its nominal one. It started from the perfect crystal's positions, slightly shaken. In 39 steps F fell by 0.76 eV, E0 ended at −830.7076 eV, and the largest force ended at 0.269 eV/Å. Its electrons are even in number, and this run had no unpaired spins. The relaxation and the second sampling of k took 41 min of wall time on 16 CPU cores.

Its atoms are N 1 to 12, O 13 to 60, Sr 61, Ag 62 to 69 and In 70 to 78. These are the relaxed atoms nearest to the defect, and any others that moved far.

| Atom | From the defect (Å) | Offset x, y, z (Å) | Moved (Å) |
|---|---|---|---|
| Sr61 (the defect's) | 0.00 | 0.00 0.00 0.00 | 0.15 |
| O28 | 2.55 | 1.73 1.80 0.53 | 0.29 |
| O58 | 2.56 | 0.05 0.64 2.48 | 0.08 |
| O47 | 2.59 | −0.84 −2.44 −0.07 | 0.28 |
| O60 | 2.62 | −1.63 1.97 0.57 | 0.14 |
| O56 | 2.64 | −0.47 2.29 −1.24 | 0.03 |
| O51 | 2.67 | −2.02 −0.15 −1.74 | 0.45 |
| O19 | 2.72 | 1.30 0.31 −2.37 | 0.38 |
| O25 | 2.75 | 1.60 −1.46 1.70 | 0.23 |
| O52 | 2.77 | 0.78 −1.76 −1.99 | 0.38 |
| O57 | 2.83 | −1.68 −1.52 1.71 | 0.19 |
| N9 | 3.05 | −1.22 2.77 −0.34 | 0.04 |
| N12 | 3.13 | −1.47 −2.57 1.01 | 0.17 |
| N10 | 3.20 | 1.29 −0.91 −2.78 | 0.16 |
| O17 | 4.27 | 1.78 3.88 −0.15 | 0.31 |
| Ag69 | 4.81 | −1.85 −4.16 −1.54 | 0.34 |

VASP's levels round the last filled one were these, in eV.

```
 k-point     1 :       0.1880    0.2700    0.1670
  band No.  band energies     occupation
    276       2.6068      2.00000
    277       2.6424      2.00000
    278       2.7297      2.00000
    279       2.8028      2.00000
    280       2.8440      2.00000
    281       2.9035      2.00000
    282       5.1337      0.00000
    283       5.2353      0.00000
    284       5.2725      0.00000
    285       5.3926      0.00000
    286       5.4527      0.00000
    287       5.4668      0.00000
```

The mean potential at the atoms differs from the perfect cell's so that +0.010 eV is added to each, and the perfect cell's highest filled level, 2.947 eV, is taken away. The shares are from VASP's projections on the atoms.

| Band | Level (eV) | Filling | Atoms spanned | Largest shares |
|---|---|---|---|---|
| 281 | −0.03 | 1.00 | 4.9 | Ag62 42%, O35 8%, O26 8% |
| 282 | 2.20 | 0.00 | 46.9 | In78 4%, N4 4%, In75 4% |

VASP's potentials at the atoms were these, in eV.

```
       1 -74.6172       2 -74.4176       3 -74.9714       4 -74.8973       5 -74.2833
       6 -74.4345       7 -75.0607       8 -74.9480       9 -74.4852      10 -74.6678
      11 -75.0860      12 -75.0641      13 -76.6510      14 -74.3755      15 -76.8716
      16 -74.3770      17 -76.6543      18 -76.8850      19 -76.6865      20 -76.4385
      21 -77.1441      22 -77.0099      23 -74.9025      24 -76.5761      25 -76.7806
      26 -74.7689      27 -76.9098      28 -76.6006      29 -76.3533      30 -74.3744
      31 -76.9569      32 -74.3922      33 -76.3445      34 -76.9795      35 -76.5085
      36 -76.4738      37 -77.0136      38 -77.1509      39 -74.8498      40 -76.2930
      41 -76.9289      42 -74.7283      43 -76.9867      44 -76.2270      45 -76.3792
      46 -74.3595      47 -76.9643      48 -74.3298      49 -76.5441      50 -77.0510
      51 -76.3965      52 -76.6850      53 -77.0685      54 -77.1430      55 -74.7576
      56 -76.4029      57 -77.0269      58 -74.6701      59 -77.0519      60 -76.4436
      61 -40.4673      62 -78.1474      63 -78.0822      64 -78.1422      65 -78.1022
      66 -78.3106      67 -78.2932      68 -78.1055      69 -78.2322      70-102.1185
      71-102.0862      72-101.8600      73-102.0623      74-102.0727      75-101.8829
      76-102.0637      77-102.0698      78-101.8884
```

The point-charge model gives +0.188 eV for the images. Beyond 5.08 Å the 34 far atoms' potentials differ from the model's by +0.043 V, with a scatter of 0.086 V. So E_corr = 0.188 − (+1)(0.043) = +0.146 eV.

E_defect − E_perfect = −830.7076 − (−826.0454) = −4.662 eV.

With the second sampling of k the same atoms gave this.

```
   1 F= -.83067379E+03 E0= -.83067379E+03  d E =-.281620E-34
```

There the difference is −830.6738 − (−825.9976) = −4.676 eV. The error bar is √(0.014² + 0.086² + 0.006²), which is rounded to 0.09 eV.

Against the pure elements, with E_F = 0, E_f = −4.662 + (0.146) + (−21.035) − (−14.833) + (+1)(2.064) = −8.65 ± 0.09 eV. It becomes −8.65 + (−0.85) − (−6.74) = −2.76 eV when O-rich and −8.65 + (−0.69) − (−6.08) = −3.26 eV when O-poor.

##### Charge 0

VASP printed this energy after each step of the relaxation, in eV, and then these last iterations.

```
   1 F= -.82335382E+03 E0= -.82335233E+03  d E =-.298128E-02  mag=     1.0005
   1 F= -.82360423E+03 E0= -.82360417E+03  d E =-.823604E+03  mag=     1.0015
   2 F= -.82310358E+03 E0= -.82310357E+03  d E =-.823104E+03  mag=     1.0008
   3 F= -.82445601E+03 E0= -.82445600E+03  d E =-.824456E+03  mag=     0.9964
   4 F= -.82421768E+03 E0= -.82421764E+03  d E =-.824218E+03  mag=     1.0004
   5 F= -.82506963E+03 E0= -.82506961E+03  d E =-.825070E+03  mag=     0.9992
   6 F= -.82451337E+03 E0= -.82451337E+03  d E =-.824513E+03  mag=     1.0016
   7 F= -.82530204E+03 E0= -.82530203E+03  d E =-.825302E+03  mag=     1.0012
   8 F= -.82496386E+03 E0= -.82496386E+03  d E =-.824964E+03  mag=     1.0019
   9 F= -.82545917E+03 E0= -.82545916E+03  d E =-.825459E+03  mag=     0.9996
  10 F= -.82494110E+03 E0= -.82494110E+03  d E =-.824941E+03  mag=     1.0018
  11 F= -.82553811E+03 E0= -.82553810E+03  d E =-.825538E+03  mag=     0.9997
  12 F= -.82504946E+03 E0= -.82504946E+03  d E =-.825049E+03  mag=     0.9997
  13 F= -.82553723E+03 E0= -.82553723E+03  d E =-.825537E+03  mag=     0.9986
  14 F= -.82548957E+03 E0= -.82548956E+03  d E =-.825490E+03  mag=     1.0000
  15 F= -.82555689E+03 E0= -.82555688E+03  d E =-.825557E+03  mag=     1.0004
  16 F= -.82539464E+03 E0= -.82539464E+03  d E =-.825395E+03  mag=     1.0003
  17 F= -.82559083E+03 E0= -.82559082E+03  d E =-.825591E+03  mag=     1.0001
  18 F= -.82543079E+03 E0= -.82543079E+03  d E =-.825431E+03  mag=     0.9994
  19 F= -.82557968E+03 E0= -.82557967E+03  d E =-.825580E+03  mag=     0.9987
  20 F= -.82547252E+03 E0= -.82547252E+03  d E =-.825473E+03  mag=     1.0006
  21 F= -.82560908E+03 E0= -.82560907E+03  d E =-.825609E+03  mag=     0.9998
  22 F= -.82540201E+03 E0= -.82540201E+03  d E =-.825402E+03  mag=     1.0004
  23 F= -.82562194E+03 E0= -.82562194E+03  d E =-.825622E+03  mag=     1.0000
  24 F= -.82553808E+03 E0= -.82553807E+03  d E =-.825538E+03  mag=     0.9996
  25 F= -.82562980E+03 E0= -.82562980E+03  d E =-.825630E+03  mag=     0.9997
  26 F= -.82553936E+03 E0= -.82553935E+03  d E =-.825539E+03  mag=     0.9999
  27 F= -.82563686E+03 E0= -.82563686E+03  d E =-.825637E+03  mag=     0.9998
  28 F= -.82560055E+03 E0= -.82560055E+03  d E =-.825601E+03  mag=     1.0002
  29 F= -.82564481E+03 E0= -.82564481E+03  d E =-.825645E+03  mag=     1.0000
  30 F= -.82562236E+03 E0= -.82562236E+03  d E =-.825622E+03  mag=     1.0000
  31 F= -.82565324E+03 E0= -.82565324E+03  d E =-.825653E+03  mag=     1.0001
  32 F= -.82565374E+03 E0= -.82565374E+03  d E =-.825654E+03  mag=     1.0000
  33 F= -.82563877E+03 E0= -.82563877E+03  d E =-.825639E+03  mag=     1.0000
  34 F= -.82561921E+03 E0= -.82561921E+03  d E =-.825619E+03  mag=     0.9999
  35 F= -.82555257E+03 E0= -.82555256E+03  d E =-.825553E+03  mag=     1.0001
  36 F= -.82565412E+03 E0= -.82565412E+03  d E =-.825654E+03  mag=     1.0000
  37 F= -.82557397E+03 E0= -.82557397E+03  d E =-.825574E+03  mag=     1.0000
  38 F= -.82567016E+03 E0= -.82567016E+03  d E =-.825670E+03  mag=     1.0000
  39 F= -.82566724E+03 E0= -.82566723E+03  d E =-.825667E+03  mag=     0.9999
  40 F= -.82564630E+03 E0= -.82564630E+03  d E =-.825646E+03  mag=     1.0000
  41 F= -.82568399E+03 E0= -.82568399E+03  d E =-.825684E+03  mag=     1.0000
  42 F= -.82566782E+03 E0= -.82566782E+03  d E =-.825668E+03  mag=     1.0000
  43 F= -.82566354E+03 E0= -.82566354E+03  d E =-.825664E+03  mag=     1.0000
  44 F= -.82561826E+03 E0= -.82561826E+03  d E =-.825618E+03  mag=     1.0000
  45 F= -.82568531E+03 E0= -.82568531E+03  d E =-.825685E+03  mag=     1.0000
  46 F= -.82566174E+03 E0= -.82566174E+03  d E =-.825662E+03  mag=     1.0000
  47 F= -.82569841E+03 E0= -.82569841E+03  d E =-.825698E+03  mag=     1.0000
  48 F= -.82568780E+03 E0= -.82568780E+03  d E =-.825688E+03  mag=     1.0000
  49 F= -.82567072E+03 E0= -.82567072E+03  d E =-.825671E+03  mag=     1.0000
  50 F= -.82564658E+03 E0= -.82564658E+03  d E =-.825647E+03  mag=     1.0000
  51 F= -.82569618E+03 E0= -.82569618E+03  d E =-.825696E+03  mag=     1.0000
  52 F= -.82567745E+03 E0= -.82567745E+03  d E =-.825677E+03  mag=     1.0000
  53 F= -.82565538E+03 E0= -.82565538E+03  d E =-.825655E+03  mag=     1.0000
  54 F= -.82570384E+03 E0= -.82570384E+03  d E =-.825704E+03  mag=     1.0000
   1 F= -.82570379E+03 E0= -.82570379E+03  d E =-.116638E-06  mag=     1.0000

       N       E                     dE             d eps       ncg     rms          rms(c)
DAV:   1    -0.825703921719E+03   -0.82570E+03   -0.13625E-03  1320   0.190E-01    0.733E-02
DAV:   2    -0.825703772363E+03    0.14936E-03   -0.44143E-04   832   0.109E-01    0.281E-02
DAV:   3    -0.825703800595E+03   -0.28232E-04   -0.62736E-04   952   0.616E-02    0.269E-02
DAV:   4    -0.825703787287E+03    0.13308E-04   -0.73933E-05   640   0.361E-02
   1 F= -.82570379E+03 E0= -.82570379E+03  d E =-.116638E-06  mag=     1.0000

  free  energy   TOTEN  =      -825.70378729 eV
  energy  without entropy=     -825.70378717  energy(sigma->0) =     -825.70378723
```

It started from PET-MAD's structure, with the bonds round one or two ions bent to hold the extra charge, slightly shaken. In 56 steps F fell by 2.35 eV, E0 ended at −825.7038 eV, and the largest force ended at 0.296 eV/Å. The cell's moment is 1.00 μB. The relaxation and the second sampling of k took 59 min of wall time on 16 CPU cores.

Its atoms are N 1 to 12, O 13 to 60, Sr 61, Ag 62 to 69 and In 70 to 78. These are the relaxed atoms nearest to the defect, and any others that moved far or hold much spin, with the moments that VASP found in their spheres.

| Atom | From the defect (Å) | Offset x, y, z (Å) | Moved (Å) | Moment (μB) |
|---|---|---|---|---|
| Sr61 (the defect's) | 0.00 | 0.00 0.00 0.00 | 0.19 | 0.00 |
| O58 | 2.55 | 0.06 0.68 2.46 | 0.12 | 0.01 |
| O28 | 2.56 | 1.83 1.72 0.50 | 0.43 | 0.00 |
| O47 | 2.59 | −0.85 −2.44 −0.11 | 0.32 | 0.00 |
| O60 | 2.61 | −1.65 1.93 0.57 | 0.20 | 0.00 |
| O56 | 2.63 | −0.43 2.30 −1.19 | 0.07 | 0.00 |
| O25 | 2.63 | 1.59 −1.43 1.54 | 0.34 | 0.01 |
| O51 | 2.64 | −2.02 −0.25 −1.67 | 0.60 | 0.00 |
| O52 | 2.71 | 0.88 −1.68 −1.94 | 0.48 | 0.00 |
| O19 | 2.74 | 1.25 0.41 −2.40 | 0.39 | 0.00 |
| O57 | 2.80 | −1.67 −1.51 1.67 | 0.19 | 0.00 |
| N9 | 3.03 | −1.22 2.76 −0.30 | 0.13 | 0.01 |
| N12 | 3.11 | −1.45 −2.56 0.99 | 0.20 | 0.01 |
| N10 | 3.17 | 1.33 −0.82 −2.75 | 0.19 | 0.00 |
| Ag65 | 3.60 | −3.59 0.17 0.24 | 0.34 | 0.01 |
| Ag62 | 3.75 | 3.74 0.10 0.24 | 0.37 | 0.01 |
| O17 | 4.22 | 1.75 3.84 −0.01 | 0.52 | 0.00 |
| O40 | 4.50 | −3.83 2.00 −1.24 | 0.32 | 0.00 |
| Ag64 | 4.63 | 2.13 −3.66 −1.87 | 0.45 | 0.00 |
| O35 | 4.68 | 4.22 −0.12 −2.03 | 0.47 | 0.00 |
| Ag69 | 4.82 | −1.86 −4.18 −1.50 | 0.43 | 0.00 |
| O33 | 5.37 | 0.32 −5.23 −1.18 | 0.82 | 0.00 |
| O20 | 5.48 | 4.28 −2.25 −2.58 | 0.39 | 0.00 |
| O44 | 5.71 | −5.03 2.66 0.47 | 0.54 | 0.00 |

These pairs are much closer than any of their kind in the perfect crystal: Ag–Ag at 2.82 Å.

VASP's levels round the last filled one were these, in eV.

```
 spin component 1
 k-point     1 :       0.1880    0.2700    0.1670
  band No.  band energies     occupation
    277       2.5968      1.00000
    278       2.7693      1.00000
    279       2.8065      1.00000
    280       2.8919      1.00000
    281       2.9441      1.00000
    282       5.0002      1.00000
    283       5.2086      0.00000
    284       5.2683      0.00000
    285       5.3618      0.00000
    286       5.4056      0.00000
    287       5.4566      0.00000
    288       5.5826      0.00000
 spin component 2
 k-point     1 :       0.1880    0.2700    0.1670
  band No.  band energies     occupation
    276       2.5483      1.00000
    277       2.6034      1.00000
    278       2.7777      1.00000
    279       2.8153      1.00000
    280       2.9029      1.00000
    281       2.9515      1.00000
    282       5.1357      0.00000
    283       5.2556      0.00000
    284       5.3365      0.00000
    285       5.4350      0.00000
    286       5.5303      0.00000
    287       5.6266      0.00000
```

The mean potential at the atoms differs from the perfect cell's so that −0.016 eV is added to each, and the perfect cell's highest filled level, 2.947 eV, is taken away. The shares are from VASP's projections on the atoms.

| Spin | Band | Level (eV) | Filling | Atoms spanned | Largest shares |
|---|---|---|---|---|---|
| up | 282 | 2.04 | 1.00 | 36.7 | N4 8%, N7 6%, In72 4% |
| up | 283 | 2.25 | 0.00 | 18.7 | N11 17%, O21 8%, O54 7% |
| down | 281 | −0.01 | 1.00 | 6 | Ag66 37%, Ag65 10%, O40 9% |
| down | 282 | 2.17 | 0.00 | 47.5 | In75 4%, In78 4%, In72 4% |

The orbital that holds the electron, or part of it, spans 36.7 atoms and lies near the conduction band's edge, so the electron has gone to the band. From this start the defect doesn't localise that carrier, so this isn't counted as a charge state of its own. The carrier is taken as free, which leaves out any weaker binding.

##### Its transition levels

Only charge +1 counts as a state of its own, so no level is found.

#### The Zn-on-In substitute, on site In1

##### Charge 0

VASP printed this energy after each step of the relaxation, in eV, and then these last iterations.

```
   1 F= -.80998972E+03 E0= -.80998669E+03  d E =-.606260E-02  mag=     1.0003
   1 F= -.80639758E+03 E0= -.80639758E+03  d E =-.806398E+03  mag=    -1.0005
   2 F= -.81012089E+03 E0= -.81011818E+03  d E =-.810121E+03  mag=    -1.0001
   3 F= -.80837107E+03 E0= -.80837027E+03  d E =-.808371E+03  mag=    -0.9218
   4 F= -.81021540E+03 E0= -.81021265E+03  d E =-.810215E+03  mag=    -0.9870
   5 F= -.80821403E+03 E0= -.80821401E+03  d E =-.808214E+03  mag=    -1.0089
   6 F= -.81036454E+03 E0= -.81036210E+03  d E =-.810365E+03  mag=    -0.9914
   7 F= -.80975183E+03 E0= -.80975050E+03  d E =-.809752E+03  mag=    -0.9991
   8 F= -.81051750E+03 E0= -.81051641E+03  d E =-.810517E+03  mag=    -1.0004
   9 F= -.80984213E+03 E0= -.80984199E+03  d E =-.809842E+03  mag=    -1.0033
  10 F= -.81057408E+03 E0= -.81057206E+03  d E =-.810574E+03  mag=    -0.9873
  11 F= -.81054709E+03 E0= -.81054635E+03  d E =-.810547E+03  mag=    -0.8977
  12 F= -.81059983E+03 E0= -.81059856E+03  d E =-.810600E+03  mag=    -0.9803
  13 F= -.81056606E+03 E0= -.81056511E+03  d E =-.810566E+03  mag=    -0.9905
  14 F= -.81062105E+03 E0= -.81062031E+03  d E =-.810621E+03  mag=    -0.9332
  15 F= -.81047472E+03 E0= -.81047463E+03  d E =-.810475E+03  mag=    -0.9278
  16 F= -.81063837E+03 E0= -.81063694E+03  d E =-.810638E+03  mag=    -0.9534
  17 F= -.81057085E+03 E0= -.81057077E+03  d E =-.810571E+03  mag=    -0.8028
  18 F= -.81065169E+03 E0= -.81065053E+03  d E =-.810652E+03  mag=    -0.9887
  19 F= -.81063100E+03 E0= -.81063060E+03  d E =-.810631E+03  mag=    -1.0250
  20 F= -.81066550E+03 E0= -.81066497E+03  d E =-.810666E+03  mag=    -1.0304
  21 F= -.81067414E+03 E0= -.81067392E+03  d E =-.810674E+03  mag=    -0.9999
  22 F= -.81064583E+03 E0= -.81064574E+03  d E =-.810646E+03  mag=    -1.0000
  23 F= -.81068738E+03 E0= -.81068727E+03  d E =-.810687E+03  mag=    -0.9790
  24 F= -.81069025E+03 E0= -.81069021E+03  d E =-.810690E+03  mag=    -0.9698
  25 F= -.81064702E+03 E0= -.81064676E+03  d E =-.810647E+03  mag=    -1.1635
  26 F= -.81071595E+03 E0= -.81071590E+03  d E =-.810716E+03  mag=    -0.9992
  27 F= -.81073097E+03 E0= -.81073096E+03  d E =-.810731E+03  mag=    -0.9997
  28 F= -.81059762E+03 E0= -.81059762E+03  d E =-.810598E+03  mag=    -0.7725
  29 F= -.81077568E+03 E0= -.81077568E+03  d E =-.810776E+03  mag=    -1.0002
  30 F= -.81070976E+03 E0= -.81070972E+03  d E =-.810710E+03  mag=    -1.0011
  31 F= -.81076771E+03 E0= -.81076770E+03  d E =-.810768E+03  mag=    -1.0006
  32 F= -.81077185E+03 E0= -.81077184E+03  d E =-.810772E+03  mag=    -1.0000
  33 F= -.81073128E+03 E0= -.81073127E+03  d E =-.810731E+03  mag=    -0.9992
  34 F= -.81078625E+03 E0= -.81078625E+03  d E =-.810786E+03  mag=    -1.0003
  35 F= -.81078630E+03 E0= -.81078630E+03  d E =-.810786E+03  mag=    -0.9995
  36 F= -.81073857E+03 E0= -.81073857E+03  d E =-.810739E+03  mag=    -0.9996
  37 F= -.81079772E+03 E0= -.81079772E+03  d E =-.810798E+03  mag=    -0.9998
  38 F= -.81079891E+03 E0= -.81079891E+03  d E =-.810799E+03  mag=    -1.0001
  39 F= -.81078034E+03 E0= -.81078034E+03  d E =-.810780E+03  mag=    -0.9997
  40 F= -.81077802E+03 E0= -.81077802E+03  d E =-.810778E+03  mag=    -1.0005
  41 F= -.81066163E+03 E0= -.81066163E+03  d E =-.810662E+03  mag=    -1.0000
  42 F= -.81080062E+03 E0= -.81080062E+03  d E =-.810801E+03  mag=    -0.9997
  43 F= -.81077316E+03 E0= -.81077315E+03  d E =-.810773E+03  mag=    -1.0003
  44 F= -.81081425E+03 E0= -.81081425E+03  d E =-.810814E+03  mag=    -0.9999
  45 F= -.81079730E+03 E0= -.81079730E+03  d E =-.810797E+03  mag=    -0.9999
  46 F= -.81078949E+03 E0= -.81078948E+03  d E =-.810789E+03  mag=    -1.0001
  47 F= -.81071934E+03 E0= -.81071934E+03  d E =-.810719E+03  mag=    -1.0001
  48 F= -.81081324E+03 E0= -.81081324E+03  d E =-.810813E+03  mag=    -1.0000
  49 F= -.81076158E+03 E0= -.81076158E+03  d E =-.810762E+03  mag=    -1.0001
  50 F= -.81082149E+03 E0= -.81082149E+03  d E =-.810821E+03  mag=    -1.0001
  51 F= -.81081760E+03 E0= -.81081760E+03  d E =-.810818E+03  mag=    -1.0000
  52 F= -.81080025E+03 E0= -.81080025E+03  d E =-.810800E+03  mag=    -0.9999
  53 F= -.81077670E+03 E0= -.81077669E+03  d E =-.810777E+03  mag=    -1.0000
  54 F= -.81081883E+03 E0= -.81081883E+03  d E =-.810819E+03  mag=    -1.0000
  55 F= -.81079834E+03 E0= -.81079834E+03  d E =-.810798E+03  mag=    -1.0000
  56 F= -.81082084E+03 E0= -.81082084E+03  d E =-.810821E+03  mag=    -1.0000
  57 F= -.81079501E+03 E0= -.81079501E+03  d E =-.810795E+03  mag=    -1.0000
   1 F= -.81082081E+03 E0= -.81082080E+03  d E =-.314352E-05  mag=    -1.0000

       N       E                     dE             d eps       ncg     rms          rms(c)
...
DAV:   6    -0.810821806272E+03   -0.48277E-02   -0.22827E-01  1592   0.153E+00    0.116E+00
DAV:   7    -0.810822056116E+03   -0.24984E-03   -0.86723E-02  1624   0.911E-01    0.875E-01
DAV:   8    -0.810821372607E+03    0.68351E-03   -0.26941E-02  1544   0.754E-01    0.380E-01
DAV:   9    -0.810820856716E+03    0.51589E-03   -0.39162E-03  1384   0.327E-01    0.187E-01
DAV:  10    -0.810820850385E+03    0.63310E-05   -0.27993E-03  1552   0.174E-01    0.170E-01
DAV:  11    -0.810820805466E+03    0.44919E-04   -0.77459E-04   968   0.102E-01
   1 F= -.81082081E+03 E0= -.81082080E+03  d E =-.314352E-05  mag=    -1.0000

  free  energy   TOTEN  =      -810.82080547 eV
  energy  without entropy=     -810.82080232  energy(sigma->0) =     -810.82080389
```

It started from PET-MAD's structure, with the bonds round one or two ions bent to hold the extra charge, slightly shaken. In 59 steps F fell by 0.83 eV, E0 ended at −810.8208 eV, and the largest force ended at 0.306 eV/Å. The cell's moment is −1.00 μB. The relaxation and the second sampling of k took 142 min of wall time on 16 CPU cores.

Its atoms are N 1 to 12, O 13 to 60, Zn 61, Ag 62 to 70 and In 71 to 78. These are the relaxed atoms nearest to the defect, and any others that moved far or hold much spin, with the moments that VASP found in their spheres.

| Atom | From the defect (Å) | Offset x, y, z (Å) | Moved (Å) | Moment (μB) |
|---|---|---|---|---|
| Zn61 (the defect's) | 0.00 | 0.00 0.00 0.00 | 0.04 | 0.00 |
| O48 | 1.91 | 0.04 1.90 0.19 | 0.10 | 0.00 |
| O42 | 1.96 | −1.57 −1.06 −0.51 | 0.17 | −0.07 |
| O58 | 1.97 | 1.60 −1.02 −0.54 | 0.11 | −0.02 |
| O55 | 2.46 | −0.03 −1.80 1.68 | 0.18 | −0.10 |
| O60 | 2.68 | −0.26 0.69 −2.58 | 0.39 | −0.03 |
| O59 | 2.75 | −1.73 0.48 2.08 | 0.05 | 0.00 |
| O27 | 2.81 | 1.74 0.47 2.16 | 0.14 | 0.00 |
| In77 | 3.28 | 1.61 −2.74 0.82 | 0.06 | 0.00 |
| In71 | 3.30 | 3.30 −0.03 0.15 | 0.15 | 0.00 |
| In75 | 3.34 | −1.72 −2.72 0.90 | 0.10 | 0.00 |
| In74 | 3.37 | −3.36 −0.10 −0.08 | 0.14 | 0.00 |
| Ag65 | 3.39 | −1.33 −1.59 −2.69 | 0.49 | −0.13 |
| O57 | 3.42 | −0.01 −3.24 −1.10 | 0.05 | 0.00 |
| Ag69 | 3.91 | −0.31 −1.16 3.73 | 0.19 | −0.21 |
| O28 | 4.00 | 3.01 0.80 −2.51 | 0.51 | 0.00 |
| O44 | 4.11 | −3.24 −0.08 −2.53 | 0.51 | −0.01 |
| O56 | 4.40 | 0.94 0.10 −4.30 | 0.49 | −0.04 |
| O49 | 4.58 | 0.43 2.21 −3.99 | 0.68 | −0.01 |
| O33 | 5.03 | −3.62 2.03 −2.85 | 0.70 | 0.00 |
| O40 | 5.05 | −2.46 0.89 −4.32 | 0.40 | 0.00 |
| O45 | 5.09 | −1.47 −3.31 3.58 | 0.41 | −0.05 |
| O51 | 5.38 | −1.04 −1.83 −4.94 | 0.50 | −0.02 |
| O17 | 5.85 | 3.76 2.43 −3.76 | 0.45 | −0.01 |
| Ag67 | 6.20 | 0.60 2.91 5.44 | 0.45 | −0.06 |

These pairs are much closer than any of their kind in the perfect crystal: Ag–Ag at 2.87 Å.

VASP's levels round the last filled one were these, in eV.

```
 spin component 1
 k-point     1 :       0.1880    0.2700    0.1670
  band No.  band energies     occupation
    276       2.4937      1.00000
    277       2.5160      1.00000
    278       2.6072      1.00000
    279       2.6866      1.00000
    280       2.7368      1.00000
    281       2.7999      0.99997
    282       2.9143      0.00003
    283       4.9789      0.00000
    284       5.0250      0.00000
    285       5.0859      0.00000
    286       5.1943      0.00000
    287       5.2157      0.00000
 spin component 2
 k-point     1 :       0.1880    0.2700    0.1670
  band No.  band energies     occupation
    277       2.4395      1.00000
    278       2.5164      1.00000
    279       2.5691      1.00000
    280       2.6251      1.00000
    281       2.7042      1.00000
    282       2.7513      1.00000
    283       4.9720      0.00000
    284       5.0175      0.00000
    285       5.0822      0.00000
    286       5.1907      0.00000
    287       5.2092      0.00000
    288       5.3124      0.00000
```

The mean potential at the atoms differs from the perfect cell's so that +0.247 eV is added to each, and the perfect cell's highest filled level, 2.947 eV, is taken away. The shares are from VASP's projections on the atoms.

| Spin | Band | Level (eV) | Filling | Atoms spanned | Largest shares |
|---|---|---|---|---|---|
| up | 281 | 0.10 | 1.00 | 16.4 | Ag65 16%, Ag68 12%, Ag66 7% |
| up | 282 | 0.21 | 0.00 | 9.8 | Ag69 24%, Ag65 15%, O55 8% |
| down | 282 | 0.05 | 1.00 | 12.4 | Ag62 21%, Ag63 12%, Ag66 7% |
| down | 283 | 2.27 | 0.00 | 30.7 | N12 10%, N7 6%, O47 4% |

The orbital that holds the hole, or part of it, spans 9.8 atoms and lies near the valence band's edge, so the hole has gone to the band. From this start the defect doesn't localise that carrier, so this isn't counted as a charge state of its own. The carrier is taken as free, which leaves out any weaker binding.

##### Charge −1

VASP printed this energy after each step of the relaxation, in eV, and then these last iterations.

```
   1 F= -.80731442E+03 E0= -.80731442E+03  d E =-.276668E-36
   1 F= -.80640620E+03 E0= -.80640620E+03  d E =-.806406E+03
   2 F= -.80742980E+03 E0= -.80742980E+03  d E =-.807430E+03
   3 F= -.80610239E+03 E0= -.80610239E+03  d E =-.806102E+03
   4 F= -.80762065E+03 E0= -.80762065E+03  d E =-.807621E+03
   5 F= -.80642899E+03 E0= -.80642899E+03  d E =-.806429E+03
   6 F= -.80770317E+03 E0= -.80770317E+03  d E =-.807703E+03
   7 F= -.80725145E+03 E0= -.80725145E+03  d E =-.807251E+03
   8 F= -.80771733E+03 E0= -.80771733E+03  d E =-.807717E+03
   9 F= -.80701748E+03 E0= -.80701748E+03  d E =-.807017E+03
  10 F= -.80776437E+03 E0= -.80776437E+03  d E =-.807764E+03
  11 F= -.80735097E+03 E0= -.80735097E+03  d E =-.807351E+03
  12 F= -.80771384E+03 E0= -.80771384E+03  d E =-.807714E+03
  13 F= -.80780569E+03 E0= -.80780569E+03  d E =-.807806E+03
  14 F= -.80781697E+03 E0= -.80781697E+03  d E =-.807817E+03
  15 F= -.80765841E+03 E0= -.80765841E+03  d E =-.807658E+03
  16 F= -.80783505E+03 E0= -.80783505E+03  d E =-.807835E+03
  17 F= -.80771827E+03 E0= -.80771827E+03  d E =-.807718E+03
  18 F= -.80784703E+03 E0= -.80784703E+03  d E =-.807847E+03
  19 F= -.80779872E+03 E0= -.80779872E+03  d E =-.807799E+03
  20 F= -.80786353E+03 E0= -.80786353E+03  d E =-.807864E+03
  21 F= -.80784625E+03 E0= -.80784625E+03  d E =-.807846E+03
  22 F= -.80780356E+03 E0= -.80780356E+03  d E =-.807804E+03
  23 F= -.80786873E+03 E0= -.80786873E+03  d E =-.807869E+03
  24 F= -.80781390E+03 E0= -.80781390E+03  d E =-.807814E+03
  25 F= -.80787889E+03 E0= -.80787889E+03  d E =-.807879E+03
  26 F= -.80787793E+03 E0= -.80787793E+03  d E =-.807878E+03
  27 F= -.80781209E+03 E0= -.80781209E+03  d E =-.807812E+03
  28 F= -.80789484E+03 E0= -.80789484E+03  d E =-.807895E+03
  29 F= -.80784254E+03 E0= -.80784254E+03  d E =-.807843E+03
  30 F= -.80790324E+03 E0= -.80790324E+03  d E =-.807903E+03
  31 F= -.80789538E+03 E0= -.80789538E+03  d E =-.807895E+03
  32 F= -.80787395E+03 E0= -.80787395E+03  d E =-.807874E+03
  33 F= -.80791362E+03 E0= -.80791362E+03  d E =-.807914E+03
  34 F= -.80788820E+03 E0= -.80788820E+03  d E =-.807888E+03
  35 F= -.80792680E+03 E0= -.80792680E+03  d E =-.807927E+03
  36 F= -.80793698E+03 E0= -.80793698E+03  d E =-.807937E+03
  37 F= -.80792166E+03 E0= -.80792166E+03  d E =-.807922E+03
  38 F= -.80791271E+03 E0= -.80791271E+03  d E =-.807913E+03
  39 F= -.80786859E+03 E0= -.80786859E+03  d E =-.807869E+03
  40 F= -.80793846E+03 E0= -.80793846E+03  d E =-.807938E+03
  41 F= -.80787108E+03 E0= -.80787108E+03  d E =-.807871E+03
  42 F= -.80795425E+03 E0= -.80795425E+03  d E =-.807954E+03
  43 F= -.80793366E+03 E0= -.80793366E+03  d E =-.807934E+03
  44 F= -.80796192E+03 E0= -.80796192E+03  d E =-.807962E+03
  45 F= -.80793862E+03 E0= -.80793862E+03  d E =-.807939E+03
  46 F= -.80796389E+03 E0= -.80796389E+03  d E =-.807964E+03
  47 F= -.80796203E+03 E0= -.80796203E+03  d E =-.807962E+03
  48 F= -.80795899E+03 E0= -.80795899E+03  d E =-.807959E+03
  49 F= -.80793836E+03 E0= -.80793836E+03  d E =-.807938E+03
  50 F= -.80796289E+03 E0= -.80796289E+03  d E =-.807963E+03
  51 F= -.80793741E+03 E0= -.80793741E+03  d E =-.807937E+03
   1 F= -.80796285E+03 E0= -.80796285E+03  d E =-.191047E-37

       N       E                     dE             d eps       ncg     rms          rms(c)
...
DAV:   4    -0.807964105156E+03   -0.21465E-01   -0.53357E-01   944   0.367E+00    0.121E+00
DAV:   5    -0.807965197362E+03   -0.10922E-02   -0.11982E-01   840   0.132E+00    0.655E-01
DAV:   6    -0.807964109508E+03    0.10879E-02   -0.24167E-02   840   0.522E-01    0.346E-01
DAV:   7    -0.807963020395E+03    0.10891E-02   -0.44704E-03   752   0.235E-01    0.197E-01
DAV:   8    -0.807962825207E+03    0.19519E-03   -0.28096E-03   840   0.223E-01    0.675E-02
DAV:   9    -0.807962847433E+03   -0.22227E-04   -0.63272E-04   416   0.934E-02
   1 F= -.80796285E+03 E0= -.80796285E+03  d E =-.191047E-37

  free  energy   TOTEN  =      -807.96284743 eV
  energy  without entropy=     -807.96284743  energy(sigma->0) =     -807.96284743
```

At this charge every ion could keep its nominal one. It started from the perfect crystal's positions, slightly shaken. In 53 steps F fell by 0.65 eV, E0 ended at −807.9629 eV, and the largest force ended at 0.221 eV/Å. Its electrons are even in number, and this run had no unpaired spins. The relaxation and the second sampling of k took 52 min of wall time on 16 CPU cores.

Its atoms are N 1 to 12, O 13 to 60, Zn 61, Ag 62 to 70 and In 71 to 78. These are the relaxed atoms nearest to the defect, and any others that moved far.

| Atom | From the defect (Å) | Offset x, y, z (Å) | Moved (Å) |
|---|---|---|---|
| Zn61 (the defect's) | 0.00 | 0.00 0.00 0.00 | 0.39 |
| O48 | 1.86 | 0.04 1.81 0.46 | 0.06 |
| O42 | 1.94 | −1.54 −1.17 −0.21 | 0.22 |
| O58 | 1.95 | 1.55 −1.15 −0.25 | 0.12 |
| O60 | 2.35 | −0.28 0.69 −2.23 | 0.54 |
| O27 | 3.00 | 1.74 0.34 2.42 | 0.11 |
| O59 | 3.00 | −1.68 0.41 2.46 | 0.10 |
| O55 | 3.16 | −0.03 −2.29 2.18 | 0.51 |
| In71 | 3.32 | 3.29 −0.19 0.36 | 0.06 |
| In74 | 3.34 | −3.32 −0.23 0.26 | 0.14 |
| Ag65 | 3.39 | −1.37 −1.80 −2.52 | 0.40 |
| N9 | 3.45 | 0.34 1.09 −3.25 | 0.27 |
| Ag68 | 3.46 | 1.56 −1.73 −2.55 | 0.11 |
| In77 | 3.47 | 1.60 −2.87 1.10 | 0.04 |
| O44 | 3.94 | −3.26 −0.16 −2.21 | 0.44 |
| O49 | 4.30 | 0.26 2.28 −3.64 | 0.61 |
| O33 | 4.76 | −3.33 1.95 −2.79 | 0.33 |
| Ag64 | 5.73 | −1.83 3.34 −4.28 | 0.30 |
| O45 | 5.83 | −1.91 −4.09 3.69 | 0.48 |
| Ag67 | 6.18 | 2.21 3.59 −4.52 | 0.46 |
| O36 | 6.26 | −0.95 −4.09 −4.64 | 0.32 |

VASP's levels round the last filled one were these, in eV.

```
 k-point     1 :       0.1880    0.2700    0.1670
  band No.  band energies     occupation
    277       2.4780      2.00000
    278       2.5461      2.00000
    279       2.5835      2.00000
    280       2.6590      2.00000
    281       2.6893      2.00000
    282       2.7854      2.00000
    283       4.9828      0.00000
    284       5.0251      0.00000
    285       5.1187      0.00000
    286       5.1839      0.00000
    287       5.2325      0.00000
    288       5.2890      0.00000
```

The mean potential at the atoms differs from the perfect cell's so that +0.202 eV is added to each, and the perfect cell's highest filled level, 2.947 eV, is taken away. The shares are from VASP's projections on the atoms.

| Band | Level (eV) | Filling | Atoms spanned | Largest shares |
|---|---|---|---|---|
| 282 | 0.04 | 1.00 | 4.6 | Ag69 44%, O55 10%, Ag68 6% |
| 283 | 2.24 | 0.00 | 37.4 | N7 7%, N8 6%, N12 5% |

VASP's potentials at the atoms were these, in eV.

```
       1 -74.7238       2 -74.6292       3 -75.2411       4 -75.2510       5 -74.8254
       6 -74.6995       7 -75.2972       8 -75.1712       9 -74.7409      10 -74.5390
      11 -75.0655      12 -75.2754      13 -76.4783      14 -74.4564      15 -77.2193
      16 -74.5992      17 -76.7379      18 -77.2677      19 -76.5952      20 -76.6564
      21 -77.0777      22 -77.2678      23 -74.8726      24 -76.6554      25 -77.1953
      26 -74.8346      27 -77.2364      28 -76.7630      29 -76.5290      30 -74.4944
      31 -77.1722      32 -74.5817      33 -76.8397      34 -77.0537      35 -76.6753
      36 -76.7755      37 -77.2461      38 -77.3454      39 -74.9724      40 -76.7622
      41 -77.1488      42 -74.8106      43 -77.2084      44 -76.9178      45 -76.5945
      46 -74.4614      47 -77.2498      48 -74.2696      49 -76.7576      50 -77.2831
      51 -76.8088      52 -76.5237      53 -77.3064      54 -77.1059      55 -74.2780
      56 -76.7668      57 -77.2584      58 -74.8082      59 -76.9774      60 -76.6700
      61 -39.5516      62 -78.2243      63 -78.2977      64 -78.5868      65 -78.4688
      66 -78.3447      67 -78.4232      68 -78.4804      69 -78.4271      70 -78.7871
      71-102.2794      72-102.2477      73-102.1137      74-102.2931      75-102.0480
      76-102.1080      77-102.0708      78-102.2533
```

The point-charge model gives +0.188 eV for the images. Beyond 5.08 Å the 34 far atoms' potentials differ from the model's by +0.159 V, with a scatter of 0.101 V. So E_corr = 0.188 − (−1)(0.159) = +0.348 eV.

E_defect − E_perfect = −807.9629 − (−826.0454) = 18.083 eV.

With the second sampling of k the same atoms gave this.

```
   1 F= -.80791201E+03 E0= -.80791201E+03  d E =-.272102E-25
```

There the difference is −807.9120 − (−825.9976) = 18.086 eV. The error bar is √(0.003² + 0.101² + 0.007²), which is rounded to 0.10 eV.

Against the pure elements, with E_F = 0, E_f = 18.083 + (0.348) + (−22.216) − (−8.562) + (−1)(2.064) = 2.71 ± 0.10 eV. It becomes 2.71 + (−4.80) − (−3.46) = 1.37 eV when O-rich and 2.71 + (−4.30) − (−3.13) = 1.54 eV when O-poor.

##### Its transition levels

Only charge −1 counts as a state of its own, so no level is found.

#### The F-on-O substitute, on site O2

##### Charge +1

VASP printed this energy after each step of the relaxation, in eV, and then these last iterations.

```
   1 F= -.82736801E+03 E0= -.82736801E+03  d E =-.175633E-22
   1 F= -.82723695E+03 E0= -.82723695E+03  d E =-.827237E+03
   2 F= -.82775405E+03 E0= -.82775405E+03  d E =-.827754E+03
   3 F= -.82587899E+03 E0= -.82587899E+03  d E =-.825879E+03
   4 F= -.82802486E+03 E0= -.82802486E+03  d E =-.828025E+03
   5 F= -.82481162E+03 E0= -.82481162E+03  d E =-.824812E+03
   6 F= -.82797695E+03 E0= -.82797695E+03  d E =-.827977E+03
   7 F= -.82815462E+03 E0= -.82815462E+03  d E =-.828155E+03
   8 F= -.82808736E+03 E0= -.82808736E+03  d E =-.828087E+03
   9 F= -.82823731E+03 E0= -.82823731E+03  d E =-.828237E+03
  10 F= -.82817145E+03 E0= -.82817145E+03  d E =-.828171E+03
  11 F= -.82828282E+03 E0= -.82828282E+03  d E =-.828283E+03
  12 F= -.82816455E+03 E0= -.82816455E+03  d E =-.828165E+03
  13 F= -.82829945E+03 E0= -.82829945E+03  d E =-.828299E+03
  14 F= -.82818510E+03 E0= -.82818510E+03  d E =-.828185E+03
  15 F= -.82832484E+03 E0= -.82832484E+03  d E =-.828325E+03
  16 F= -.82824558E+03 E0= -.82824558E+03  d E =-.828246E+03
  17 F= -.82833826E+03 E0= -.82833826E+03  d E =-.828338E+03
  18 F= -.82826395E+03 E0= -.82826395E+03  d E =-.828264E+03
  19 F= -.82835672E+03 E0= -.82835672E+03  d E =-.828357E+03
  20 F= -.82832390E+03 E0= -.82832390E+03  d E =-.828324E+03
  21 F= -.82836901E+03 E0= -.82836901E+03  d E =-.828369E+03
  22 F= -.82836873E+03 E0= -.82836873E+03  d E =-.828369E+03
  23 F= -.82830589E+03 E0= -.82830589E+03  d E =-.828306E+03
  24 F= -.82838250E+03 E0= -.82838250E+03  d E =-.828383E+03
  25 F= -.82834435E+03 E0= -.82834435E+03  d E =-.828344E+03
  26 F= -.82839526E+03 E0= -.82839526E+03  d E =-.828395E+03
  27 F= -.82840588E+03 E0= -.82840588E+03  d E =-.828406E+03
  28 F= -.82836965E+03 E0= -.82836965E+03  d E =-.828370E+03
  29 F= -.82841976E+03 E0= -.82841976E+03  d E =-.828420E+03
  30 F= -.82842625E+03 E0= -.82842625E+03  d E =-.828426E+03
  31 F= -.82831988E+03 E0= -.82831988E+03  d E =-.828320E+03
  32 F= -.82843418E+03 E0= -.82843418E+03  d E =-.828434E+03
  33 F= -.82825442E+03 E0= -.82825442E+03  d E =-.828254E+03
  34 F= -.82846286E+03 E0= -.82846286E+03  d E =-.828463E+03
  35 F= -.82846539E+03 E0= -.82846539E+03  d E =-.828465E+03
  36 F= -.82839757E+03 E0= -.82839757E+03  d E =-.828398E+03
  37 F= -.82849141E+03 E0= -.82849141E+03  d E =-.828491E+03
  38 F= -.82849192E+03 E0= -.82849192E+03  d E =-.828492E+03
  39 F= -.82844141E+03 E0= -.82844141E+03  d E =-.828441E+03
  40 F= -.82851248E+03 E0= -.82851248E+03  d E =-.828512E+03
  41 F= -.82851900E+03 E0= -.82851900E+03  d E =-.828519E+03
  42 F= -.82849239E+03 E0= -.82849239E+03  d E =-.828492E+03
  43 F= -.82853228E+03 E0= -.82853228E+03  d E =-.828532E+03
  44 F= -.82853147E+03 E0= -.82853147E+03  d E =-.828531E+03
  45 F= -.82851055E+03 E0= -.82851055E+03  d E =-.828511E+03
  46 F= -.82854408E+03 E0= -.82854408E+03  d E =-.828544E+03
  47 F= -.82855109E+03 E0= -.82855109E+03  d E =-.828551E+03
  48 F= -.82845050E+03 E0= -.82845050E+03  d E =-.828450E+03
  49 F= -.82856028E+03 E0= -.82856028E+03  d E =-.828560E+03
  50 F= -.82855269E+03 E0= -.82855269E+03  d E =-.828553E+03
  51 F= -.82854153E+03 E0= -.82854153E+03  d E =-.828542E+03
  52 F= -.82852472E+03 E0= -.82852472E+03  d E =-.828525E+03
  53 F= -.82843647E+03 E0= -.82843647E+03  d E =-.828436E+03
  54 F= -.82855791E+03 E0= -.82855791E+03  d E =-.828558E+03
  55 F= -.82856457E+03 E0= -.82856457E+03  d E =-.828565E+03
  56 F= -.82848895E+03 E0= -.82848895E+03  d E =-.828489E+03
   1 F= -.82856455E+03 E0= -.82856455E+03  d E =-.523871E-14

       N       E                     dE             d eps       ncg     rms          rms(c)
...
DAV:   5    -0.828574867259E+03    0.11297E-01   -0.38936E-01   784   0.198E+00    0.122E+00
DAV:   6    -0.828569643165E+03    0.52241E-02   -0.64689E-02   736   0.930E-01    0.646E-01
DAV:   7    -0.828564966013E+03    0.46772E-02   -0.21719E-02   784   0.563E-01    0.299E-01
DAV:   8    -0.828564590037E+03    0.37598E-03   -0.79479E-03   808   0.286E-01    0.127E-01
DAV:   9    -0.828564581499E+03    0.85381E-05   -0.23901E-03   680   0.154E-01    0.110E-01
DAV:  10    -0.828564551842E+03    0.29657E-04   -0.41437E-04   400   0.801E-02
   1 F= -.82856455E+03 E0= -.82856455E+03  d E =-.523871E-14

  free  energy   TOTEN  =      -828.56455184 eV
  energy  without entropy=     -828.56455184  energy(sigma->0) =     -828.56455184
```

At this charge every ion could keep its nominal one. It started from the perfect crystal's positions, slightly shaken. In 58 steps F fell by 1.20 eV, E0 ended at −828.5646 eV, and the largest force ended at 0.411 eV/Å. Its electrons are even in number, and this run had no unpaired spins. The relaxation and the second sampling of k took 49 min of wall time on 16 CPU cores.

Its atoms are N 1 to 12, O 13 to 59, F 60, Ag 61 to 69 and In 70 to 78. These are the relaxed atoms nearest to the defect, and any others that moved far.

| Atom | From the defect (Å) | Offset x, y, z (Å) | Moved (Å) |
|---|---|---|---|
| F60 (the defect's) | 0.00 | 0.00 0.00 0.00 | 0.21 |
| In77 | 2.13 | 0.13 2.04 0.59 | 0.48 |
| In78 | 2.28 | −1.69 −1.50 −0.33 | 0.20 |
| In72 | 2.42 | 1.86 −1.52 −0.30 | 0.21 |
| O13 | 2.60 | 0.18 0.74 2.48 | 0.37 |
| O32 | 2.66 | 0.08 −2.61 −0.51 | 0.15 |
| O25 | 2.85 | 1.91 1.37 −1.60 | 0.22 |
| O56 | 2.87 | −1.67 1.38 −1.88 | 0.15 |
| O18 | 2.93 | 1.62 −0.67 −2.34 | 0.16 |
| O49 | 2.97 | −1.54 −0.76 −2.43 | 0.16 |
| N12 | 2.98 | −1.27 0.47 −2.65 | 0.12 |
| O21 | 3.15 | 1.59 −1.87 1.97 | 0.24 |
| O52 | 3.21 | −1.64 −1.94 1.96 | 0.26 |
| N4 | 3.29 | 2.07 0.50 −2.50 | 0.15 |
| N10 | 3.80 | −0.20 1.27 3.57 | 0.46 |
| O19 | 4.48 | −0.21 2.53 3.69 | 0.93 |
| O51 | 4.61 | −0.57 0.56 4.54 | 0.73 |
| O53 | 4.85 | 0.86 −3.37 3.38 | 0.33 |
| O44 | 4.99 | −0.16 −3.83 −3.20 | 0.56 |
| Ag62 | 5.13 | 1.97 3.57 3.10 | 0.65 |
| Ag68 | 5.20 | −2.36 3.47 3.07 | 0.36 |
| Ag63 | 5.21 | 0.47 −1.63 4.92 | 0.46 |
| O33 | 5.24 | 0.31 −2.31 −4.70 | 0.71 |
| O38 | 5.38 | −2.73 −3.40 3.14 | 0.37 |

VASP's levels round the last filled one were these, in eV.

```
 k-point     1 :       0.1880    0.2700    0.1670
  band No.  band energies     occupation
    277       2.6853      2.00000
    278       2.7701      2.00000
    279       2.8072      2.00000
    280       2.8538      2.00000
    281       3.0142      2.00000
    282       3.0682      2.00000
    283       5.0242      0.00000
    284       5.2397      0.00000
    285       5.2774      0.00000
    286       5.3958      0.00000
    287       5.4137      0.00000
    288       5.5285      0.00000
```

The mean potential at the atoms differs from the perfect cell's so that +0.029 eV is added to each, and the perfect cell's highest filled level, 2.947 eV, is taken away. The shares are from VASP's projections on the atoms.

| Band | Level (eV) | Filling | Atoms spanned | Largest shares |
|---|---|---|---|---|
| 282 | 0.15 | 1.00 | 4.3 | Ag61 46%, O35 8%, O26 8% |
| 283 | 2.11 | 0.00 | 39 | In78 6%, In72 5%, In75 5% |

VASP's potentials at the atoms were these, in eV.

```
       1 -74.5108       2 -74.3810       3 -74.8016       4 -75.0151       5 -74.2536
       6 -74.2206       7 -75.0517       8 -75.0293       9 -74.3763      10 -74.6514
      11 -75.0645      12 -74.9649      13 -76.7581      14 -74.5148      15 -77.0353
      16 -74.5975      17 -76.5177      18 -77.0328      19 -76.6857      20 -76.4652
      21 -77.1174      22 -76.8363      23 -74.8864      24 -76.5207      25 -76.9274
      26 -74.8416      27 -76.7249      28 -76.6686      29 -76.3072      30 -74.6365
      31 -77.0554      32 -74.8878      33 -76.3245      34 -77.0252      35 -76.5162
      36 -76.2950      37 -76.7965      38 -77.1488      39 -74.8561      40 -76.3208
      41 -77.0541      42 -74.8205      43 -77.0345      44 -76.1868      45 -76.1607
      46 -76.9387      47 -74.5398      48 -76.3402      49 -76.9873      50 -76.3335
      51 -76.6830      52 -77.0029      53 -77.1234      54 -74.7782      55 -76.3097
      56 -76.9291      57 -74.6093      58 -77.0079      59 -76.5170      60 -80.9019
      61 -78.0772      62 -78.1696      63 -78.0066      64 -78.0346      65 -78.3834
      66 -78.3046      67 -77.9672      68 -78.0095      69 -78.1941      70-102.0752
      71-102.1403      72-102.4028      73-102.2862      74-102.1234      75-102.0290
      76-102.0388      77-102.4056      78-102.3754
```

The point-charge model gives +0.188 eV for the images. Beyond 5.08 Å the 36 far atoms' potentials differ from the model's by +0.048 V, with a scatter of 0.149 V. So E_corr = 0.188 − (+1)(0.048) = +0.140 eV.

E_defect − E_perfect = −828.5646 − (−826.0454) = −2.519 eV.

With the second sampling of k the same atoms gave this.

```
   1 F= -.82850455E+03 E0= -.82850455E+03  d E =-.538961E-15
```

There the difference is −828.5045 − (−825.9976) = −2.507 eV. The error bar is √(0.012² + 0.149² + 0.006²), which is rounded to 0.15 eV.

Against the pure elements, with E_F = 0, E_f = −2.519 + (0.140) + (−5.676) − (−2.857) + (+1)(2.064) = −3.13 ± 0.15 eV. It becomes −3.13 + (0.06) − (−2.10) = −0.98 eV when O-rich and −3.13 + (−0.27) − (−2.26) = −1.14 eV when O-poor.

##### Charge 0

VASP printed this energy after each step of the relaxation, in eV, and then these last iterations.

```
   1 F= -.82255182E+03 E0= -.82255182E+03  d E =-.239460E-07  mag=     1.0000
   1 F= -.82229338E+03 E0= -.82229337E+03  d E =-.822293E+03  mag=     0.9997
   2 F= -.82288905E+03 E0= -.82288905E+03  d E =-.822889E+03  mag=     1.0000
   3 F= -.82052986E+03 E0= -.82052986E+03  d E =-.820530E+03  mag=     1.0000
   4 F= -.82312068E+03 E0= -.82312068E+03  d E =-.823121E+03  mag=     1.0000
   5 F= -.82219151E+03 E0= -.82219151E+03  d E =-.822192E+03  mag=     1.0000
   6 F= -.82324388E+03 E0= -.82324387E+03  d E =-.823244E+03  mag=     0.9999
   7 F= -.82232390E+03 E0= -.82232390E+03  d E =-.822324E+03  mag=     1.0000
   8 F= -.82327006E+03 E0= -.82327006E+03  d E =-.823270E+03  mag=     0.9999
   9 F= -.82273553E+03 E0= -.82273553E+03  d E =-.822736E+03  mag=     1.0000
  10 F= -.82329267E+03 E0= -.82329267E+03  d E =-.823293E+03  mag=     1.0000
  11 F= -.82301073E+03 E0= -.82301073E+03  d E =-.823011E+03  mag=     1.0000
  12 F= -.82332247E+03 E0= -.82332247E+03  d E =-.823322E+03  mag=     1.0000
  13 F= -.82310271E+03 E0= -.82310271E+03  d E =-.823103E+03  mag=     1.0000
  14 F= -.82335147E+03 E0= -.82335147E+03  d E =-.823351E+03  mag=     1.0000
  15 F= -.82322978E+03 E0= -.82322978E+03  d E =-.823230E+03  mag=     1.0000
  16 F= -.82335640E+03 E0= -.82335640E+03  d E =-.823356E+03  mag=     1.0000
  17 F= -.82324421E+03 E0= -.82324421E+03  d E =-.823244E+03  mag=     1.0000
  18 F= -.82337846E+03 E0= -.82337846E+03  d E =-.823378E+03  mag=     1.0000
  19 F= -.82319950E+03 E0= -.82319950E+03  d E =-.823200E+03  mag=     1.0000
  20 F= -.82338619E+03 E0= -.82338619E+03  d E =-.823386E+03  mag=     1.0000
  21 F= -.82332397E+03 E0= -.82332397E+03  d E =-.823324E+03  mag=     1.0000
  22 F= -.82339536E+03 E0= -.82339536E+03  d E =-.823395E+03  mag=     1.0000
  23 F= -.82337473E+03 E0= -.82337473E+03  d E =-.823375E+03  mag=     1.0000
  24 F= -.82340015E+03 E0= -.82340015E+03  d E =-.823400E+03  mag=     1.0000
  25 F= -.82335266E+03 E0= -.82335266E+03  d E =-.823353E+03  mag=     1.0000
  26 F= -.82339853E+03 E0= -.82339853E+03  d E =-.823399E+03  mag=     1.0000
  27 F= -.82336798E+03 E0= -.82336798E+03  d E =-.823368E+03  mag=     1.0000
  28 F= -.82340818E+03 E0= -.82340818E+03  d E =-.823408E+03  mag=     1.0000
  29 F= -.82335734E+03 E0= -.82335734E+03  d E =-.823357E+03  mag=     1.0000
  30 F= -.82340942E+03 E0= -.82340942E+03  d E =-.823409E+03  mag=     1.0000
  31 F= -.82336440E+03 E0= -.82336440E+03  d E =-.823364E+03  mag=     1.0000
  32 F= -.82341371E+03 E0= -.82341371E+03  d E =-.823414E+03  mag=     1.0000
  33 F= -.82338312E+03 E0= -.82338312E+03  d E =-.823383E+03  mag=     1.0000
  34 F= -.82341579E+03 E0= -.82341579E+03  d E =-.823416E+03  mag=     1.0000
  35 F= -.82338787E+03 E0= -.82338787E+03  d E =-.823388E+03  mag=     1.0000
  36 F= -.82342444E+03 E0= -.82342444E+03  d E =-.823424E+03  mag=     1.0000
  37 F= -.82339117E+03 E0= -.82339117E+03  d E =-.823391E+03  mag=     1.0000
  38 F= -.82342913E+03 E0= -.82342913E+03  d E =-.823429E+03  mag=     1.0000
  39 F= -.82339874E+03 E0= -.82339874E+03  d E =-.823399E+03  mag=     1.0000
  40 F= -.82343354E+03 E0= -.82343354E+03  d E =-.823434E+03  mag=     1.0000
  41 F= -.82342588E+03 E0= -.82342588E+03  d E =-.823426E+03  mag=     1.0000
  42 F= -.82341911E+03 E0= -.82341911E+03  d E =-.823419E+03  mag=     1.0000
  43 F= -.82339453E+03 E0= -.82339453E+03  d E =-.823395E+03  mag=     1.0000
  44 F= -.82343930E+03 E0= -.82343930E+03  d E =-.823439E+03  mag=     1.0000
  45 F= -.82342245E+03 E0= -.82342245E+03  d E =-.823422E+03  mag=     1.0000
  46 F= -.82341767E+03 E0= -.82341767E+03  d E =-.823418E+03  mag=     1.0000
  47 F= -.82335996E+03 E0= -.82335996E+03  d E =-.823360E+03  mag=     1.0000
   1 F= -.82341824E+03 E0= -.82341824E+03  d E =-.303941E-07  mag=     1.0000
   1 F= -.82343954E+03 E0= -.82343954E+03  d E =-.867271E-07  mag=     1.0000

       N       E                     dE             d eps       ncg     rms          rms(c)
DAV:   1    -0.823439528488E+03   -0.82344E+03   -0.39633E-04   656   0.487E-02    0.267E-02
DAV:   2    -0.823439538503E+03   -0.10015E-04   -0.90459E-05   640   0.343E-02    0.274E-02
DAV:   3    -0.823439541005E+03   -0.25013E-05   -0.36158E-05   616   0.194E-02
   1 F= -.82343954E+03 E0= -.82343954E+03  d E =-.867271E-07  mag=     1.0000

  free  energy   TOTEN  =      -823.43954100 eV
  energy  without entropy=     -823.43954092  energy(sigma->0) =     -823.43954096
```

It started from PET-MAD's structure, with the bonds round one or two ions bent to hold the extra charge, slightly shaken. In 50 steps F fell by 0.89 eV, E0 ended at −823.4395 eV, and the largest force ended at 0.341 eV/Å. The cell's moment is 1.00 μB. The relaxation and the second sampling of k took 102 min of wall time on 16 CPU cores.

Its atoms are N 1 to 12, O 13 to 59, F 60, Ag 61 to 69 and In 70 to 78. These are the relaxed atoms nearest to the defect, and any others that moved far or hold much spin, with the moments that VASP found in their spheres.

| Atom | From the defect (Å) | Offset x, y, z (Å) | Moved (Å) | Moment (μB) |
|---|---|---|---|---|
| F60 (the defect's) | 0.00 | 0.00 0.00 0.00 | 0.07 | 0.00 |
| In77 | 2.09 | 0.08 2.09 −0.07 | 0.10 | 0.03 |
| In78 | 2.30 | −1.77 −1.41 −0.44 | 0.16 | 0.04 |
| In72 | 2.32 | 1.79 −1.43 −0.35 | 0.18 | 0.05 |
| O32 | 2.60 | 0.00 −2.52 −0.65 | 0.07 | 0.01 |
| O13 | 2.67 | 0.26 0.97 2.47 | 0.14 | 0.00 |
| O56 | 2.78 | −1.53 1.44 −1.82 | 0.18 | 0.01 |
| O18 | 2.92 | 1.46 −0.60 −2.46 | 0.22 | 0.00 |
| O25 | 2.96 | 1.70 1.52 −1.89 | 0.11 | 0.01 |
| O21 | 3.09 | 1.58 −1.88 1.89 | 0.06 | 0.02 |
| N12 | 3.10 | −1.33 0.57 −2.74 | 0.06 | 0.05 |
| O49 | 3.13 | −1.69 −0.63 −2.56 | 0.04 | 0.01 |
| O52 | 3.16 | −1.79 −1.85 1.83 | 0.13 | 0.01 |
| N4 | 3.37 | 1.93 0.55 −2.70 | 0.13 | 0.03 |
| O19 | 4.71 | −0.34 2.38 4.05 | 0.30 | 0.00 |
| O33 | 4.95 | 0.15 −2.12 −4.47 | 0.30 | 0.00 |
| O44 | 5.11 | −0.25 −3.91 −3.28 | 0.32 | 0.00 |
| O28 | 6.21 | 1.86 4.83 −3.43 | 0.33 | 0.00 |

VASP's levels round the last filled one were these, in eV.

```
 spin component 1
 k-point     1 :       0.1880    0.2700    0.1670
  band No.  band energies     occupation
    278       2.7343      1.00000
    279       2.7712      1.00000
    280       2.8480      1.00000
    281       2.8940      1.00000
    282       2.9491      1.00000
    283       4.8872      1.00000
    284       5.1190      0.00000
    285       5.2494      0.00000
    286       5.2800      0.00000
    287       5.4156      0.00000
    288       5.4682      0.00000
    289       5.6328      0.00000
 spin component 2
 k-point     1 :       0.1880    0.2700    0.1670
  band No.  band energies     occupation
    277       2.6988      1.00000
    278       2.7403      1.00000
    279       2.7771      1.00000
    280       2.8545      1.00000
    281       2.9004      1.00000
    282       2.9561      1.00000
    283       5.0244      0.00000
    284       5.3013      0.00000
    285       5.3632      0.00000
    286       5.4841      0.00000
    287       5.4995      0.00000
    288       5.5546      0.00000
```

The mean potential at the atoms differs from the perfect cell's so that −0.024 eV is added to each, and the perfect cell's highest filled level, 2.947 eV, is taken away. The shares are from VASP's projections on the atoms.

| Spin | Band | Level (eV) | Filling | Atoms spanned | Largest shares |
|---|---|---|---|---|---|
| up | 283 | 1.92 | 1.00 | 33.3 | N11 7%, In72 6%, In78 6% |
| up | 284 | 2.15 | 0.00 | 17 | N12 14%, N11 13%, O46 6% |
| down | 282 | −0.02 | 1.00 | 11.6 | Ag61 22%, Ag62 10%, Ag67 9% |
| down | 283 | 2.05 | 0.00 | 40.3 | In72 6%, In78 6%, In77 4% |

The orbital that holds the electron, or part of it, spans 33.3 atoms and lies near the conduction band's edge, so the electron has gone to the band. From this start the defect doesn't localise that carrier, so this isn't counted as a charge state of its own. The carrier is taken as free, which leaves out any weaker binding.

##### Its transition levels

Only charge +1 counts as a state of its own, so no level is found.

#### The Zr-on-In substitute, on site In1

##### Charge +1

VASP printed this energy after each step of the relaxation, in eV, and then these last iterations.

```
   1 F= -.83502499E+03 E0= -.83502499E+03  d E =-.876614E-17
   1 F= -.83433660E+03 E0= -.83433660E+03  d E =-.834337E+03
   2 F= -.83496033E+03 E0= -.83496033E+03  d E =-.834960E+03
   3 F= -.83529499E+03 E0= -.83529499E+03  d E =-.835295E+03
   4 F= -.83563853E+03 E0= -.83563853E+03  d E =-.835639E+03
   5 F= -.83493803E+03 E0= -.83493803E+03  d E =-.834938E+03
   6 F= -.83563810E+03 E0= -.83563810E+03  d E =-.835638E+03
   7 F= -.83500577E+03 E0= -.83500577E+03  d E =-.835006E+03
   8 F= -.83576062E+03 E0= -.83576062E+03  d E =-.835761E+03
   9 F= -.83569464E+03 E0= -.83569464E+03  d E =-.835695E+03
  10 F= -.83584626E+03 E0= -.83584626E+03  d E =-.835846E+03
  11 F= -.83573590E+03 E0= -.83573590E+03  d E =-.835736E+03
  12 F= -.83587141E+03 E0= -.83587141E+03  d E =-.835871E+03
  13 F= -.83554781E+03 E0= -.83554781E+03  d E =-.835548E+03
  14 F= -.83587975E+03 E0= -.83587975E+03  d E =-.835880E+03
  15 F= -.83568855E+03 E0= -.83568855E+03  d E =-.835689E+03
  16 F= -.83588050E+03 E0= -.83588050E+03  d E =-.835881E+03
  17 F= -.83579899E+03 E0= -.83579899E+03  d E =-.835799E+03
  18 F= -.83590406E+03 E0= -.83590406E+03  d E =-.835904E+03
  19 F= -.83574335E+03 E0= -.83574335E+03  d E =-.835743E+03
  20 F= -.83592393E+03 E0= -.83592393E+03  d E =-.835924E+03
  21 F= -.83582829E+03 E0= -.83582829E+03  d E =-.835828E+03
  22 F= -.83592880E+03 E0= -.83592880E+03  d E =-.835929E+03
  23 F= -.83582351E+03 E0= -.83582351E+03  d E =-.835824E+03
  24 F= -.83593158E+03 E0= -.83593158E+03  d E =-.835932E+03
  25 F= -.83584388E+03 E0= -.83584388E+03  d E =-.835844E+03
  26 F= -.83593724E+03 E0= -.83593724E+03  d E =-.835937E+03
  27 F= -.83589233E+03 E0= -.83589233E+03  d E =-.835892E+03
  28 F= -.83593975E+03 E0= -.83593975E+03  d E =-.835940E+03
  29 F= -.83590564E+03 E0= -.83590564E+03  d E =-.835906E+03
  30 F= -.83594257E+03 E0= -.83594257E+03  d E =-.835943E+03
  31 F= -.83590409E+03 E0= -.83590409E+03  d E =-.835904E+03
  32 F= -.83593393E+03 E0= -.83593393E+03  d E =-.835934E+03
  33 F= -.83591227E+03 E0= -.83591227E+03  d E =-.835912E+03
   1 F= -.83593389E+03 E0= -.83593389E+03  d E =-.477853E-42

       N       E                     dE             d eps       ncg     rms          rms(c)
...
DAV:   4    -0.835934409547E+03    0.34197E-01   -0.70647E-01   912   0.306E+00    0.165E+00
DAV:   5    -0.835933473046E+03    0.93650E-03   -0.18030E-01   848   0.122E+00    0.808E-01
DAV:   6    -0.835934451044E+03   -0.97800E-03   -0.35809E-02   648   0.579E-01    0.411E-01
DAV:   7    -0.835934203366E+03    0.24768E-03   -0.10666E-02   768   0.367E-01    0.315E-01
DAV:   8    -0.835933949932E+03    0.25343E-03   -0.24476E-03   808   0.232E-01    0.112E-01
DAV:   9    -0.835933890692E+03    0.59240E-04   -0.65361E-04   480   0.820E-02
   1 F= -.83593389E+03 E0= -.83593389E+03  d E =-.477853E-42

  free  energy   TOTEN  =      -835.93389069 eV
  energy  without entropy=     -835.93389069  energy(sigma->0) =     -835.93389069
```

At this charge every ion could keep its nominal one. It started from the perfect crystal's positions, slightly shaken. In 35 steps F fell by 0.91 eV, E0 ended at −835.9339 eV, and the largest force ended at 0.333 eV/Å. Its electrons are even in number, and this run had no unpaired spins. The relaxation and the second sampling of k took 27 min of wall time on 16 CPU cores.

Its atoms are N 1 to 12, O 13 to 60, Zr 61, Ag 62 to 70 and In 71 to 78. These are the relaxed atoms nearest to the defect, and any others that moved far.

| Atom | From the defect (Å) | Offset x, y, z (Å) | Moved (Å) |
|---|---|---|---|
| Zr61 (the defect's) | 0.00 | 0.00 0.00 0.00 | 0.07 |
| O48 | 1.98 | 0.02 1.98 0.00 | 0.09 |
| O42 | 1.99 | −1.65 −0.95 −0.58 | 0.13 |
| O58 | 1.99 | 1.65 −0.95 −0.58 | 0.16 |
| O55 | 2.24 | −0.03 −1.71 1.45 | 0.05 |
| O60 | 2.38 | −0.09 0.27 −2.36 | 0.20 |
| O27 | 2.44 | 1.50 0.53 1.86 | 0.25 |
| O59 | 2.53 | −1.59 0.54 1.89 | 0.12 |
| In77 | 3.32 | 1.68 −2.72 0.90 | 0.20 |
| In75 | 3.33 | −1.72 −2.73 0.79 | 0.09 |
| N3 | 3.35 | 1.27 1.39 2.77 | 0.12 |
| O57 | 3.38 | −0.05 −3.16 −1.20 | 0.09 |
| In74 | 3.41 | −3.41 0.01 −0.02 | 0.07 |
| In71 | 3.42 | 3.42 0.00 −0.08 | 0.02 |

VASP's levels round the last filled one were these, in eV.

```
 k-point     1 :       0.1880    0.2700    0.1670
  band No.  band energies     occupation
    276       2.6467      2.00000
    277       2.6974      2.00000
    278       2.7682      2.00000
    279       2.8364      2.00000
    280       2.9076      2.00000
    281       3.0046      2.00000
    282       5.0961      0.00000
    283       5.1967      0.00000
    284       5.2716      0.00000
    285       5.4282      0.00000
    286       5.4642      0.00000
    287       5.5309      0.00000
```

The mean potential at the atoms differs from the perfect cell's so that 0.000 eV is added to each, and the perfect cell's highest filled level, 2.947 eV, is taken away. The shares are from VASP's projections on the atoms.

| Band | Level (eV) | Filling | Atoms spanned | Largest shares |
|---|---|---|---|---|
| 281 | 0.06 | 1.00 | 4.3 | Ag62 46%, O35 10%, Ag66 5% |
| 282 | 2.15 | 0.00 | 17 | N11 16%, N3 12%, O21 7% |

VASP's potentials at the atoms were these, in eV.

```
       1 -74.4127       2 -74.2747       3 -75.2145       4 -74.8870       5 -74.3323
       6 -74.2783       7 -74.9758       8 -74.9216       9 -74.5474      10 -74.3793
      11 -75.1980      12 -74.8189      13 -76.3311      14 -74.5188      15 -76.8989
      16 -74.5223      17 -76.4813      18 -76.8876      19 -76.4419      20 -76.2950
      21 -77.2249      22 -77.2386      23 -74.9160      24 -76.4183      25 -76.8472
      26 -74.8947      27 -77.0706      28 -76.4199      29 -76.2124      30 -74.3792
      31 -76.9170      32 -74.4720      33 -76.4020      34 -76.9456      35 -76.3691
      36 -76.3097      37 -77.2744      38 -77.0308      39 -74.8236      40 -76.2845
      41 -76.8954      42 -74.9139      43 -76.9307      44 -76.3953      45 -76.2155
      46 -74.4293      47 -76.8360      48 -74.6136      49 -76.5991      50 -76.8061
      51 -76.3651      52 -76.3949      53 -76.9835      54 -77.2014      55 -74.8734
      56 -76.5507      57 -76.7793      58 -74.8718      59 -77.1585      60 -76.5715
      61 -85.3697      62 -77.9182      63 -78.1029      64 -78.2334      65 -77.9226
      66 -78.1003      67 -78.2462      68 -77.9833      69 -78.0444      70 -78.0685
      71-102.2015      72-102.1248      73-102.0157      74-102.1743      75-102.1482
      76-102.0729      77-102.2218      78-101.9091
```

The point-charge model gives +0.188 eV for the images. Beyond 5.08 Å the 34 far atoms' potentials differ from the model's by +0.021 V, with a scatter of 0.057 V. So E_corr = 0.188 − (+1)(0.021) = +0.167 eV.

E_defect − E_perfect = −835.9339 − (−826.0454) = −9.889 eV.

With the second sampling of k the same atoms gave this.

```
   1 F= -.83589173E+03 E0= -.83589173E+03  d E =-.300632E-11
```

There the difference is −835.8917 − (−825.9976) = −9.894 eV. The error bar is √(0.006² + 0.057² + 0.015²), which is rounded to 0.06 eV.

Against the pure elements, with E_F = 0, E_f = −9.889 + (0.167) + (−22.216) − (−22.533) + (+1)(2.064) = −7.34 ± 0.06 eV. It becomes −7.34 + (−4.80) − (−11.74) = −0.40 eV when O-rich and −7.34 + (−4.30) − (−11.07) = −0.57 eV when O-poor.

##### Charge 0

VASP printed this energy after each step of the relaxation, in eV, and then these last iterations.

```
   1 F= -.82978510E+03 E0= -.82978505E+03  d E =-.107611E-03  mag=     1.0004
   1 F= -.83032020E+03 E0= -.83032020E+03  d E =-.830320E+03  mag=     1.0000
   2 F= -.82875695E+03 E0= -.82875695E+03  d E =-.828757E+03  mag=     1.0000
   3 F= -.83069057E+03 E0= -.83069057E+03  d E =-.830691E+03  mag=     1.0000
   4 F= -.82964532E+03 E0= -.82964532E+03  d E =-.829645E+03  mag=     1.0000
   5 F= -.83078994E+03 E0= -.83078994E+03  d E =-.830790E+03  mag=     1.0000
   6 F= -.83052668E+03 E0= -.83052668E+03  d E =-.830527E+03  mag=     1.0000
   7 F= -.83088763E+03 E0= -.83088763E+03  d E =-.830888E+03  mag=     1.0000
   8 F= -.83052228E+03 E0= -.83052228E+03  d E =-.830522E+03  mag=     1.0000
   9 F= -.83098001E+03 E0= -.83098001E+03  d E =-.830980E+03  mag=     1.0000
  10 F= -.83108706E+03 E0= -.83108706E+03  d E =-.831087E+03  mag=     1.1964
  11 F= -.83047784E+03 E0= -.83047784E+03  d E =-.830478E+03  mag=     0.9997
  12 F= -.83115394E+03 E0= -.83115394E+03  d E =-.831154E+03  mag=     1.0007
  13 F= -.83056935E+03 E0= -.83056935E+03  d E =-.830569E+03  mag=     1.0033
  14 F= -.83118042E+03 E0= -.83118042E+03  d E =-.831180E+03  mag=     1.0010
  15 F= -.83115432E+03 E0= -.83115432E+03  d E =-.831154E+03  mag=     0.9995
  16 F= -.83122539E+03 E0= -.83122539E+03  d E =-.831225E+03  mag=     0.9996
  17 F= -.83101419E+03 E0= -.83101419E+03  d E =-.831014E+03  mag=     1.0014
  18 F= -.83121932E+03 E0= -.83121932E+03  d E =-.831219E+03  mag=     0.9996
  19 F= -.83110552E+03 E0= -.83110552E+03  d E =-.831106E+03  mag=     0.9998
  20 F= -.83124304E+03 E0= -.83124304E+03  d E =-.831243E+03  mag=     0.9999
  21 F= -.83115232E+03 E0= -.83115232E+03  d E =-.831152E+03  mag=     0.9993
  22 F= -.83125202E+03 E0= -.83125202E+03  d E =-.831252E+03  mag=     1.0004
  23 F= -.83118322E+03 E0= -.83118322E+03  d E =-.831183E+03  mag=     1.0001
  24 F= -.83125695E+03 E0= -.83125695E+03  d E =-.831257E+03  mag=     1.0001
  25 F= -.83115878E+03 E0= -.83115878E+03  d E =-.831159E+03  mag=     1.0005
  26 F= -.83126484E+03 E0= -.83126484E+03  d E =-.831265E+03  mag=     0.9999
  27 F= -.83118976E+03 E0= -.83118976E+03  d E =-.831190E+03  mag=     1.0000
  28 F= -.83126742E+03 E0= -.83126742E+03  d E =-.831267E+03  mag=     1.0002
  29 F= -.83123004E+03 E0= -.83123004E+03  d E =-.831230E+03  mag=     0.9997
  30 F= -.83126622E+03 E0= -.83126622E+03  d E =-.831266E+03  mag=     0.9997
  31 F= -.83123312E+03 E0= -.83123312E+03  d E =-.831233E+03  mag=     1.0001
  32 F= -.83127227E+03 E0= -.83127227E+03  d E =-.831272E+03  mag=     0.9998
  33 F= -.83123973E+03 E0= -.83123973E+03  d E =-.831240E+03  mag=     0.9997
  34 F= -.83127214E+03 E0= -.83127214E+03  d E =-.831272E+03  mag=     1.0000
  35 F= -.83125150E+03 E0= -.83125150E+03  d E =-.831252E+03  mag=     1.0000
   1 F= -.83127222E+03 E0= -.83127222E+03  d E =-.343664E-45  mag=     1.0000

       N       E                     dE             d eps       ncg     rms          rms(c)
...
DAV:   3    -0.831287582050E+03    0.27154E+00   -0.58283E-01  1680   0.359E+00    0.332E+00
DAV:   4    -0.831270002525E+03    0.17580E-01   -0.51289E-01  1824   0.280E+00    0.127E+00
DAV:   5    -0.831272215269E+03   -0.22127E-02   -0.13619E-01  1768   0.111E+00    0.678E-01
DAV:   6    -0.831272925532E+03   -0.71026E-03   -0.21927E-02  1408   0.478E-01    0.325E-01
DAV:   7    -0.831272342876E+03    0.58266E-03   -0.49047E-03  1616   0.321E-01    0.288E-01
DAV:   8    -0.831272215149E+03    0.12773E-03   -0.14822E-03  1392   0.136E-01
   1 F= -.83127222E+03 E0= -.83127222E+03  d E =-.343664E-45  mag=     1.0000

  free  energy   TOTEN  =      -831.27221515 eV
  energy  without entropy=     -831.27221515  energy(sigma->0) =     -831.27221515
```

It has 1 electron more than the nominal charges would give. It started from PET-MAD's structure, with the bonds round one or two ions bent to hold the extra charge, slightly shaken. In 37 steps F fell by 1.49 eV, E0 ended at −831.2722 eV, and the largest force ended at 0.187 eV/Å. The cell's moment is 1.00 μB. The relaxation and the second sampling of k took 66 min of wall time on 16 CPU cores.

Its atoms are N 1 to 12, O 13 to 60, Zr 61, Ag 62 to 70 and In 71 to 78. These are the relaxed atoms nearest to the defect, and any others that moved far or hold much spin, with the moments that VASP found in their spheres.

| Atom | From the defect (Å) | Offset x, y, z (Å) | Moved (Å) | Moment (μB) |
|---|---|---|---|---|
| Zr61 (the defect's) | 0.00 | 0.00 0.00 0.00 | 0.07 | 0.00 |
| O48 | 1.98 | −0.03 1.98 −0.03 | 0.13 | 0.00 |
| O58 | 2.00 | 1.63 −1.01 −0.59 | 0.12 | 0.00 |
| O42 | 2.03 | −1.69 −0.94 −0.59 | 0.13 | 0.00 |
| O55 | 2.27 | −0.11 −1.76 1.43 | 0.07 | 0.00 |
| O27 | 2.27 | 1.47 0.42 1.67 | 0.38 | 0.07 |
| O60 | 2.38 | −0.08 0.27 −2.37 | 0.18 | 0.00 |
| O59 | 2.53 | −1.66 0.51 1.83 | 0.17 | 0.00 |
| N3 | 3.13 | 1.08 1.34 2.61 | 0.34 | 0.36 |
| In77 | 3.31 | 1.63 −2.74 0.90 | 0.19 | 0.00 |
| In71 | 3.34 | 3.33 −0.01 0.13 | 0.20 | 0.01 |
| In75 | 3.34 | −1.78 −2.74 0.71 | 0.05 | 0.00 |
| O57 | 3.42 | −0.12 −3.18 −1.25 | 0.10 | 0.00 |
| In74 | 3.47 | −3.47 −0.01 −0.04 | 0.08 | 0.00 |
| O37 | 3.97 | 1.68 2.51 2.57 | 0.18 | 0.16 |
| O22 | 3.99 | 0.87 0.83 3.81 | 0.24 | 0.14 |

VASP's levels round the last filled one were these, in eV.

```
 spin component 1
 k-point     1 :       0.1880    0.2700    0.1670
  band No.  band energies     occupation
    277       2.6991      1.00000
    278       2.7542      1.00000
    279       2.7905      1.00000
    280       2.8689      1.00000
    281       2.9180      1.00000
    282       3.8168      1.00000
    283       5.1029      0.00000
    284       5.2368      0.00000
    285       5.3566      0.00000
    286       5.4135      0.00000
    287       5.4794      0.00000
    288       5.6767      0.00000
 spin component 2
 k-point     1 :       0.1880    0.2700    0.1670
  band No.  band energies     occupation
    276       2.6389      1.00000
    277       2.7105      1.00000
    278       2.7584      1.00000
    279       2.8068      1.00000
    280       2.8807      1.00000
    281       2.9311      1.00000
    282       5.0930      0.00000
    283       5.1376      0.00000
    284       5.3491      0.00000
    285       5.3895      0.00000
    286       5.4819      0.00000
    287       5.6506      0.00000
```

The mean potential at the atoms differs from the perfect cell's so that −0.056 eV is added to each, and the perfect cell's highest filled level, 2.947 eV, is taken away. The shares are from VASP's projections on the atoms.

| Spin | Band | Level (eV) | Filling | Atoms spanned | Largest shares |
|---|---|---|---|---|---|
| up | 282 | 0.81 | 1.00 | 5.2 | N3 31%, O22 21%, O37 20% |
| up | 283 | 2.10 | 0.00 | 6.8 | N11 32%, O21 13%, O54 13% |
| down | 281 | −0.07 | 1.00 | 13.4 | Ag68 15%, Ag69 14%, Ag62 12% |
| down | 282 | 2.09 | 0.00 | 14.4 | N11 21%, O21 9%, O54 9% |

E_defect − E_perfect = −831.2722 − (−826.0454) = −5.227 eV.

With the second sampling of k the same atoms gave this.

```
   1 F= -.83122964E+03 E0= -.83122964E+03  d E =-.539678E-26  mag=     1.0000
```

There the difference is −831.2296 − (−825.9976) = −5.232 eV. The error bar is √(0.005² + 0.006²), which is rounded to 0.01 eV.

Against the pure elements, with E_F = 0, E_f = −5.227 + (−22.216) − (−22.533) = −4.91 ± 0.01 eV. It becomes −4.91 + (−4.80) − (−11.74) = 2.03 eV when O-rich and −4.91 + (−4.30) − (−11.07) = 1.86 eV when O-poor.

##### Charge −1

VASP printed this energy after each step of the relaxation, in eV, and then these last iterations.

```
   1 F= -.82602530E+03 E0= -.82602530E+03  d E =-.927374E-06
   1 F= -.82577488E+03 E0= -.82577488E+03  d E =-.825775E+03
   2 F= -.82629934E+03 E0= -.82629934E+03  d E =-.826299E+03
   3 F= -.82599239E+03 E0= -.82599239E+03  d E =-.825992E+03
   4 F= -.82644616E+03 E0= -.82644616E+03  d E =-.826446E+03
   5 F= -.82496475E+03 E0= -.82496475E+03  d E =-.824965E+03
   6 F= -.82634485E+03 E0= -.82634485E+03  d E =-.826345E+03
   7 F= -.82659789E+03 E0= -.82659789E+03  d E =-.826598E+03
   8 F= -.82667959E+03 E0= -.82667959E+03  d E =-.826680E+03
   9 F= -.82550867E+03 E0= -.82550867E+03  d E =-.825509E+03
  10 F= -.82663281E+03 E0= -.82663281E+03  d E =-.826633E+03
  11 F= -.82673695E+03 E0= -.82673695E+03  d E =-.826737E+03
  12 F= -.82678954E+03 E0= -.82678954E+03  d E =-.826790E+03
  13 F= -.82674187E+03 E0= -.82674187E+03  d E =-.826742E+03
  14 F= -.82680732E+03 E0= -.82680732E+03  d E =-.826807E+03
  15 F= -.82682746E+03 E0= -.82682746E+03  d E =-.826827E+03
  16 F= -.82684788E+03 E0= -.82684788E+03  d E =-.826848E+03
  17 F= -.82685249E+03 E0= -.82685249E+03  d E =-.826852E+03
  18 F= -.82679540E+03 E0= -.82679540E+03  d E =-.826795E+03
  19 F= -.82692677E+03 E0= -.82692677E+03  d E =-.826927E+03
  20 F= -.82681308E+03 E0= -.82681308E+03  d E =-.826813E+03
  21 F= -.82697339E+03 E0= -.82697339E+03  d E =-.826973E+03
  22 F= -.82701667E+03 E0= -.82701667E+03  d E =-.827017E+03
  23 F= -.82684082E+03 E0= -.82684082E+03  d E =-.826841E+03
  24 F= -.82701210E+03 E0= -.82701210E+03  d E =-.827012E+03
  25 F= -.82686318E+03 E0= -.82686318E+03  d E =-.826863E+03
  26 F= -.82704003E+03 E0= -.82704003E+03  d E =-.827040E+03
  27 F= -.82704915E+03 E0= -.82704915E+03  d E =-.827049E+03
  28 F= -.82695053E+03 E0= -.82695053E+03  d E =-.826951E+03
  29 F= -.82706110E+03 E0= -.82706110E+03  d E =-.827061E+03
  30 F= -.82698115E+03 E0= -.82698115E+03  d E =-.826981E+03
  31 F= -.82706660E+03 E0= -.82706660E+03  d E =-.827067E+03
  32 F= -.82702616E+03 E0= -.82702616E+03  d E =-.827026E+03
  33 F= -.82707939E+03 E0= -.82707939E+03  d E =-.827079E+03
  34 F= -.82705681E+03 E0= -.82705681E+03  d E =-.827057E+03
  35 F= -.82708813E+03 E0= -.82708813E+03  d E =-.827088E+03
  36 F= -.82707991E+03 E0= -.82707991E+03  d E =-.827080E+03
  37 F= -.82706604E+03 E0= -.82706604E+03  d E =-.827066E+03
  38 F= -.82701874E+03 E0= -.82701874E+03  d E =-.827019E+03
  39 F= -.82708812E+03 E0= -.82708812E+03  d E =-.827088E+03
  40 F= -.82703036E+03 E0= -.82703036E+03  d E =-.827030E+03
  41 F= -.82709260E+03 E0= -.82709260E+03  d E =-.827093E+03
  42 F= -.82705447E+03 E0= -.82705447E+03  d E =-.827054E+03
   1 F= -.82709297E+03 E0= -.82709297E+03  d E =-.152544E-37

       N       E                     dE             d eps       ncg     rms          rms(c)
DAV:   1    -0.827092964870E+03   -0.82709E+03   -0.21706E-04   320   0.435E-02    0.997E-03
DAV:   2    -0.827092970867E+03   -0.59969E-05   -0.65117E-05   320   0.289E-02    0.118E-02
DAV:   3    -0.827092973385E+03   -0.25180E-05   -0.27636E-05   320   0.166E-02
   1 F= -.82709297E+03 E0= -.82709297E+03  d E =-.152544E-37

  free  energy   TOTEN  =      -827.09297338 eV
  energy  without entropy=     -827.09297338  energy(sigma->0) =     -827.09297338
```

It has 2 electrons more than the nominal charges would give. It started from the neutral state's atoms. In 44 steps F fell by 1.07 eV, E0 ended at −827.0930 eV, and the largest force ended at 0.267 eV/Å. Its electrons are even in number, and this run had no unpaired spins. The relaxation and the second sampling of k took 67 min of wall time on 16 CPU cores.

Its atoms are N 1 to 12, O 13 to 60, Zr 61, Ag 62 to 70 and In 71 to 78. These are the relaxed atoms nearest to the defect, and any others that moved far.

| Atom | From the defect (Å) | Offset x, y, z (Å) | Moved (Å) |
|---|---|---|---|
| Zr61 (the defect's) | 0.00 | 0.00 0.00 0.00 | 0.18 |
| O48 | 1.97 | −0.06 1.97 −0.14 | 0.14 |
| O58 | 2.01 | 1.62 −1.05 −0.58 | 0.20 |
| O42 | 2.03 | −1.70 −0.93 −0.60 | 0.22 |
| O27 | 2.21 | 1.42 0.37 1.66 | 0.33 |
| O55 | 2.31 | −0.17 −1.82 1.42 | 0.11 |
| O60 | 2.41 | −0.06 0.21 −2.40 | 0.29 |
| O59 | 2.56 | −1.79 0.54 1.75 | 0.15 |
| N3 | 3.02 | 0.82 1.46 2.51 | 0.48 |
| In71 | 3.28 | 3.27 0.00 0.29 | 0.45 |
| In77 | 3.34 | 1.60 −2.77 0.97 | 0.35 |
| In75 | 3.35 | −1.83 −2.74 0.63 | 0.02 |
| N9 | 3.49 | 0.36 1.00 −3.32 | 0.23 |
| O57 | 3.50 | −0.34 −3.14 −1.53 | 0.32 |
| O37 | 3.94 | 1.76 2.49 2.50 | 0.31 |
| O44 | 4.31 | −3.43 0.05 −2.61 | 0.32 |
| Ag63 | 4.52 | 2.61 −0.79 3.60 | 0.46 |
| O47 | 5.01 | 1.10 −3.86 −3.00 | 0.41 |
| Ag67 | 5.79 | −0.16 2.52 5.21 | 0.40 |
| N7 | 5.86 | 4.92 1.57 2.78 | 0.33 |
| Ag70 | 5.93 | 2.68 2.54 4.64 | 1.15 |
| O36 | 6.20 | −0.86 −3.64 −4.95 | 0.55 |
| O38 | 6.25 | 4.65 1.31 3.98 | 0.68 |
| O29 | 6.55 | 0.50 5.54 3.45 | 0.33 |

VASP's levels round the last filled one were these, in eV.

```
 k-point     1 :       0.1880    0.2700    0.1670
  band No.  band energies     occupation
    277       2.6901      2.00000
    278       2.7405      2.00000
    279       2.8059      2.00000
    280       2.8740      2.00000
    281       3.0696      2.00000
    282       3.5966      2.00000
    283       5.0754      0.00000
    284       5.2274      0.00000
    285       5.3443      0.00000
    286       5.4249      0.00000
    287       5.5047      0.00000
    288       5.6603      0.00000
```

The mean potential at the atoms differs from the perfect cell's so that −0.093 eV is added to each, and the perfect cell's highest filled level, 2.947 eV, is taken away. The shares are from VASP's projections on the atoms.

| Band | Level (eV) | Filling | Atoms spanned | Largest shares |
|---|---|---|---|---|
| 282 | 0.56 | 1.00 | 6.9 | N3 24%, O22 21%, O37 15% |
| 283 | 2.03 | 0.00 | 6.8 | N11 32%, O21 13%, O54 13% |

VASP's potentials at the atoms were these, in eV.

```
       1 -74.2946       2 -74.3531       3 -70.5446       4 -75.1189       5 -74.5482
       6 -74.3988       7 -74.9888       8 -74.9550       9 -74.7100      10 -74.5480
      11 -75.2595      12 -74.7556      13 -76.4474      14 -74.4181      15 -77.0855
      16 -74.2184      17 -76.3587      18 -77.1607      19 -76.5570      20 -76.3763
      21 -77.3286      22 -75.3866      23 -74.8950      24 -76.3259      25 -77.0462
      26 -74.7721      27 -75.3499      28 -76.2756      29 -76.2443      30 -74.3522
      31 -76.9107      32 -74.4681      33 -76.5333      34 -76.9233      35 -76.3192
      36 -76.5208      37 -75.3055      38 -77.0570      39 -74.6990      40 -76.4902
      41 -76.8839      42 -74.8287      43 -77.0331      44 -76.6025      45 -76.2874
      46 -74.5266      47 -76.7400      48 -74.4889      49 -76.7399      50 -76.6794
      51 -76.4546      52 -76.4855      53 -77.0769      54 -77.2342      55 -74.8619
      56 -76.6749      57 -76.7260      58 -74.7277      59 -77.2067      60 -76.7370
      61 -85.2598      62 -78.1474      63 -78.1633      64 -78.4041      65 -78.1046
      66 -78.0804      67 -78.3985      68 -78.2113      69 -78.0306      70 -78.0738
      71-102.0745      72-102.1492      73-102.1702      74-102.2604      75-102.0949
      76-101.8342      77-102.3379      78-101.9557
```

The point-charge model gives +0.188 eV for the images. Beyond 5.08 Å the 33 far atoms' potentials differ from the model's by −0.060 V, with a scatter of 0.115 V. So E_corr = 0.188 − (−1)(−0.060) = +0.128 eV.

E_defect − E_perfect = −827.0930 − (−826.0454) = −1.048 eV.

With the second sampling of k the same atoms gave this.

```
   1 F= -.82707265E+03 E0= -.82707265E+03  d E =-.234118E-16
```

There the difference is −827.0726 − (−825.9976) = −1.075 eV. The error bar is √(0.027² + 0.115² + 0.006²), which is rounded to 0.12 eV.

Against the pure elements, with E_F = 0, E_f = −1.048 + (0.128) + (−22.216) − (−22.533) + (−1)(2.064) = −2.67 ± 0.12 eV. It becomes −2.67 + (−4.80) − (−11.74) = 4.27 eV when O-rich and −2.67 + (−4.30) − (−11.07) = 4.10 eV when O-poor.

##### Its transition levels

Its lowest states cross where E_F = (−2.67 − (−7.34))/2 = 2.34 eV, from +1 to −1.

#### The Si-on-N substitute, on site N2

##### Charge +1, with two parallel spins

VASP printed this energy after each step of the relaxation, in eV, and then these last iterations.

```
   1 F= -.83516574E+03 E0= -.83516571E+03  d E =-.582411E-04  mag=     2.0000
   1 F= -.83252620E+03 E0= -.83252620E+03  d E =-.832526E+03  mag=     2.0000
   2 F= -.83509087E+03 E0= -.83509087E+03  d E =-.835091E+03  mag=     2.0000
   3 F= -.83523372E+03 E0= -.83523372E+03  d E =-.835234E+03  mag=     2.0000
   4 F= -.83526517E+03 E0= -.83526517E+03  d E =-.835265E+03  mag=     2.0000
   5 F= -.83484435E+03 E0= -.83484435E+03  d E =-.834844E+03  mag=     2.0000
   6 F= -.83528129E+03 E0= -.83528129E+03  d E =-.835281E+03  mag=     2.0000
   7 F= -.83510696E+03 E0= -.83510696E+03  d E =-.835107E+03  mag=     2.0000
   8 F= -.83530685E+03 E0= -.83530685E+03  d E =-.835307E+03  mag=     2.0000
   9 F= -.83526056E+03 E0= -.83526056E+03  d E =-.835261E+03  mag=     2.0000
  10 F= -.83531257E+03 E0= -.83531257E+03  d E =-.835313E+03  mag=     2.0000
  11 F= -.83526189E+03 E0= -.83526189E+03  d E =-.835262E+03  mag=     2.0000
  12 F= -.83531841E+03 E0= -.83531841E+03  d E =-.835318E+03  mag=     2.0000
  13 F= -.83522966E+03 E0= -.83522966E+03  d E =-.835230E+03  mag=     2.0000
  14 F= -.83531751E+03 E0= -.83531751E+03  d E =-.835318E+03  mag=     2.0000
  15 F= -.83524819E+03 E0= -.83524819E+03  d E =-.835248E+03  mag=     2.0000
  16 F= -.83532529E+03 E0= -.83532529E+03  d E =-.835325E+03  mag=     2.0000
  17 F= -.83522667E+03 E0= -.83522667E+03  d E =-.835227E+03  mag=     2.0000
  18 F= -.83532744E+03 E0= -.83532744E+03  d E =-.835327E+03  mag=     2.0000
  19 F= -.83527927E+03 E0= -.83527927E+03  d E =-.835279E+03  mag=     2.0000
  20 F= -.83531749E+03 E0= -.83531749E+03  d E =-.835317E+03  mag=     2.0000
  21 F= -.83529447E+03 E0= -.83529447E+03  d E =-.835294E+03  mag=     2.0000
  22 F= -.83532799E+03 E0= -.83532799E+03  d E =-.835328E+03  mag=     2.0000
  23 F= -.83526042E+03 E0= -.83526042E+03  d E =-.835260E+03  mag=     2.0000
   1 F= -.83532798E+03 E0= -.83532798E+03  d E =-.113527E-16  mag=     2.0000

       N       E                     dE             d eps       ncg     rms          rms(c)
...
DAV:   6    -0.835328572290E+03    0.36019E-02   -0.13115E-01  1392   0.162E+00    0.103E+00
DAV:   7    -0.835329395209E+03   -0.82292E-03   -0.52027E-02  1400   0.876E-01    0.602E-01
DAV:   8    -0.835328742561E+03    0.65265E-03   -0.10839E-02  1504   0.329E-01    0.490E-01
DAV:   9    -0.835328258523E+03    0.48404E-03   -0.40170E-03  1424   0.206E-01    0.284E-01
DAV:  10    -0.835327992620E+03    0.26590E-03   -0.10009E-03  1128   0.124E-01    0.849E-02
DAV:  11    -0.835327980158E+03    0.12462E-04   -0.10468E-03  1192   0.103E-01
   1 F= -.83532798E+03 E0= -.83532798E+03  d E =-.113527E-16  mag=     2.0000

  free  energy   TOTEN  =      -835.32798016 eV
  energy  without entropy=     -835.32798016  energy(sigma->0) =     -835.32798016
```

It started from the neutral state's atoms. In 25 steps F fell by 0.16 eV, E0 ended at −835.3280 eV, and the largest force ended at 0.316 eV/Å. The cell's moment was held at 2.00 μB. The relaxation and the second sampling of k took 88 min of wall time on 16 CPU cores.

Its atoms are N 1 to 11, O 12 to 59, Si 60, Ag 61 to 69 and In 70 to 78. These are the relaxed atoms nearest to the defect, and any others that moved far or hold much spin, with the moments that VASP found in their spheres.

| Atom | From the defect (Å) | Offset x, y, z (Å) | Moved (Å) | Moment (μB) |
|---|---|---|---|---|
| Si60 (the defect's) | 0.00 | 0.00 0.00 0.00 | 0.54 | −0.01 |
| O12 | 1.59 | 0.94 0.43 −1.21 | 0.35 | 0.06 |
| O51 | 1.61 | −0.04 −1.53 0.49 | 0.70 | 0.18 |
| O18 | 1.62 | 0.06 1.18 1.10 | 0.67 | 0.15 |
| O44 | 1.80 | −1.62 0.14 −0.77 | 0.74 | 0.01 |
| N6 | 2.75 | −2.75 0.14 −0.01 | 0.16 | 0.00 |
| Ag68 | 3.02 | −1.06 2.72 −0.79 | 0.24 | 0.01 |
| O46 | 3.24 | −1.74 −0.75 2.63 | 0.27 | 0.04 |
| Ag62 | 3.25 | 1.93 2.53 −0.65 | 0.31 | 0.03 |
| O50 | 3.37 | −3.10 1.24 0.45 | 0.14 | 0.01 |
| Ag63 | 3.39 | 1.49 −2.77 1.25 | 0.53 | 0.28 |
| O19 | 3.41 | 3.30 −0.72 0.45 | 0.14 | 0.00 |
| Ag69 | 3.42 | −1.93 −2.63 1.02 | 0.45 | 0.20 |
| O14 | 3.42 | 1.90 −0.91 2.70 | 0.13 | 0.06 |
| Ag67 | 3.45 | −0.38 1.46 3.10 | 0.56 | 0.39 |
| O35 | 3.48 | −3.36 −0.91 0.12 | 0.31 | 0.00 |
| In77 | 3.56 | 0.85 1.00 −3.30 | 0.49 | 0.00 |
| O55 | 4.45 | −1.49 4.02 1.21 | 0.58 | 0.00 |
| O59 | 4.75 | −2.19 2.95 3.00 | 0.52 | 0.05 |
| O27 | 4.97 | 0.64 3.88 3.03 | 0.64 | 0.03 |
| O48 | 5.53 | 2.30 −4.22 2.73 | 0.65 | 0.05 |
| O16 | 5.66 | −3.81 −3.77 1.82 | 0.59 | 0.04 |

VASP's levels round the last filled one were these, in eV.

```
 spin component 1
 k-point     1 :       0.1880    0.2700    0.1670
  band No.  band energies     occupation
    277       2.6792      1.00000
    278       2.7003      1.00000
    279       2.7659      1.00000
    280       2.8754      1.00000
    281       2.8998      1.00000
    282       2.9432      1.00000
    283       5.0718      0.00000
    284       5.2737      0.00000
    285       5.3841      0.00000
    286       5.4712      0.00000
    287       5.5307      0.00000
    288       5.5674      0.00000
 spin component 2
 k-point     1 :       0.1880    0.2700    0.1670
  band No.  band energies     occupation
    275       2.6911      1.00000
    276       2.7383      1.00000
    277       2.7761      1.00000
    278       2.8683      1.00000
    279       2.9167      1.00000
    280       2.9989      1.00000
    281       3.2756      0.00000
    282       3.4493      0.00000
    283       5.0871      0.00000
    284       5.2884      0.00000
    285       5.3889      0.00000
    286       5.4845      0.00000
```

The mean potential at the atoms differs from the perfect cell's so that −0.073 eV is added to each, and the perfect cell's highest filled level, 2.947 eV, is taken away. The shares are from VASP's projections on the atoms.

| Spin | Band | Level (eV) | Filling | Atoms spanned | Largest shares |
|---|---|---|---|---|---|
| up | 282 | −0.08 | 1.00 | 11.2 | Ag62 24%, O12 9%, Ag69 7% |
| up | 283 | 2.05 | 0.00 | 6 | N6 33%, O35 18%, O50 14% |
| down | 280 | −0.02 | 1.00 | 15.7 | Ag62 14%, Ag69 13%, Ag61 8% |
| down | 281 | 0.26 | 0.00 | 7.5 | Ag63 29%, Ag69 15%, O51 12% |
| down | 282 | 0.43 | 0.00 | 5.9 | Ag67 37%, O18 11%, O57 6% |
| down | 283 | 2.07 | 0.00 | 6.2 | N6 32%, O35 18%, O50 14% |

The orbital that holds the hole, or part of it, spans 7.5 atoms and lies near the valence band's edge, so the hole has gone to the band. From this start the defect doesn't localise that carrier, so this isn't counted as a charge state of its own. The carrier is taken as free, which leaves out any weaker binding.

##### Charge +1, another start

VASP printed this energy after each step of the relaxation, in eV, and then these last iterations.

```
   1 F= -.83506401E+03 E0= -.83506347E+03  d E =-.108045E-02
   1 F= -.83229134E+03 E0= -.83229134E+03  d E =-.832291E+03
   2 F= -.83485690E+03 E0= -.83485690E+03  d E =-.834857E+03
   3 F= -.83511938E+03 E0= -.83511937E+03  d E =-.835119E+03
   4 F= -.83503700E+03 E0= -.83503700E+03  d E =-.835037E+03
   5 F= -.83514999E+03 E0= -.83514999E+03  d E =-.835150E+03
   6 F= -.83508529E+03 E0= -.83508529E+03  d E =-.835085E+03
   7 F= -.83516594E+03 E0= -.83516594E+03  d E =-.835166E+03
   8 F= -.83503170E+03 E0= -.83503170E+03  d E =-.835032E+03
   9 F= -.83516496E+03 E0= -.83516496E+03  d E =-.835165E+03
  10 F= -.83507975E+03 E0= -.83507975E+03  d E =-.835080E+03
  11 F= -.83517941E+03 E0= -.83517941E+03  d E =-.835179E+03
  12 F= -.83511634E+03 E0= -.83511634E+03  d E =-.835116E+03
  13 F= -.83518183E+03 E0= -.83518183E+03  d E =-.835182E+03
  14 F= -.83512333E+03 E0= -.83512333E+03  d E =-.835123E+03
  15 F= -.83518354E+03 E0= -.83518354E+03  d E =-.835184E+03
  16 F= -.83515146E+03 E0= -.83515146E+03  d E =-.835151E+03
  17 F= -.83518682E+03 E0= -.83518682E+03  d E =-.835187E+03
  18 F= -.83513287E+03 E0= -.83513287E+03  d E =-.835133E+03
  19 F= -.83518728E+03 E0= -.83518728E+03  d E =-.835187E+03
  20 F= -.83513886E+03 E0= -.83513886E+03  d E =-.835139E+03
   1 F= -.83518725E+03 E0= -.83518725E+03  d E =-.566336E-06

       N       E                     dE             d eps       ncg     rms          rms(c)
...
DAV:   9    -0.835188555690E+03    0.65822E-02   -0.11742E-01   664   0.745E-01    0.563E-01
DAV:  10    -0.835188358595E+03    0.19710E-03   -0.15196E-02   656   0.424E-01    0.631E-01
DAV:  11    -0.835187677802E+03    0.68079E-03   -0.17657E-02   680   0.243E-01    0.384E-01
DAV:  12    -0.835187466648E+03    0.21115E-03   -0.10441E-02   520   0.191E-01    0.336E-01
DAV:  13    -0.835187224479E+03    0.24217E-03   -0.30538E-03   576   0.114E-01    0.747E-02
DAV:  14    -0.835187251396E+03   -0.26917E-04   -0.33280E-04   360   0.687E-02
   1 F= -.83518725E+03 E0= -.83518725E+03  d E =-.566336E-06

  free  energy   TOTEN  =      -835.18725140 eV
  energy  without entropy=     -835.18725083  energy(sigma->0) =     -835.18725111
```

It started from the neutral state's atoms. In 22 steps F fell by 0.12 eV, E0 ended at −835.1872 eV, and the largest force ended at 0.240 eV/Å. Its electrons are even in number, and this run had no unpaired spins. The relaxation and the second sampling of k took 25 min of wall time on 16 CPU cores.

Its atoms are N 1 to 11, O 12 to 59, Si 60, Ag 61 to 69 and In 70 to 78. These are the relaxed atoms nearest to the defect, and any others that moved far.

| Atom | From the defect (Å) | Offset x, y, z (Å) | Moved (Å) |
|---|---|---|---|
| Si60 (the defect's) | 0.00 | 0.00 0.00 0.00 | 0.53 |
| O12 | 1.60 | 0.95 0.41 −1.22 | 0.35 |
| O51 | 1.60 | −0.06 −1.52 0.49 | 0.67 |
| O18 | 1.62 | 0.11 1.20 1.09 | 0.62 |
| O44 | 1.80 | −1.62 0.19 −0.76 | 0.75 |
| N6 | 2.74 | −2.74 0.15 0.00 | 0.17 |
| Ag68 | 3.06 | −1.11 2.74 −0.80 | 0.21 |
| Ag62 | 3.16 | 1.87 2.46 −0.65 | 0.36 |
| O46 | 3.24 | −1.70 −0.73 2.66 | 0.27 |
| O50 | 3.38 | −3.11 1.23 0.49 | 0.14 |
| O19 | 3.41 | 3.29 −0.73 0.48 | 0.16 |
| Ag63 | 3.41 | 1.52 −2.80 1.21 | 0.54 |
| Ag69 | 3.41 | −1.90 −2.62 1.08 | 0.49 |
| Ag67 | 3.43 | −0.36 1.46 3.08 | 0.56 |
| O35 | 3.45 | −3.33 −0.92 0.11 | 0.34 |
| In77 | 3.59 | 0.86 1.00 −3.34 | 0.45 |
| O55 | 4.46 | −1.50 4.01 1.23 | 0.59 |
| O59 | 4.75 | −2.18 2.94 3.03 | 0.52 |
| O27 | 4.97 | 0.64 3.91 3.00 | 0.68 |
| N1 | 4.98 | 1.40 4.30 2.09 | 0.33 |
| O48 | 5.53 | 2.23 −4.26 2.73 | 0.70 |
| O16 | 5.62 | −3.79 −3.74 1.82 | 0.63 |
| In70 | 6.26 | 2.61 3.78 −4.24 | 0.31 |

VASP's levels round the last filled one were these, in eV.

```
 k-point     1 :       0.1880    0.2700    0.1670
  band No.  band energies     occupation
    276       2.6871      2.00000
    277       2.7113      2.00000
    278       2.7525      2.00000
    279       2.8532      2.00000
    280       2.9100      2.00000
    281       3.0507      2.00000
    282       3.1809      0.00000
    283       5.0536      0.00000
    284       5.2845      0.00000
    285       5.3751      0.00000
    286       5.4750      0.00000
    287       5.5533      0.00000
```

The mean potential at the atoms differs from the perfect cell's so that −0.070 eV is added to each, and the perfect cell's highest filled level, 2.947 eV, is taken away. The shares are from VASP's projections on the atoms.

| Band | Level (eV) | Filling | Atoms spanned | Largest shares |
|---|---|---|---|---|
| 281 | 0.03 | 1.00 | 11.3 | Ag63 22%, Ag67 12%, Ag61 8% |
| 282 | 0.16 | 0.00 | 12.1 | Ag67 19%, Ag69 12%, Ag63 10% |
| 283 | 2.04 | 0.00 | 5.9 | N6 33%, O35 19%, O50 14% |

The orbital that holds the hole, or part of it, spans 12.1 atoms and lies near the valence band's edge, so the hole has gone to the band. From this start the defect doesn't localise that carrier, so this isn't counted as a charge state of its own. The carrier is taken as free, which leaves out any weaker binding.

##### Charge 0

VASP printed this energy after each step of the relaxation, in eV, and then these last iterations.

```
   1 F= -.83072722E+03 E0= -.83072698E+03  d E =-.475851E-03  mag=     1.0000
   1 F= -.83115043E+03 E0= -.83115042E+03  d E =-.831150E+03  mag=     0.9961
   2 F= -.83049480E+03 E0= -.83049480E+03  d E =-.830495E+03  mag=     1.0047
   3 F= -.83144487E+03 E0= -.83144487E+03  d E =-.831445E+03  mag=     0.9976
   4 F= -.83149067E+03 E0= -.83149067E+03  d E =-.831491E+03  mag=     1.0014
   5 F= -.83106381E+03 E0= -.83106381E+03  d E =-.831064E+03  mag=     0.9992
   6 F= -.83172653E+03 E0= -.83172653E+03  d E =-.831727E+03  mag=     1.0008
   7 F= -.83047715E+03 E0= -.83047713E+03  d E =-.830477E+03  mag=     1.0009
   8 F= -.83147914E+03 E0= -.83147914E+03  d E =-.831479E+03  mag=     0.9997
   9 F= -.83186105E+03 E0= -.83186105E+03  d E =-.831861E+03  mag=     1.0005
  10 F= -.83191054E+03 E0= -.83191054E+03  d E =-.831911E+03  mag=     1.0003
  11 F= -.83053988E+03 E0= -.83053988E+03  d E =-.830540E+03  mag=     1.0012
  12 F= -.83186036E+03 E0= -.83186036E+03  d E =-.831860E+03  mag=     0.9996
  13 F= -.83196812E+03 E0= -.83196812E+03  d E =-.831968E+03  mag=     1.0002
  14 F= -.83193764E+03 E0= -.83193764E+03  d E =-.831938E+03  mag=     0.9995
  15 F= -.83199822E+03 E0= -.83199822E+03  d E =-.831998E+03  mag=     0.9999
  16 F= -.83197458E+03 E0= -.83197458E+03  d E =-.831975E+03  mag=     1.0000
  17 F= -.83201738E+03 E0= -.83201738E+03  d E =-.832017E+03  mag=     1.0000
  18 F= -.83196742E+03 E0= -.83196742E+03  d E =-.831967E+03  mag=     1.0001
  19 F= -.83202738E+03 E0= -.83202738E+03  d E =-.832027E+03  mag=     1.0001
  20 F= -.83196881E+03 E0= -.83196881E+03  d E =-.831969E+03  mag=     1.0002
  21 F= -.83202515E+03 E0= -.83202515E+03  d E =-.832025E+03  mag=     1.0000
  22 F= -.83195912E+03 E0= -.83195912E+03  d E =-.831959E+03  mag=     0.9998
  23 F= -.83202753E+03 E0= -.83202753E+03  d E =-.832028E+03  mag=     1.0002
  24 F= -.83197248E+03 E0= -.83197248E+03  d E =-.831972E+03  mag=     1.0000
  25 F= -.83202671E+03 E0= -.83202671E+03  d E =-.832027E+03  mag=     1.0002
  26 F= -.83199049E+03 E0= -.83199049E+03  d E =-.831990E+03  mag=     0.9998
   1 F= -.83202667E+03 E0= -.83202667E+03  d E =-.388497E-10  mag=     1.0000

       N       E                     dE             d eps       ncg     rms          rms(c)
...
DAV:   7    -0.832027495802E+03    0.56146E-02   -0.13308E-01  1272   0.142E+00    0.742E-01
DAV:   8    -0.832027173032E+03    0.32277E-03   -0.24753E-02  1648   0.415E-01    0.613E-01
DAV:   9    -0.832027455411E+03   -0.28238E-03   -0.93956E-03  1272   0.245E-01    0.446E-01
DAV:  10    -0.832026912232E+03    0.54318E-03   -0.17972E-03  1272   0.177E-01    0.233E-01
DAV:  11    -0.832026653816E+03    0.25842E-03   -0.36732E-03  1296   0.218E-01    0.928E-02
DAV:  12    -0.832026672356E+03   -0.18540E-04   -0.81226E-04   960   0.900E-02
   1 F= -.83202667E+03 E0= -.83202667E+03  d E =-.388497E-10  mag=     1.0000

  free  energy   TOTEN  =      -832.02667236 eV
  energy  without entropy=     -832.02667236  energy(sigma->0) =     -832.02667236
```

It has 1 hole more than the nominal charges would give. It started from PET-MAD's structure, with the bonds round one or two ions bent to hold the extra charge, slightly shaken. In 28 steps F fell by 1.30 eV, E0 ended at −832.0267 eV, and the largest force ended at 0.372 eV/Å. The cell's moment is 1.00 μB. The relaxation and the second sampling of k took 56 min of wall time on 16 CPU cores.

Its atoms are N 1 to 11, O 12 to 59, Si 60, Ag 61 to 69 and In 70 to 78. These are the relaxed atoms nearest to the defect, and any others that moved far or hold much spin, with the moments that VASP found in their spheres.

| Atom | From the defect (Å) | Offset x, y, z (Å) | Moved (Å) | Moment (μB) |
|---|---|---|---|---|
| Si60 (the defect's) | 0.00 | 0.00 0.00 0.00 | 0.49 | −0.01 |
| O51 | 1.58 | −0.04 −1.49 0.53 | 0.62 | 0.07 |
| O12 | 1.59 | 0.94 0.43 −1.21 | 0.38 | 0.07 |
| O18 | 1.62 | 0.04 1.22 1.07 | 0.60 | 0.14 |
| O44 | 1.83 | −1.65 0.14 −0.77 | 0.72 | 0.00 |
| N6 | 2.75 | −2.74 0.12 0.01 | 0.17 | 0.00 |
| Ag68 | 2.98 | −1.06 2.69 −0.73 | 0.26 | 0.01 |
| Ag62 | 3.18 | 1.91 2.47 −0.60 | 0.31 | 0.04 |
| O46 | 3.30 | −1.71 −0.78 2.72 | 0.25 | 0.03 |
| O50 | 3.35 | −3.08 1.21 0.53 | 0.09 | 0.00 |
| O19 | 3.38 | 3.25 −0.75 0.51 | 0.16 | 0.00 |
| Ag67 | 3.43 | −0.38 1.42 3.10 | 0.55 | 0.29 |
| Ag63 | 3.47 | 1.41 −2.91 1.25 | 0.47 | 0.04 |
| Ag69 | 3.47 | −1.94 −2.66 1.08 | 0.47 | 0.07 |
| O35 | 3.48 | −3.35 −0.94 0.14 | 0.34 | 0.00 |
| In77 | 3.56 | 0.86 0.99 −3.31 | 0.44 | 0.00 |
| O55 | 4.47 | −1.52 3.99 1.33 | 0.58 | 0.00 |
| O59 | 4.79 | −2.22 2.90 3.10 | 0.51 | 0.03 |
| N1 | 4.95 | 1.35 4.25 2.14 | 0.31 | 0.00 |
| O27 | 4.99 | 0.65 3.86 3.10 | 0.63 | 0.02 |
| O48 | 5.60 | 2.25 −4.27 2.85 | 0.72 | 0.01 |
| O16 | 5.74 | −3.90 −3.81 1.81 | 0.61 | 0.01 |

These pairs are much closer than any of their kind in the perfect crystal: Ag–Ag at 2.84 Å.

VASP's levels round the last filled one were these, in eV.

```
 spin component 1
 k-point     1 :       0.1880    0.2700    0.1670
  band No.  band energies     occupation
    277       2.7460      1.00000
    278       2.8432      1.00000
    279       2.8796      1.00000
    280       2.9899      1.00000
    281       3.0846      1.00000
    282       3.2541      1.00000
    283       5.1111      0.00000
    284       5.2565      0.00000
    285       5.3592      0.00000
    286       5.4454      0.00000
    287       5.5117      0.00000
    288       5.5774      0.00000
 spin component 2
 k-point     1 :       0.1880    0.2700    0.1670
  band No.  band energies     occupation
    276       2.7681      1.00000
    277       2.8252      1.00000
    278       2.8847      1.00000
    279       2.9661      1.00000
    280       3.1334      1.00000
    281       3.3302      1.00000
    282       3.5068      0.00000
    283       5.1131      0.00000
    284       5.2624      0.00000
    285       5.3611      0.00000
    286       5.4506      0.00000
    287       5.5146      0.00000
```

The mean potential at the atoms differs from the perfect cell's so that −0.111 eV is added to each, and the perfect cell's highest filled level, 2.947 eV, is taken away. The shares are from VASP's projections on the atoms.

| Spin | Band | Level (eV) | Filling | Atoms spanned | Largest shares |
|---|---|---|---|---|---|
| up | 282 | 0.20 | 1.00 | 4.4 | Ag63 45%, O51 12%, Ag69 10% |
| up | 283 | 2.05 | 0.00 | 7.6 | N6 29%, O35 16%, O50 12% |
| down | 281 | 0.27 | 1.00 | 5.2 | Ag63 40%, Ag69 11%, O51 11% |
| down | 282 | 0.45 | 0.00 | 6.9 | Ag67 33%, O18 12%, Ag69 8% |
| down | 283 | 2.06 | 0.00 | 7.6 | N6 29%, O35 16%, O50 12% |

E_defect − E_perfect = −832.0267 − (−826.0454) = −5.981 eV.

With the second sampling of k the same atoms gave this.

```
   1 F= -.83194723E+03 E0= -.83194686E+03  d E =-.740032E-03  mag=     1.0000
```

There the difference is −831.9469 − (−825.9976) = −5.949 eV. The error bar is √(0.032² + 0.007²), which is rounded to 0.03 eV.

Against the pure elements, with E_F = 0, E_f = −5.981 + (−8.919) − (−8.703) = −6.20 ± 0.03 eV. It becomes −6.20 + (−0.77) − (−9.42) = 2.45 eV when O-rich and −6.20 + (0.06) − (−8.75) = 2.61 eV when O-poor.

##### Charge −1

VASP printed this energy after each step of the relaxation, in eV, and then these last iterations.

```
   1 F= -.81453361E+03 E0= -.81453361E+03  d E =-.284060E-33
   1 F= -.82668197E+03 E0= -.82668197E+03  d E =-.826682E+03
   2 F= -.82592088E+03 E0= -.82592088E+03  d E =-.825921E+03
   3 F= -.82708832E+03 E0= -.82708832E+03  d E =-.827088E+03
   4 F= -.82718716E+03 E0= -.82718716E+03  d E =-.827187E+03
   5 F= -.82690931E+03 E0= -.82690931E+03  d E =-.826909E+03
   6 F= -.82766210E+03 E0= -.82766210E+03  d E =-.827662E+03
   7 F= -.82560156E+03 E0= -.82560156E+03  d E =-.825602E+03
   8 F= -.82761944E+03 E0= -.82761944E+03  d E =-.827619E+03
   9 F= -.82779118E+03 E0= -.82779118E+03  d E =-.827791E+03
  10 F= -.82785249E+03 E0= -.82785249E+03  d E =-.827852E+03
  11 F= -.82718069E+03 E0= -.82718069E+03  d E =-.827181E+03
  12 F= -.82789189E+03 E0= -.82789189E+03  d E =-.827892E+03
  13 F= -.82741307E+03 E0= -.82741307E+03  d E =-.827413E+03
  14 F= -.82795629E+03 E0= -.82795629E+03  d E =-.827956E+03
  15 F= -.82756599E+03 E0= -.82756599E+03  d E =-.827566E+03
  16 F= -.82802904E+03 E0= -.82802904E+03  d E =-.828029E+03
  17 F= -.82785440E+03 E0= -.82785440E+03  d E =-.827854E+03
  18 F= -.82809469E+03 E0= -.82809469E+03  d E =-.828095E+03
  19 F= -.82814601E+03 E0= -.82814601E+03  d E =-.828146E+03
  20 F= -.82803302E+03 E0= -.82803302E+03  d E =-.828033E+03
  21 F= -.82822613E+03 E0= -.82822613E+03  d E =-.828226E+03
  22 F= -.82824246E+03 E0= -.82824246E+03  d E =-.828242E+03
  23 F= -.82808849E+03 E0= -.82808849E+03  d E =-.828088E+03
  24 F= -.82832741E+03 E0= -.82832741E+03  d E =-.828327E+03
  25 F= -.82788999E+03 E0= -.82788999E+03  d E =-.827890E+03
  26 F= -.82834437E+03 E0= -.82834437E+03  d E =-.828344E+03
  27 F= -.82797753E+03 E0= -.82797753E+03  d E =-.827978E+03
  28 F= -.82840589E+03 E0= -.82840589E+03  d E =-.828406E+03
  29 F= -.82815191E+03 E0= -.82815191E+03  d E =-.828152E+03
  30 F= -.82841950E+03 E0= -.82841950E+03  d E =-.828419E+03
  31 F= -.82821046E+03 E0= -.82821046E+03  d E =-.828210E+03
  32 F= -.82845172E+03 E0= -.82845172E+03  d E =-.828452E+03
  33 F= -.82834274E+03 E0= -.82834274E+03  d E =-.828343E+03
  34 F= -.82846210E+03 E0= -.82846210E+03  d E =-.828462E+03
  35 F= -.82840973E+03 E0= -.82840973E+03  d E =-.828410E+03
  36 F= -.82848078E+03 E0= -.82848078E+03  d E =-.828481E+03
  37 F= -.82838438E+03 E0= -.82838438E+03  d E =-.828384E+03
  38 F= -.82848759E+03 E0= -.82848759E+03  d E =-.828488E+03
  39 F= -.82846248E+03 E0= -.82846248E+03  d E =-.828462E+03
  40 F= -.82849768E+03 E0= -.82849768E+03  d E =-.828498E+03
  41 F= -.82845232E+03 E0= -.82845232E+03  d E =-.828452E+03
  42 F= -.82850500E+03 E0= -.82850500E+03  d E =-.828505E+03
  43 F= -.82848739E+03 E0= -.82848739E+03  d E =-.828487E+03
  44 F= -.82848873E+03 E0= -.82848873E+03  d E =-.828489E+03
  45 F= -.82839127E+03 E0= -.82839127E+03  d E =-.828391E+03
  46 F= -.82850017E+03 E0= -.82850017E+03  d E =-.828500E+03
  47 F= -.82843153E+03 E0= -.82843153E+03  d E =-.828432E+03
  48 F= -.82850830E+03 E0= -.82850830E+03  d E =-.828508E+03
  49 F= -.82847357E+03 E0= -.82847357E+03  d E =-.828474E+03
   1 F= -.82850824E+03 E0= -.82850824E+03  d E =-.164201E-13

       N       E                     dE             d eps       ncg     rms          rms(c)
...
DAV:   5    -0.828510454396E+03   -0.59453E-02   -0.27559E-01   792   0.156E+00    0.104E+00
DAV:   6    -0.828510672194E+03   -0.21780E-03   -0.63714E-02   672   0.865E-01    0.540E-01
DAV:   7    -0.828509421267E+03    0.12509E-02   -0.17998E-02   720   0.530E-01    0.443E-01
DAV:   8    -0.828508442208E+03    0.97906E-03   -0.53731E-03   880   0.359E-01    0.182E-01
DAV:   9    -0.828508265767E+03    0.17644E-03   -0.23025E-03   648   0.151E-01    0.118E-01
DAV:  10    -0.828508240968E+03    0.24799E-04   -0.47258E-04   400   0.795E-02
   1 F= -.82850824E+03 E0= -.82850824E+03  d E =-.164201E-13

  free  energy   TOTEN  =      -828.50824097 eV
  energy  without entropy=     -828.50824097  energy(sigma->0) =     -828.50824097
```

At this charge every ion could keep its nominal one. It started from the perfect crystal's positions, slightly shaken. In 51 steps F fell by 13.97 eV, E0 ended at −828.5082 eV, and the largest force ended at 0.282 eV/Å. Its electrons are even in number, and this run had no unpaired spins. The relaxation and the second sampling of k took 49 min of wall time on 16 CPU cores.

Its atoms are N 1 to 11, O 12 to 59, Si 60, Ag 61 to 69 and In 70 to 78. These are the relaxed atoms nearest to the defect, and any others that moved far.

| Atom | From the defect (Å) | Offset x, y, z (Å) | Moved (Å) |
|---|---|---|---|
| Si60 (the defect's) | 0.00 | 0.00 0.00 0.00 | 0.42 |
| O51 | 1.57 | −0.05 −1.47 0.54 | 0.63 |
| O12 | 1.60 | 0.90 0.38 −1.26 | 0.33 |
| O18 | 1.61 | 0.00 1.23 1.03 | 0.52 |
| O44 | 1.86 | −1.70 0.09 −0.76 | 0.74 |
| N6 | 2.76 | −2.76 0.10 0.04 | 0.24 |
| Ag68 | 2.92 | −0.99 2.66 −0.66 | 0.41 |
| Ag62 | 3.20 | 1.95 2.47 −0.60 | 0.25 |
| O19 | 3.31 | 3.19 −0.75 0.47 | 0.11 |
| O50 | 3.34 | −3.07 1.21 0.56 | 0.09 |
| O46 | 3.41 | −1.84 −0.89 2.73 | 0.19 |
| Ag67 | 3.44 | −0.46 1.42 3.10 | 0.53 |
| Ag69 | 3.46 | −1.91 −2.70 1.01 | 0.56 |
| Ag63 | 3.49 | 1.26 −2.99 1.28 | 0.45 |
| O35 | 3.52 | −3.39 −0.94 0.20 | 0.32 |
| In77 | 3.54 | 0.79 0.98 −3.31 | 0.42 |
| O55 | 4.45 | −1.60 3.91 1.39 | 0.47 |
| N1 | 4.97 | 1.29 4.33 2.06 | 0.41 |
| O59 | 5.01 | −2.38 3.00 3.23 | 0.38 |
| O21 | 5.07 | −0.44 4.99 −0.76 | 0.41 |
| O32 | 5.12 | −1.10 −4.18 2.75 | 0.53 |
| O27 | 5.19 | 0.68 4.09 3.12 | 0.81 |
| O48 | 5.57 | 2.36 −4.13 2.89 | 0.61 |
| O16 | 5.74 | −4.01 −3.81 1.53 | 0.87 |

These pairs are much closer than any of their kind in the perfect crystal: Ag–Ag at 2.81 Å and Ag–Ag at 2.82 Å.

VASP's levels round the last filled one were these, in eV.

```
 k-point     1 :       0.1880    0.2700    0.1670
  band No.  band energies     occupation
    277       2.9097      2.00000
    278       2.9854      2.00000
    279       3.0666      2.00000
    280       3.2510      2.00000
    281       3.3879      2.00000
    282       3.6156      2.00000
    283       5.1315      0.00000
    284       5.2077      0.00000
    285       5.3341      0.00000
    286       5.4156      0.00000
    287       5.4476      0.00000
    288       5.5526      0.00000
```

The mean potential at the atoms differs from the perfect cell's so that −0.140 eV is added to each, and the perfect cell's highest filled level, 2.947 eV, is taken away. The shares are from VASP's projections on the atoms.

| Band | Level (eV) | Filling | Atoms spanned | Largest shares |
|---|---|---|---|---|
| 280 | 0.16 | 1.00 | 4.3 | Ag63 45%, Ag69 15%, O51 9% |
| 281 | 0.30 | 1.00 | 4.5 | Ag69 43%, O51 14%, Ag63 11% |
| 282 | 0.53 | 1.00 | 4.1 | Ag67 46%, O18 12%, Ag61 7% |
| 283 | 2.05 | 0.00 | 12.9 | N6 21%, O35 11%, O50 8% |

VASP's potentials at the atoms were these, in eV.

```
       1 -74.1749       2 -74.3077       3 -75.1143       4 -74.7771       5 -74.3204
       6 -74.8732       7 -75.0464       8 -75.0788       9 -74.4525      10 -74.9400
      11 -74.8394      12 -74.0625      13 -74.4134      14 -76.8319      15 -74.4092
      16 -76.2639      17 -76.7584      18 -74.0346      19 -76.3331      20 -76.9462
      21 -77.1694      22 -74.6243      23 -76.2785      24 -76.7486      25 -74.5883
      26 -77.0520      27 -76.1217      28 -76.2447      29 -74.3723      30 -77.0569
      31 -74.3388      32 -76.2819      33 -77.0780      34 -76.3792      35 -77.1435
      36 -77.0233      37 -77.0171      38 -74.6426      39 -76.2476      40 -76.9917
      41 -74.6212      42 -76.9713      43 -76.4226      44 -77.0472      45 -74.1981
      46 -76.7208      47 -74.4528      48 -76.4956      49 -76.7793      50 -77.1477
      51 -73.8033      52 -77.0783      53 -76.9234      54 -74.6531      55 -76.4536
      56 -76.7735      57 -74.6394      58 -76.8447      59 -76.5742      60 -87.5980
      61 -77.9232      62 -78.0807      63 -78.0027      64 -78.0161      65 -78.1085
      66 -78.3053      67 -77.8824      68 -78.0935      69 -77.7008      70-102.0144
      71-102.0327      72-102.0128      73-102.0243      74-102.0335      75-102.0474
      76-102.0301      77-101.8004      78-101.9532
```

The point-charge model gives +0.188 eV for the images. Beyond 5.08 Å the 34 far atoms' potentials differ from the model's by −0.144 V, with a scatter of 0.096 V. So E_corr = 0.188 − (−1)(−0.144) = +0.044 eV.

E_defect − E_perfect = −828.5082 − (−826.0454) = −2.463 eV.

With the second sampling of k the same atoms gave this.

```
   1 F= -.82845118E+03 E0= -.82845118E+03  d E =-.457581E-37
```

There the difference is −828.4512 − (−825.9976) = −2.454 eV. The error bar is √(0.009² + 0.096² + 0.006²), which is rounded to 0.10 eV.

Against the pure elements, with E_F = 0, E_f = −2.463 + (0.044) + (−8.919) − (−8.703) + (−1)(2.064) = −4.70 ± 0.10 eV. It becomes −4.70 + (−0.77) − (−9.42) = 3.95 eV when O-rich and −4.70 + (0.06) − (−8.75) = 4.11 eV when O-poor.

##### Its transition levels

Its lowest states cross where E_F = (−4.70 − (−6.20))/1 = 1.50 eV, from 0 to −1.

#### The H interstitial, from void 2

##### Charge +1

VASP printed this energy after each step of the relaxation, in eV, and then these last iterations.

```
   1 F= -.83421411E+03 E0= -.83421411E+03  d E =-.219003E-31
   1 F= -.83162416E+03 E0= -.83162416E+03  d E =-.831624E+03
   2 F= -.83427590E+03 E0= -.83427590E+03  d E =-.834276E+03
   3 F= -.83249080E+03 E0= -.83249080E+03  d E =-.832491E+03
   4 F= -.83415967E+03 E0= -.83415967E+03  d E =-.834160E+03
   5 F= -.83439196E+03 E0= -.83439196E+03  d E =-.834392E+03
   6 F= -.83435706E+03 E0= -.83435706E+03  d E =-.834357E+03
   7 F= -.83445335E+03 E0= -.83445335E+03  d E =-.834453E+03
   8 F= -.83431060E+03 E0= -.83431060E+03  d E =-.834311E+03
   9 F= -.83448827E+03 E0= -.83448827E+03  d E =-.834488E+03
  10 F= -.83439259E+03 E0= -.83439259E+03  d E =-.834393E+03
  11 F= -.83450331E+03 E0= -.83450331E+03  d E =-.834503E+03
  12 F= -.83446516E+03 E0= -.83446516E+03  d E =-.834465E+03
  13 F= -.83452126E+03 E0= -.83452126E+03  d E =-.834521E+03
  14 F= -.83452082E+03 E0= -.83452082E+03  d E =-.834521E+03
  15 F= -.83444510E+03 E0= -.83444510E+03  d E =-.834445E+03
  16 F= -.83453265E+03 E0= -.83453265E+03  d E =-.834533E+03
  17 F= -.83449677E+03 E0= -.83449677E+03  d E =-.834497E+03
  18 F= -.83454284E+03 E0= -.83454284E+03  d E =-.834543E+03
  19 F= -.83454755E+03 E0= -.83454755E+03  d E =-.834548E+03
  20 F= -.83447885E+03 E0= -.83447885E+03  d E =-.834479E+03
  21 F= -.83455442E+03 E0= -.83455442E+03  d E =-.834554E+03
  22 F= -.83451061E+03 E0= -.83451061E+03  d E =-.834511E+03
  23 F= -.83456519E+03 E0= -.83456519E+03  d E =-.834565E+03
  24 F= -.83456239E+03 E0= -.83456239E+03  d E =-.834562E+03
  25 F= -.83449405E+03 E0= -.83449405E+03  d E =-.834494E+03
  26 F= -.83457509E+03 E0= -.83457509E+03  d E =-.834575E+03
  27 F= -.83447195E+03 E0= -.83447195E+03  d E =-.834472E+03
  28 F= -.83458423E+03 E0= -.83458423E+03  d E =-.834584E+03
  29 F= -.83458043E+03 E0= -.83458043E+03  d E =-.834580E+03
  30 F= -.83456408E+03 E0= -.83456408E+03  d E =-.834564E+03
  31 F= -.83454178E+03 E0= -.83454178E+03  d E =-.834542E+03
  32 F= -.83458141E+03 E0= -.83458141E+03  d E =-.834581E+03
  33 F= -.83448892E+03 E0= -.83448892E+03  d E =-.834489E+03
  34 F= -.83458916E+03 E0= -.83458916E+03  d E =-.834589E+03
  35 F= -.83456654E+03 E0= -.83456654E+03  d E =-.834567E+03
   1 F= -.83458912E+03 E0= -.83458912E+03  d E =-.170370E-11

       N       E                     dE             d eps       ncg     rms          rms(c)
...
DAV:   6    -0.834592511839E+03   -0.63558E-03   -0.11220E-01   680   0.958E-01    0.639E-01
DAV:   7    -0.834589847425E+03    0.26644E-02   -0.23397E-02   752   0.744E-01    0.585E-01
DAV:   8    -0.834589573396E+03    0.27403E-03   -0.10944E-02   888   0.494E-01    0.342E-01
DAV:   9    -0.834589360032E+03    0.21336E-03   -0.25491E-03   704   0.169E-01    0.230E-01
DAV:  10    -0.834589139841E+03    0.22019E-03   -0.20271E-03   648   0.131E-01    0.123E-01
DAV:  11    -0.834589124959E+03    0.14882E-04   -0.49601E-04   408   0.754E-02
   1 F= -.83458912E+03 E0= -.83458912E+03  d E =-.170370E-11

  free  energy   TOTEN  =      -834.58912496 eV
  energy  without entropy=     -834.58912496  energy(sigma->0) =     -834.58912496
```

At this charge every ion could keep its nominal one. It started from PET-MAD's structure, slightly shaken. In 37 steps F fell by 0.38 eV, E0 ended at −834.5891 eV, and the largest force ended at 0.277 eV/Å. Its electrons are even in number, and this run had no unpaired spins. The relaxation and the second sampling of k took 37 min of wall time on 16 CPU cores.

Its atoms are H 1, N 2 to 13, O 14 to 61, Ag 62 to 70 and In 71 to 79. These are the relaxed atoms nearest to the defect, and any others that moved far.

| Atom | From the defect (Å) | Offset x, y, z (Å) | Moved (Å) |
|---|---|---|---|
| H1 (the defect's) | 0.00 | 0.00 0.00 0.00 |  |
| O31 | 0.99 | −0.02 −0.04 −0.99 | 0.38 |
| O46 | 1.73 | 0.32 0.98 1.39 | 0.13 |
| In75 | 2.53 | 0.06 2.02 −1.51 | 0.19 |
| O54 | 2.57 | 1.52 −1.97 0.62 | 0.05 |
| N7 | 2.68 | −0.36 0.99 2.46 | 0.13 |
| O38 | 2.73 | −1.88 −1.91 0.56 | 0.07 |
| In79 | 2.76 | 1.73 −1.42 −1.61 | 0.14 |
| In76 | 2.81 | −1.79 −1.41 −1.65 | 0.09 |
| O37 | 3.04 | −0.92 −0.04 2.90 | 0.09 |
| O17 | 3.20 | −0.02 −2.56 −1.92 | 0.06 |
| O40 | 3.40 | −1.58 2.94 −0.64 | 0.09 |
| O30 | 3.40 | −2.97 1.14 1.22 | 0.21 |
| O56 | 3.49 | 1.73 2.95 −0.71 | 0.08 |
| O14 | 3.67 | 3.36 0.79 1.23 | 0.38 |
| Ag67 | 5.30 | −3.54 −1.91 3.46 | 0.32 |
| O18 | 5.59 | −1.56 −3.03 4.43 | 0.31 |
| Ag68 | 5.98 | 2.09 2.19 5.16 | 0.33 |
| O29 | 6.02 | −0.33 −3.93 −4.55 | 0.34 |
| O61 | 6.73 | 0.25 3.87 5.50 | 0.42 |

VASP's levels round the last filled one were these, in eV.

```
 k-point     1 :       0.1880    0.2700    0.1670
  band No.  band energies     occupation
    277       2.7615      2.00000
    278       2.7970      2.00000
    279       2.8374      2.00000
    280       2.9033      2.00000
    281       2.9640      2.00000
    282       3.0434      2.00000
    283       5.0912      0.00000
    284       5.1837      0.00000
    285       5.3185      0.00000
    286       5.3673      0.00000
    287       5.4733      0.00000
    288       5.5533      0.00000
```

The mean potential at the atoms differs from the perfect cell's so that +0.002 eV is added to each, and the perfect cell's highest filled level, 2.947 eV, is taken away. The shares are from VASP's projections on the atoms.

| Band | Level (eV) | Filling | Atoms spanned | Largest shares |
|---|---|---|---|---|
| 282 | 0.10 | 1.00 | 7.3 | Ag68 30%, Ag63 15%, O20 9% |
| 283 | 2.15 | 0.00 | 33.2 | N13 8%, N8 6%, In79 5% |

VASP's potentials at the atoms were these, in eV.

```
       1 -37.9878       2 -74.1480       3 -74.2930       4 -74.9906       5 -74.8115
       6 -74.2870       7 -74.4805       8 -75.1254       9 -75.1618      10 -74.3587
      11 -74.2980      12 -74.8712      13 -75.0870      14 -76.2459      15 -74.5228
      16 -76.8311      17 -74.6882      18 -76.1945      19 -76.8211      20 -76.4729
      21 -76.3070      22 -76.9032      23 -76.9761      24 -74.8384      25 -76.1855
      26 -76.7820      27 -74.6655      28 -76.9416      29 -76.0962      30 -76.2161
      31 -76.3298      32 -77.1659      33 -74.5426      34 -76.3595      35 -77.2005
      36 -76.3103      37 -76.5069      38 -77.0085      39 -77.1734      40 -74.8024
      41 -76.2633      42 -77.0854      43 -74.7998      44 -77.0489      45 -76.3167
      46 -76.4780      47 -74.5007      48 -77.0828      49 -74.4929      50 -76.3861
      51 -77.0093      52 -76.5648      53 -76.3391      54 -77.1880      55 -76.9616
      56 -74.6944      57 -76.3048      58 -77.1179      59 -74.7977      60 -76.7966
      61 -76.4415      62 -77.9836      63 -78.0287      64 -78.2070      65 -77.8793
      66 -78.0214      67 -78.1567      68 -77.9329      69 -78.0652      70 -78.0535
      71-102.1685      72-102.1348      73-101.9578      74-102.0474      75-102.3290
      76-102.2762      77-102.0651      78-102.0347      79-102.3256
```

The point-charge model gives +0.188 eV for the images. Beyond 5.08 Å the 35 far atoms' potentials differ from the model's by −0.037 V, with a scatter of 0.094 V. So E_corr = 0.188 − (+1)(−0.037) = +0.225 eV.

E_defect − E_perfect = −834.5891 − (−826.0454) = −8.544 eV.

With the second sampling of k the same atoms gave this.

```
   1 F= -.83453515E+03 E0= -.83453515E+03  d E =-.279585E-11
```

There the difference is −834.5352 − (−825.9976) = −8.538 eV. The error bar is √(0.006² + 0.094² + 0.006²), which is rounded to 0.10 eV.

Against the pure elements, with E_F = 0, E_f = −8.544 + (0.225) − (−3.410) + (+1)(2.064) = −2.84 ± 0.10 eV. It becomes −2.84 − (−1.65) = −1.19 eV when O-rich and −2.84 − (−1.48) = −1.36 eV when O-poor.

##### Charge 0

VASP printed this energy after each step of the relaxation, in eV, and then these last iterations.

```
   1 F= -.82866222E+03 E0= -.82866196E+03  d E =-.518860E-03  mag=     1.0000
   1 F= -.82864803E+03 E0= -.82864803E+03  d E =-.828648E+03  mag=     0.9997
   2 F= -.82782741E+03 E0= -.82782741E+03  d E =-.827827E+03  mag=     1.0009
   3 F= -.82894461E+03 E0= -.82894461E+03  d E =-.828945E+03  mag=     0.9987
   4 F= -.82665964E+03 E0= -.82665964E+03  d E =-.826660E+03  mag=     0.9998
   5 F= -.82904534E+03 E0= -.82904534E+03  d E =-.829045E+03  mag=     1.0001
   6 F= -.82753739E+03 E0= -.82753739E+03  d E =-.827537E+03  mag=     0.9994
   7 F= -.82926608E+03 E0= -.82926607E+03  d E =-.829266E+03  mag=     1.0001
   8 F= -.82814715E+03 E0= -.82814715E+03  d E =-.828147E+03  mag=     0.9996
   9 F= -.82933574E+03 E0= -.82933574E+03  d E =-.829336E+03  mag=     1.0001
  10 F= -.82876847E+03 E0= -.82876847E+03  d E =-.828768E+03  mag=     0.9998
  11 F= -.82935973E+03 E0= -.82935973E+03  d E =-.829360E+03  mag=     1.0000
  12 F= -.82887429E+03 E0= -.82887429E+03  d E =-.828874E+03  mag=     0.9995
  13 F= -.82939863E+03 E0= -.82939863E+03  d E =-.829399E+03  mag=     1.0000
  14 F= -.82886555E+03 E0= -.82886555E+03  d E =-.828866E+03  mag=     1.0000
  15 F= -.82935572E+03 E0= -.82935572E+03  d E =-.829356E+03  mag=     0.9997
  16 F= -.82946078E+03 E0= -.82946078E+03  d E =-.829461E+03  mag=     0.9999
  17 F= -.82944572E+03 E0= -.82944572E+03  d E =-.829446E+03  mag=     1.0001
  18 F= -.82927606E+03 E0= -.82927606E+03  d E =-.829276E+03  mag=     1.0000
  19 F= -.82951559E+03 E0= -.82951559E+03  d E =-.829516E+03  mag=     0.9999
  20 F= -.82954077E+03 E0= -.82954077E+03  d E =-.829541E+03  mag=     0.9999
  21 F= -.82884060E+03 E0= -.82884060E+03  d E =-.828841E+03  mag=     1.0001
  22 F= -.82956921E+03 E0= -.82956921E+03  d E =-.829569E+03  mag=     1.0000
  23 F= -.82926839E+03 E0= -.82926839E+03  d E =-.829268E+03  mag=     1.0001
  24 F= -.82962012E+03 E0= -.82962012E+03  d E =-.829620E+03  mag=     0.9999
  25 F= -.82891141E+03 E0= -.82891141E+03  d E =-.828911E+03  mag=     1.0001
  26 F= -.82956700E+03 E0= -.82956700E+03  d E =-.829567E+03  mag=     1.0000
  27 F= -.82967433E+03 E0= -.82967433E+03  d E =-.829674E+03  mag=     1.0000
  28 F= -.82963158E+03 E0= -.82963158E+03  d E =-.829632E+03  mag=     1.0000
  29 F= -.82970414E+03 E0= -.82970414E+03  d E =-.829704E+03  mag=     1.0000
  30 F= -.82969192E+03 E0= -.82969192E+03  d E =-.829692E+03  mag=     1.0000
  31 F= -.82963945E+03 E0= -.82963945E+03  d E =-.829639E+03  mag=     1.0000
  32 F= -.82970737E+03 E0= -.82970737E+03  d E =-.829707E+03  mag=     1.0000
  33 F= -.82955114E+03 E0= -.82955114E+03  d E =-.829551E+03  mag=     1.0000
  34 F= -.82970267E+03 E0= -.82970267E+03  d E =-.829703E+03  mag=     1.0000
  35 F= -.82965537E+03 E0= -.82965537E+03  d E =-.829655E+03  mag=     1.0000
  36 F= -.82973144E+03 E0= -.82973144E+03  d E =-.829731E+03  mag=     1.0000
  37 F= -.82968942E+03 E0= -.82968942E+03  d E =-.829689E+03  mag=     1.0000
  38 F= -.82974832E+03 E0= -.82974832E+03  d E =-.829748E+03  mag=     1.0000
  39 F= -.82974072E+03 E0= -.82974072E+03  d E =-.829741E+03  mag=     1.0000
  40 F= -.82971729E+03 E0= -.82971729E+03  d E =-.829717E+03  mag=     1.0000
  41 F= -.82975733E+03 E0= -.82975733E+03  d E =-.829757E+03  mag=     1.0000
  42 F= -.82971183E+03 E0= -.82971183E+03  d E =-.829712E+03  mag=     1.0000
  43 F= -.82976687E+03 E0= -.82976687E+03  d E =-.829767E+03  mag=     1.0000
  44 F= -.82976563E+03 E0= -.82976563E+03  d E =-.829766E+03  mag=     1.0000
  45 F= -.82974820E+03 E0= -.82974820E+03  d E =-.829748E+03  mag=     1.0000
  46 F= -.82974664E+03 E0= -.82974664E+03  d E =-.829747E+03  mag=     1.0000
  47 F= -.82966134E+03 E0= -.82966134E+03  d E =-.829661E+03  mag=     1.0000
  48 F= -.82976829E+03 E0= -.82976829E+03  d E =-.829768E+03  mag=     1.0000
  49 F= -.82970332E+03 E0= -.82970332E+03  d E =-.829703E+03  mag=     1.0000
  50 F= -.82977829E+03 E0= -.82977829E+03  d E =-.829778E+03  mag=     1.0000
  51 F= -.82973993E+03 E0= -.82973993E+03  d E =-.829740E+03  mag=     1.0000
  52 F= -.82978951E+03 E0= -.82978951E+03  d E =-.829790E+03  mag=     1.0000
  53 F= -.82978544E+03 E0= -.82978544E+03  d E =-.829785E+03  mag=     1.0000
  54 F= -.82978221E+03 E0= -.82978221E+03  d E =-.829782E+03  mag=     1.0000
  55 F= -.82976163E+03 E0= -.82976163E+03  d E =-.829762E+03  mag=     1.0000
  56 F= -.82979282E+03 E0= -.82979282E+03  d E =-.829793E+03  mag=     1.0000
  57 F= -.82975391E+03 E0= -.82975391E+03  d E =-.829754E+03  mag=     1.0000
  58 F= -.82980208E+03 E0= -.82980208E+03  d E =-.829802E+03  mag=     1.0000
  59 F= -.82976783E+03 E0= -.82976783E+03  d E =-.829768E+03  mag=     1.0000
   1 F= -.82980210E+03 E0= -.82980210E+03  d E =-.143239E-18  mag=     1.0000

       N       E                     dE             d eps       ncg     rms          rms(c)
...
DAV:   4    -0.829795245203E+03    0.43552E-01   -0.12315E+00  1784   0.400E+00    0.175E+00
DAV:   5    -0.829801873095E+03   -0.66279E-02   -0.24564E-01  1608   0.148E+00    0.102E+00
DAV:   6    -0.829804337250E+03   -0.24642E-02   -0.58115E-02  1432   0.718E-01    0.495E-01
DAV:   7    -0.829802434636E+03    0.19026E-02   -0.12935E-02  1344   0.534E-01    0.382E-01
DAV:   8    -0.829802079937E+03    0.35470E-03   -0.63727E-03  1664   0.318E-01    0.204E-01
DAV:   9    -0.829802095352E+03   -0.15415E-04   -0.15286E-03  1232   0.122E-01
   1 F= -.82980210E+03 E0= -.82980210E+03  d E =-.143239E-18  mag=     1.0000

  free  energy   TOTEN  =      -829.80209535 eV
  energy  without entropy=     -829.80209535  energy(sigma->0) =     -829.80209535
```

It has 1 electron more than the nominal charges would give. It started from PET-MAD's structure, with the bonds round one or two ions bent to hold the extra charge, slightly shaken. In 61 steps F fell by 1.14 eV, E0 ended at −829.8021 eV, and the largest force ended at 0.194 eV/Å. The relaxation hadn't ended, with about 0.07 eV still to gain, so the energy is an upper bound. The cell's moment is 1.00 μB. The relaxation and the second sampling of k took 101 min of wall time on 16 CPU cores.

Its atoms are H 1, N 2 to 13, O 14 to 61, Ag 62 to 70 and In 71 to 79. These are the relaxed atoms nearest to the defect, and any others that moved far or hold much spin, with the moments that VASP found in their spheres.

| Atom | From the defect (Å) | Offset x, y, z (Å) | Moved (Å) | Moment (μB) |
|---|---|---|---|---|
| H1 (the defect's) | 0.00 | 0.00 0.00 0.00 |  | 0.00 |
| O31 | 0.99 | −0.04 −0.03 −0.99 | 0.37 | 0.00 |
| O46 | 1.75 | 0.29 1.01 1.40 | 0.12 | 0.00 |
| O54 | 2.51 | 1.55 −1.90 0.54 | 0.15 | 0.00 |
| In75 | 2.55 | 0.09 2.02 −1.55 | 0.28 | 0.00 |
| N7 | 2.68 | −0.40 0.98 2.46 | 0.11 | 0.00 |
| O38 | 2.71 | −1.86 −1.89 0.58 | 0.12 | 0.00 |
| In76 | 2.78 | −1.75 −1.38 −1.66 | 0.10 | 0.00 |
| In79 | 2.84 | 1.75 −1.37 −1.77 | 0.23 | 0.03 |
| O37 | 3.00 | −0.96 −0.06 2.85 | 0.10 | 0.00 |
| O17 | 3.19 | −0.02 −2.55 −1.93 | 0.11 | 0.01 |
| O40 | 3.38 | −1.58 2.91 −0.66 | 0.17 | 0.00 |
| N8 | 3.45 | 1.29 −3.10 0.83 | 0.12 | 0.00 |
| O30 | 3.52 | −2.95 1.42 1.28 | 0.46 | 0.00 |
| O51 | 3.93 | 1.20 −0.54 −3.71 | 0.40 | 0.09 |
| Ag70 | 4.10 | 0.44 −1.75 3.68 | 0.42 | 0.00 |
| Ag66 | 4.33 | −1.84 3.57 1.62 | 0.35 | 0.00 |
| N13 | 4.39 | 1.64 0.67 −4.02 | 0.32 | 0.34 |
| O21 | 4.89 | −4.27 0.06 2.38 | 0.50 | 0.00 |
| In71 | 4.92 | −0.08 −4.59 −1.76 | 0.32 | 0.00 |
| O18 | 5.38 | −1.58 −2.98 4.19 | 0.58 | 0.00 |
| Ag67 | 5.41 | −3.66 −1.91 3.50 | 0.39 | 0.00 |
| O48 | 5.41 | 0.96 −0.09 5.32 | 0.24 | 0.18 |
| O32 | 5.44 | −1.17 0.77 −5.26 | 0.34 | 0.00 |
| O57 | 5.93 | 1.08 4.58 3.60 | 0.34 | 0.00 |

VASP's levels round the last filled one were these, in eV.

```
 spin component 1
 k-point     1 :       0.1880    0.2700    0.1670
  band No.  band energies     occupation
    278       2.7852      1.00000
    279       2.8724      1.00000
    280       2.9143      1.00000
    281       2.9533      1.00000
    282       3.0655      1.00000
    283       4.0088      1.00000
    284       5.2065      0.00000
    285       5.2356      0.00000
    286       5.3734      0.00000
    287       5.4054      0.00000
    288       5.4917      0.00000
    289       5.6291      0.00000
 spin component 2
 k-point     1 :       0.1880    0.2700    0.1670
  band No.  band energies     occupation
    277       2.7611      1.00000
    278       2.7903      1.00000
    279       2.8812      1.00000
    280       2.9253      1.00000
    281       2.9560      1.00000
    282       3.0997      1.00000
    283       5.0981      0.00000
    284       5.2279      0.00000
    285       5.3477      0.00000
    286       5.4058      0.00000
    287       5.4901      0.00000
    288       5.5802      0.00000
```

The mean potential at the atoms differs from the perfect cell's so that −0.050 eV is added to each, and the perfect cell's highest filled level, 2.947 eV, is taken away. The shares are from VASP's projections on the atoms.

| Spin | Band | Level (eV) | Filling | Atoms spanned | Largest shares |
|---|---|---|---|---|---|
| up | 283 | 1.01 | 1.00 | 5.6 | N13 30%, O48 22%, O51 14% |
| up | 284 | 2.21 | 0.00 | 34 | N8 8%, N5 6%, N9 4% |
| down | 282 | 0.10 | 1.00 | 6.5 | Ag68 31%, Ag70 20%, O48 11% |
| down | 283 | 2.10 | 0.00 | 42.7 | In79 6%, N13 5%, In76 4% |

E_defect − E_perfect = −829.8021 − (−826.0454) = −3.757 eV.

With the second sampling of k the same atoms gave this.

```
   1 F= -.82976516E+03 E0= -.82976516E+03  d E =-.118428E-32  mag=     1.0000
```

There the difference is −829.7652 − (−825.9976) = −3.768 eV. The error bar is √(0.011² + 0.068²), which is rounded to 0.07 eV.

Against the pure elements, with E_F = 0, E_f = −3.757 − (−3.410) = −0.35 ± 0.07 eV. It becomes −0.35 − (−1.65) = 1.30 eV when O-rich and −0.35 − (−1.48) = 1.14 eV when O-poor.

##### Charge −1, started in void 1, away from the host's anions

VASP printed this energy after each step of the relaxation, in eV, and then these last iterations.

```
   1 F= -.82154956E+03 E0= -.82154956E+03  d E =-.582242E-18
   1 F= -.82108127E+03 E0= -.82108127E+03  d E =-.821081E+03
   2 F= -.82206772E+03 E0= -.82206772E+03  d E =-.822068E+03
   3 F= -.82275151E+03 E0= -.82275151E+03  d E =-.822752E+03
   4 F= -.82311142E+03 E0= -.82311142E+03  d E =-.823111E+03
   5 F= -.82305441E+03 E0= -.82305441E+03  d E =-.823054E+03
   6 F= -.82322488E+03 E0= -.82322488E+03  d E =-.823225E+03
   7 F= -.82314101E+03 E0= -.82314101E+03  d E =-.823141E+03
   8 F= -.82332391E+03 E0= -.82332391E+03  d E =-.823324E+03
   9 F= -.82329850E+03 E0= -.82329850E+03  d E =-.823299E+03
  10 F= -.82338948E+03 E0= -.82338948E+03  d E =-.823389E+03
  11 F= -.82340281E+03 E0= -.82340281E+03  d E =-.823403E+03
  12 F= -.82296503E+03 E0= -.82296503E+03  d E =-.822965E+03
  13 F= -.82334315E+03 E0= -.82334315E+03  d E =-.823343E+03
  14 F= -.82344404E+03 E0= -.82344404E+03  d E =-.823444E+03
  15 F= -.82339102E+03 E0= -.82339102E+03  d E =-.823391E+03
  16 F= -.82347994E+03 E0= -.82347994E+03  d E =-.823480E+03
  17 F= -.82348577E+03 E0= -.82348577E+03  d E =-.823486E+03
  18 F= -.82338256E+03 E0= -.82338256E+03  d E =-.823383E+03
  19 F= -.82351008E+03 E0= -.82351008E+03  d E =-.823510E+03
  20 F= -.82344127E+03 E0= -.82344127E+03  d E =-.823441E+03
  21 F= -.82352795E+03 E0= -.82352795E+03  d E =-.823528E+03
  22 F= -.82353020E+03 E0= -.82353020E+03  d E =-.823530E+03
  23 F= -.82342427E+03 E0= -.82342427E+03  d E =-.823424E+03
  24 F= -.82354330E+03 E0= -.82354330E+03  d E =-.823543E+03
  25 F= -.82344150E+03 E0= -.82344150E+03  d E =-.823441E+03
  26 F= -.82356053E+03 E0= -.82356053E+03  d E =-.823561E+03
  27 F= -.82353198E+03 E0= -.82353198E+03  d E =-.823532E+03
  28 F= -.82357875E+03 E0= -.82357875E+03  d E =-.823579E+03
  29 F= -.82358273E+03 E0= -.82358273E+03  d E =-.823583E+03
  30 F= -.82351945E+03 E0= -.82351945E+03  d E =-.823519E+03
  31 F= -.82359089E+03 E0= -.82359089E+03  d E =-.823591E+03
  32 F= -.82352119E+03 E0= -.82352119E+03  d E =-.823521E+03
  33 F= -.82360674E+03 E0= -.82360674E+03  d E =-.823607E+03
  34 F= -.82360388E+03 E0= -.82360388E+03  d E =-.823604E+03
  35 F= -.82357079E+03 E0= -.82357079E+03  d E =-.823571E+03
  36 F= -.82361940E+03 E0= -.82361940E+03  d E =-.823619E+03
  37 F= -.82360182E+03 E0= -.82360182E+03  d E =-.823602E+03
  38 F= -.82358445E+03 E0= -.82358445E+03  d E =-.823584E+03
  39 F= -.82350476E+03 E0= -.82350476E+03  d E =-.823505E+03
  40 F= -.82362198E+03 E0= -.82362198E+03  d E =-.823622E+03
  41 F= -.82358456E+03 E0= -.82358456E+03  d E =-.823585E+03
  42 F= -.82364279E+03 E0= -.82364279E+03  d E =-.823643E+03
  43 F= -.82365311E+03 E0= -.82365311E+03  d E =-.823653E+03
  44 F= -.82359683E+03 E0= -.82359683E+03  d E =-.823597E+03
  45 F= -.82366683E+03 E0= -.82366683E+03  d E =-.823667E+03
  46 F= -.82367524E+03 E0= -.82367524E+03  d E =-.823675E+03
  47 F= -.82362037E+03 E0= -.82362037E+03  d E =-.823620E+03
  48 F= -.82368000E+03 E0= -.82368000E+03  d E =-.823680E+03
  49 F= -.82368565E+03 E0= -.82368565E+03  d E =-.823686E+03
  50 F= -.82360080E+03 E0= -.82360080E+03  d E =-.823601E+03
  51 F= -.82371058E+03 E0= -.82371058E+03  d E =-.823711E+03
  52 F= -.82368939E+03 E0= -.82368939E+03  d E =-.823689E+03
  53 F= -.82372181E+03 E0= -.82372181E+03  d E =-.823722E+03
  54 F= -.82373141E+03 E0= -.82373141E+03  d E =-.823731E+03
  55 F= -.82370044E+03 E0= -.82370044E+03  d E =-.823700E+03
  56 F= -.82372617E+03 E0= -.82372617E+03  d E =-.823726E+03
  57 F= -.82370427E+03 E0= -.82370427E+03  d E =-.823704E+03
  58 F= -.82373088E+03 E0= -.82373088E+03  d E =-.823731E+03
  59 F= -.82367516E+03 E0= -.82367516E+03  d E =-.823675E+03
   1 F= -.82373086E+03 E0= -.82373086E+03  d E =-.315984E-18

       N       E                     dE             d eps       ncg     rms          rms(c)
...
DAV:   4    -0.823731711048E+03   -0.11836E-01   -0.10004E+00   800   0.316E+00    0.156E+00
DAV:   5    -0.823731496906E+03    0.21414E-03   -0.18075E-01   736   0.125E+00    0.901E-01
DAV:   6    -0.823732668844E+03   -0.11719E-02   -0.40111E-02   696   0.636E-01    0.444E-01
DAV:   7    -0.823730981248E+03    0.16876E-02   -0.84064E-03   664   0.372E-01    0.239E-01
DAV:   8    -0.823730899239E+03    0.82009E-04   -0.47440E-03   712   0.224E-01    0.111E-01
DAV:   9    -0.823730858826E+03    0.40412E-04   -0.11567E-03   616   0.112E-01
   1 F= -.82373086E+03 E0= -.82373086E+03  d E =-.315984E-18

  free  energy   TOTEN  =      -823.73085883 eV
  energy  without entropy=     -823.73085883  energy(sigma->0) =     -823.73085883
```

It has 2 electrons more than the nominal charges would give. It started from the perfect crystal's positions, slightly shaken. In 61 steps F fell by 2.18 eV, E0 ended at −823.7309 eV, and the largest force ended at 0.281 eV/Å. The relaxation hadn't ended, with about 0.15 eV still to gain, so the energy is an upper bound. Its electrons are even in number, and this run had no unpaired spins. The relaxation and the second sampling of k took 60 min of wall time on 16 CPU cores.

Its atoms are H 1, N 2 to 13, O 14 to 61, Ag 62 to 70 and In 71 to 79. These are the relaxed atoms nearest to the defect, and any others that moved far.

| Atom | From the defect (Å) | Offset x, y, z (Å) | Moved (Å) |
|---|---|---|---|
| H1 (the defect's) | 0.00 | 0.00 0.00 0.00 |  |
| In77 | 1.91 | 1.51 −1.00 0.58 | 0.28 |
| In74 | 2.02 | −1.62 −1.00 0.68 | 0.19 |
| O33 | 2.38 | −1.80 0.98 1.20 | 0.25 |
| O43 | 2.41 | −0.11 −2.40 0.20 | 0.44 |
| O49 | 2.43 | 1.83 0.93 1.30 | 0.38 |
| In73 | 2.58 | 0.01 2.14 1.45 | 0.25 |
| O45 | 2.73 | −2.19 −0.31 −1.59 | 0.46 |
| O50 | 2.74 | 1.56 1.02 −2.01 | 0.72 |
| N6 | 2.89 | −1.45 0.20 −2.49 | 0.15 |
| O61 | 2.90 | 1.87 −1.14 −1.90 | 0.68 |
| O19 | 2.99 | 0.00 2.89 −0.76 | 0.18 |
| O60 | 3.04 | −0.15 −0.51 3.00 | 0.20 |
| N10 | 3.23 | 2.03 −0.03 −2.51 | 0.20 |
| O41 | 3.28 | −0.69 −0.55 −3.16 | 0.33 |
| In75 | 4.15 | −0.08 −3.68 1.93 | 0.33 |
| Ag64 | 4.44 | 0.49 2.45 −3.67 | 0.41 |
| O57 | 4.47 | 2.67 0.00 −3.59 | 0.43 |
| O42 | 4.77 | −2.04 −4.28 −0.49 | 0.35 |
| O28 | 4.81 | 3.64 −0.39 3.12 | 0.39 |
| Ag68 | 5.00 | 3.82 −2.58 −1.95 | 0.54 |
| O29 | 5.11 | 4.79 −0.20 −1.76 | 0.42 |
| O23 | 5.11 | 2.22 0.29 4.59 | 0.32 |
| Ag69 | 5.21 | 1.68 −2.02 4.50 | 0.51 |

VASP's levels round the last filled one were these, in eV.

```
 k-point     1 :       0.1880    0.2700    0.1670
  band No.  band energies     occupation
    278       2.7189      2.00000
    279       2.7855      2.00000
    280       2.8843      2.00000
    281       2.9181      2.00000
    282       3.0093      2.00000
    283       3.1939      2.00000
    284       5.1074      0.00000
    285       5.3195      0.00000
    286       5.3724      0.00000
    287       5.4272      0.00000
    288       5.5175      0.00000
    289       5.5652      0.00000
```

The mean potential at the atoms differs from the perfect cell's so that −0.013 eV is added to each, and the perfect cell's highest filled level, 2.947 eV, is taken away. The shares are from VASP's projections on the atoms.

| Band | Level (eV) | Filling | Atoms spanned | Largest shares |
|---|---|---|---|---|
| 283 | 0.23 | 1.00 | 9.6 | O43 19%, H1 17%, O49 13% |
| 284 | 2.15 | 0.00 | 5.9 | N5 34%, O19 15%, O16 14% |

VASP's potentials at the atoms were these, in eV.

```
       1 -33.2020       2 -74.5393       3 -74.5477       4 -74.9920       5 -75.2451
       6 -74.4303       7 -74.5609       8 -74.9831       9 -74.9569      10 -74.6162
      11 -74.4695      12 -74.7651      13 -74.8352      14 -76.3754      15 -74.2448
      16 -77.2501      17 -74.2354      18 -76.5074      19 -77.2485      20 -76.5567
      21 -76.5735      22 -76.7545      23 -77.0948      24 -74.8015      25 -76.6085
      26 -77.2459      27 -74.7148      28 -76.9816      29 -76.4733      30 -76.4581
      31 -74.3324      32 -76.9374      33 -74.0552      34 -76.4476      35 -76.9007
      36 -76.6589      37 -76.6644      38 -76.8451      39 -77.0033      40 -74.4837
      41 -76.4514      42 -76.9672      43 -74.2232      44 -76.8913      45 -76.3653
      46 -76.5130      47 -74.1226      48 -76.8018      49 -74.0562      50 -76.5742
      51 -76.7856      52 -76.6233      53 -76.4988      54 -77.0160      55 -76.7810
      56 -74.5940      57 -76.6192      58 -76.7466      59 -74.6953      60 -76.6917
      61 -76.7909      62 -78.3884      63 -78.4793      64 -78.3560      65 -78.1369
      66 -78.1195      67 -78.5108      68 -78.2605      69 -78.1255      70 -78.1526
      71-102.0905      72-102.0583      73-102.0238      74-101.9673      75-101.7711
      76-101.7834      77-101.9298      78-102.0323      79-101.7426
```

The point-charge model gives +0.188 eV for the images. Beyond 5.08 Å the 36 far atoms' potentials differ from the model's by −0.020 V, with a scatter of 0.153 V. So E_corr = 0.188 − (−1)(−0.020) = +0.168 eV.

E_defect − E_perfect = −823.7309 − (−826.0454) = 2.315 eV.

With the second sampling of k the same atoms gave this.

```
   1 F= -.82371099E+03 E0= -.82371099E+03  d E =-.801959E-39
```

There the difference is −823.7110 − (−825.9976) = 2.287 eV. The error bar is √(0.028² + 0.153² + 0.147²), which is rounded to 0.22 eV.

Against the pure elements, with E_F = 0, E_f = 2.315 + (0.168) − (−3.410) + (−1)(2.064) = 3.83 ± 0.22 eV. It becomes 3.83 − (−1.65) = 5.48 eV when O-rich and 3.83 − (−1.48) = 5.31 eV when O-poor.

##### Charge −1, another start

VASP printed this energy after each step of the relaxation, in eV, and then these last iterations.

```
   1 F= -.82383732E+03 E0= -.82383595E+03  d E =-.274669E-02
   1 F= -.82130998E+03 E0= -.82130998E+03  d E =-.821310E+03
   2 F= -.82409770E+03 E0= -.82409770E+03  d E =-.824098E+03
   3 F= -.82129166E+03 E0= -.82129166E+03  d E =-.821292E+03
   4 F= -.82410703E+03 E0= -.82410703E+03  d E =-.824107E+03
   5 F= -.82300590E+03 E0= -.82300590E+03  d E =-.823006E+03
   6 F= -.82413699E+03 E0= -.82413699E+03  d E =-.824137E+03
   7 F= -.82316121E+03 E0= -.82316121E+03  d E =-.823161E+03
   8 F= -.82420138E+03 E0= -.82420138E+03  d E =-.824201E+03
   9 F= -.82340049E+03 E0= -.82340049E+03  d E =-.823400E+03
  10 F= -.82424523E+03 E0= -.82424523E+03  d E =-.824245E+03
  11 F= -.82378297E+03 E0= -.82378297E+03  d E =-.823783E+03
  12 F= -.82433313E+03 E0= -.82433313E+03  d E =-.824333E+03
  13 F= -.82404858E+03 E0= -.82404858E+03  d E =-.824049E+03
  14 F= -.82435375E+03 E0= -.82435375E+03  d E =-.824354E+03
  15 F= -.82402759E+03 E0= -.82402759E+03  d E =-.824028E+03
  16 F= -.82438825E+03 E0= -.82438825E+03  d E =-.824388E+03
  17 F= -.82427122E+03 E0= -.82427122E+03  d E =-.824271E+03
  18 F= -.82439155E+03 E0= -.82439155E+03  d E =-.824392E+03
  19 F= -.82427008E+03 E0= -.82427008E+03  d E =-.824270E+03
  20 F= -.82441931E+03 E0= -.82441931E+03  d E =-.824419E+03
  21 F= -.82426914E+03 E0= -.82426914E+03  d E =-.824269E+03
  22 F= -.82442249E+03 E0= -.82442249E+03  d E =-.824422E+03
  23 F= -.82430917E+03 E0= -.82430917E+03  d E =-.824309E+03
  24 F= -.82443546E+03 E0= -.82443546E+03  d E =-.824435E+03
  25 F= -.82436289E+03 E0= -.82436289E+03  d E =-.824363E+03
  26 F= -.82444362E+03 E0= -.82444362E+03  d E =-.824444E+03
  27 F= -.82441794E+03 E0= -.82441794E+03  d E =-.824418E+03
  28 F= -.82445501E+03 E0= -.82445501E+03  d E =-.824455E+03
  29 F= -.82445738E+03 E0= -.82445738E+03  d E =-.824457E+03
  30 F= -.82444516E+03 E0= -.82444516E+03  d E =-.824445E+03
  31 F= -.82443362E+03 E0= -.82443362E+03  d E =-.824434E+03
  32 F= -.82436776E+03 E0= -.82436776E+03  d E =-.824368E+03
  33 F= -.82446410E+03 E0= -.82446410E+03  d E =-.824464E+03
  34 F= -.82439889E+03 E0= -.82439889E+03  d E =-.824399E+03
  35 F= -.82447928E+03 E0= -.82447928E+03  d E =-.824479E+03
  36 F= -.82448041E+03 E0= -.82448041E+03  d E =-.824480E+03
  37 F= -.82445714E+03 E0= -.82445714E+03  d E =-.824457E+03
  38 F= -.82449181E+03 E0= -.82449181E+03  d E =-.824492E+03
  39 F= -.82446934E+03 E0= -.82446934E+03  d E =-.824469E+03
  40 F= -.82449795E+03 E0= -.82449795E+03  d E =-.824498E+03
  41 F= -.82449913E+03 E0= -.82449913E+03  d E =-.824499E+03
  42 F= -.82448836E+03 E0= -.82448836E+03  d E =-.824488E+03
  43 F= -.82449286E+03 E0= -.82449286E+03  d E =-.824493E+03
  44 F= -.82441316E+03 E0= -.82441316E+03  d E =-.824413E+03
  45 F= -.82450294E+03 E0= -.82450294E+03  d E =-.824503E+03
  46 F= -.82447043E+03 E0= -.82447043E+03  d E =-.824470E+03
  47 F= -.82450921E+03 E0= -.82450921E+03  d E =-.824509E+03
  48 F= -.82450779E+03 E0= -.82450779E+03  d E =-.824508E+03
  49 F= -.82449684E+03 E0= -.82449684E+03  d E =-.824497E+03
  50 F= -.82449429E+03 E0= -.82449429E+03  d E =-.824494E+03
  51 F= -.82446671E+03 E0= -.82446671E+03  d E =-.824467E+03
  52 F= -.82450761E+03 E0= -.82450761E+03  d E =-.824508E+03
  53 F= -.82448530E+03 E0= -.82448530E+03  d E =-.824485E+03
  54 F= -.82451438E+03 E0= -.82451438E+03  d E =-.824514E+03
   1 F= -.82451427E+03 E0= -.82451427E+03  d E =-.651686E-19

       N       E                     dE             d eps       ncg     rms          rms(c)
DAV:   1    -0.824514667437E+03   -0.82451E+03   -0.45701E-03   864   0.317E-01    0.133E-01
DAV:   2    -0.824514321628E+03    0.34581E-03   -0.40264E-03   760   0.206E-01    0.802E-02
DAV:   3    -0.824514265494E+03    0.56134E-04   -0.11315E-03   400   0.776E-02    0.309E-02
DAV:   4    -0.824514269504E+03   -0.40095E-05   -0.13340E-04   320   0.464E-02
   1 F= -.82451427E+03 E0= -.82451427E+03  d E =-.651686E-19

  free  energy   TOTEN  =      -824.51426950 eV
  energy  without entropy=     -824.51426950  energy(sigma->0) =     -824.51426950
```

It started from PET-MAD's structure, slightly shaken. In 56 steps F fell by 0.68 eV, E0 ended at −824.5143 eV, and the largest force ended at 0.149 eV/Å. Its electrons are even in number, and this run had no unpaired spins. The relaxation and the second sampling of k took 60 min of wall time on 16 CPU cores.

Its atoms are H 1, N 2 to 13, O 14 to 61, Ag 62 to 70 and In 71 to 79. These are the relaxed atoms nearest to the defect, and any others that moved far.

| Atom | From the defect (Å) | Offset x, y, z (Å) | Moved (Å) |
|---|---|---|---|
| H1 (the defect's) | 0.00 | 0.00 0.00 0.00 |  |
| O31 | 0.99 | −0.03 −0.04 −0.99 | 0.42 |
| O46 | 1.77 | 0.32 0.99 1.43 | 0.20 |
| In75 | 2.54 | 0.07 1.99 −1.57 | 0.22 |
| O54 | 2.62 | 1.59 −1.98 0.61 | 0.14 |
| N7 | 2.70 | −0.39 0.98 2.48 | 0.16 |
| O38 | 2.75 | −1.88 −1.90 0.62 | 0.10 |
| In79 | 2.79 | 1.71 −1.44 −1.67 | 0.14 |
| In76 | 2.82 | −1.80 −1.42 −1.64 | 0.07 |
| O37 | 3.03 | −0.96 −0.06 2.87 | 0.09 |
| O17 | 3.21 | −0.05 −2.59 −1.90 | 0.11 |
| O40 | 3.36 | −1.58 2.89 −0.66 | 0.11 |
| O30 | 3.46 | −2.93 1.32 1.29 | 0.40 |
| O56 | 3.52 | 1.72 2.98 −0.75 | 0.12 |
| O14 | 3.63 | 3.33 0.78 1.22 | 0.36 |
| Ag70 | 3.89 | 0.43 −1.82 3.41 | 0.31 |
| O51 | 4.00 | 1.23 −0.59 −3.76 | 0.40 |
| Ag66 | 4.28 | −1.84 3.53 1.58 | 0.32 |
| O21 | 4.94 | −4.30 0.04 2.44 | 0.39 |
| Ag67 | 5.40 | −3.62 −1.94 3.50 | 0.38 |
| O18 | 5.40 | −1.54 −3.01 4.20 | 0.52 |
| Ag68 | 5.95 | 2.07 2.11 5.16 | 0.34 |
| O29 | 5.97 | −0.39 −3.77 −4.62 | 0.53 |
| O61 | 6.63 | 0.21 3.77 5.45 | 0.46 |

VASP's levels round the last filled one were these, in eV.

```
 k-point     1 :       0.1880    0.2700    0.1670
  band No.  band energies     occupation
    278       2.7712      2.00000
    279       2.8157      2.00000
    280       2.8902      2.00000
    281       2.9597      2.00000
    282       3.0079      2.00000
    283       5.0083      2.00000
    284       5.2714      0.00000
    285       5.3954      0.00000
    286       5.4661      0.00000
    287       5.5227      0.00000
    288       5.5882      0.00000
    289       5.7044      0.00000
```

The mean potential at the atoms differs from the perfect cell's so that −0.062 eV is added to each, and the perfect cell's highest filled level, 2.947 eV, is taken away. The shares are from VASP's projections on the atoms.

| Band | Level (eV) | Filling | Atoms spanned | Largest shares |
|---|---|---|---|---|
| 283 | 2.00 | 1.00 | 39 | In79 6%, N13 6%, In76 5% |
| 284 | 2.26 | 0.00 | 11.1 | N9 24%, O32 10%, O35 10% |

The orbital that holds the electron, or part of it, spans 39 atoms and lies near the conduction band's edge, so the electron has gone to the band. Another start for this charge left no carrier in a band, and that one counts as the defect's own state. Its cell's energy is 0.78 eV higher than this, so in this functional it is only metastable.

##### Its transition levels

Its lowest states cross where E_F = (−0.35 − (−2.84))/1 = 2.50 eV, from +1 to 0.

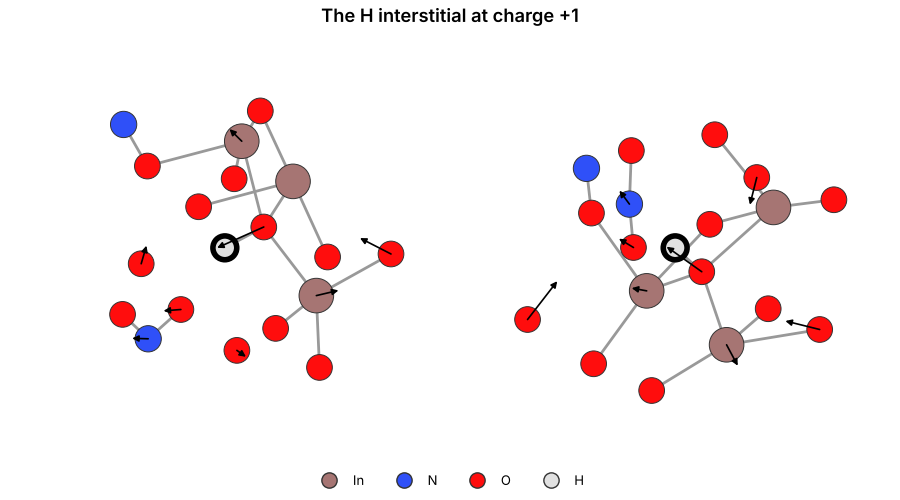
The relaxed atoms within 3.7 Å of the H interstitial at charge +1, in two views. The defect's own atom has a thick black ring. An arrow starts at an atom's new place and shows the move that brought it there, 3 times enlarged, where that is over 0.1 Å.

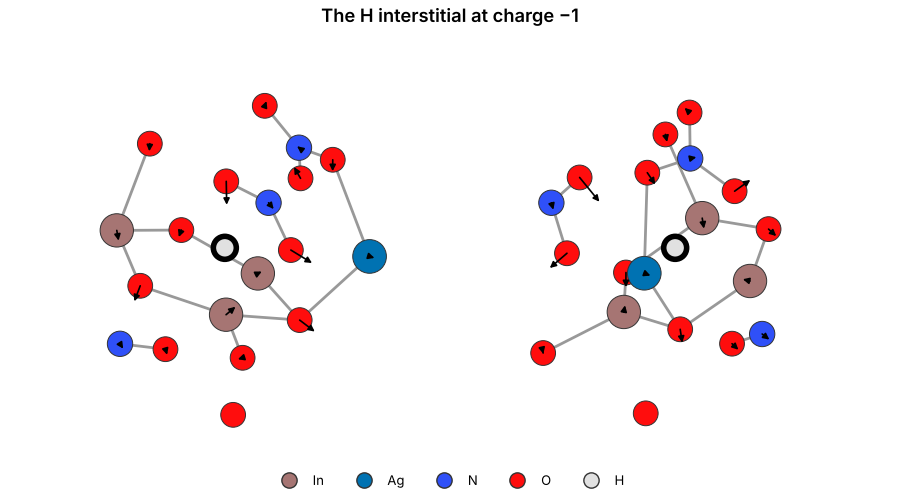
The relaxed atoms within 3.9 Å of the H interstitial at charge −1, in two views. The defect's own atom has a thick black ring. An arrow starts at an atom's new place and shows the move that brought it there, at true scale, where that is over 0.1 Å.

### All the dopants' energies

| Dopant | Charge | O-rich (eV) | O-poor (eV) | Error bar (eV) |
|---|---|---|---|---|
| Sr-on-Ag substitute | +1 | −2.76 | −3.26 | 0.09 |
| Zn-on-In substitute | −1 | 1.37 | 1.54 | 0.10 |
| F-on-O substitute | +1 | −0.98 | −1.14 | 0.15 |
| Zr-on-In substitute | +1 | −0.40 | −0.57 | 0.06 |
| Zr-on-In substitute | 0 | 2.03 | 1.86 | 0.01 |
| Zr-on-In substitute | −1 | 4.27 | 4.10 | 0.12 |
| Si-on-N substitute | 0 | 2.45 | 2.61 | 0.03 |
| Si-on-N substitute | −1 | 3.95 | 4.11 | 0.10 |
| H interstitial | +1 | −1.19 | −1.36 | 0.10 |
| H interstitial | 0 | 1.30 | 1.14 | 0.07 |
| H interstitial | −1 | 5.48 | 5.31 | 0.22 |

These are for a Fermi level at the valence band's top. A value that stays negative at the crystal's own Fermi level means that the dopant would alloy with it, or form a compound that wasn't counted.

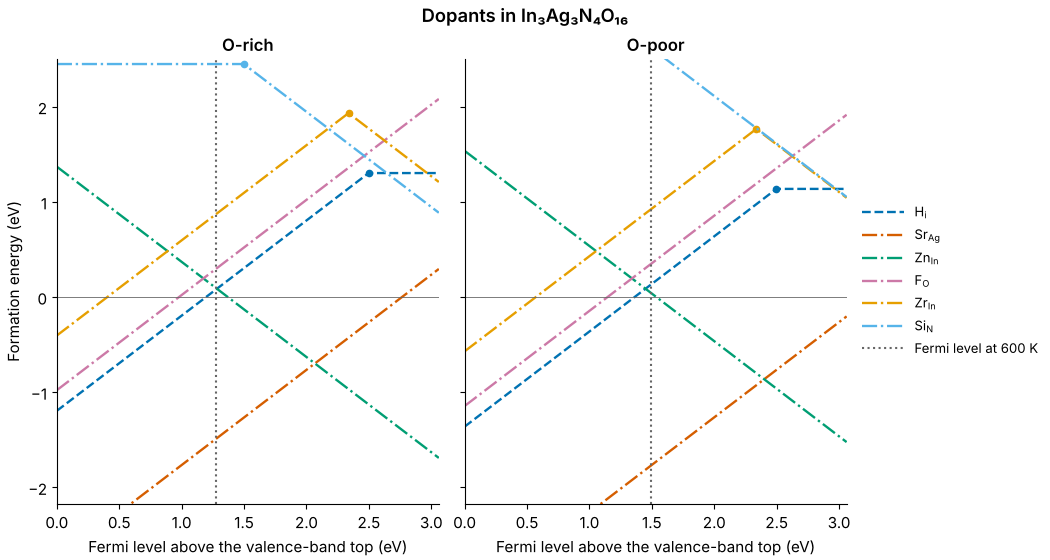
Each dopant's formation energy against the Fermi level, in the lowest of the charge states that gave an energy, under O-rich and O-poor conditions. A line's slope is the charge, and a dot is a transition level. Each dopant is as rich as its element and the binaries that were calculated allow, and its subscript is the site that it takes, or i between the sites. The dotted line is the Fermi level at which the undoped crystal is neutral at 600 K. Lines above 2.5 eV or below −2.2 eV are cut off.

| Dopant | Transition levels (eV above the valence band's top) |
|---|---|
| Sr-on-Ag substitute | +1 throughout, of the charges tried |
| Zn-on-In substitute | −1 throughout, of the charges tried |
| F-on-O substitute | +1 throughout, of the charges tried |
| Zr-on-In substitute | (+1/−1) at 2.34 ± 0.07 |
| Si-on-N substitute | (0/−1) at 1.50 ± 0.10; at 0 the hole is mainly on a host Ag |
| H interstitial | (+1/0) at 2.50 ± 0.12; at 0 the electron is mainly on a host N |

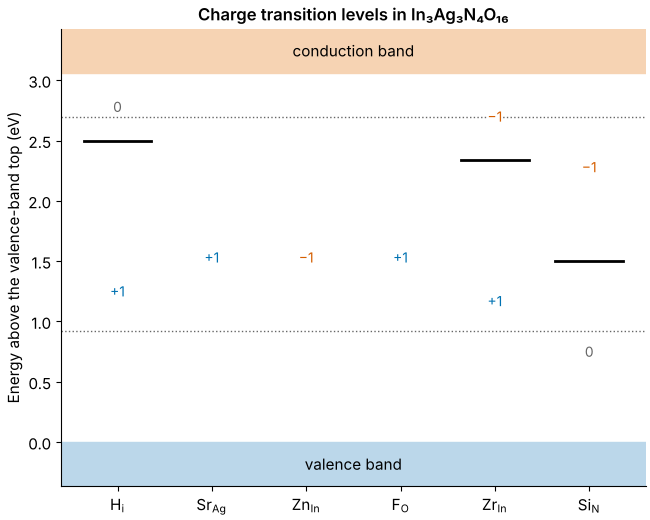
Each dopant's transition levels in the gap, as black bars, with the charge that it takes for a Fermi level between them. Only some charges were tried, so a level can be missing, most of all for a dear defect. One without a bar keeps one of those charges across the gap, and a range too narrow for a label has none. The band edges are HSE06's, and the dotted lines are those of r²SCAN+rVV10.

### What doping would give

For each dopant the neutrality of the crystal was solved again, with 1.0×10¹⁸ of its atoms per cm³ put in whether or not they would dissolve. The native defects reach equilibrium with them at 600 K, and all are then frozen and cooled to 300 K. Where native defects are cheap they take up a dopant's charge, and the carriers stay near the undoped crystal's, which has under 1 holes and under 1 electrons per cm³ when O-rich and under 1 holes and under 1 electrons per cm³ when O-poor.

| Dopant | Condition | Fermi level at 600 K (eV) | Commonest native defect (cm⁻³) | Fermi level at 300 K (eV) | Free holes (cm⁻³) | Free electrons (cm⁻³) | Self-trapped carriers (cm⁻³) | The sought free carrier, middle 68% of 150 draws from the error bars |
|---|---|---|---|---|---|---|---|---|
| Sr-on-Ag substitute | O-rich | 1.87 | Ag-on-In antisite, 1.1×10¹⁸ | 1.82 | under 1 | under 1 | under 1 | electrons, under 1 to 2.6×10⁰ |
| Sr-on-Ag substitute | O-poor | 2.21 | Ag-on-In antisite, 9.9×10¹⁷ | 1.99 | under 1 | 1.8×10¹ | under 1 | electrons, under 1 to 3.2×10⁴ |
| Zn-on-In substitute | O-rich | 0.97 | N-on-In antisite, 5.0×10¹⁷ | 0.46 | 6.5×10¹² | under 1 | under 1 | holes, under 1 to 4.8×10¹³ |
| Zn-on-In substitute | O-poor | 1.14 | N-on-In antisite, 5.0×10¹⁷ | 1.30 | under 1 | under 1 | under 1 | holes, under 1 to 3.5×10⁴ |
| F-on-O substitute | O-rich | 1.87 | Ag-on-In antisite, 1.1×10¹⁸ | 1.82 | under 1 | under 1 | under 1 | electrons, under 1 to 2.6×10⁰ |
| F-on-O substitute | O-poor | 2.21 | Ag-on-In antisite, 9.9×10¹⁷ | 1.99 | under 1 | 1.8×10¹ | under 1 | electrons, under 1 to 3.2×10⁴ |
| Zr-on-In substitute | O-rich | 1.87 | Ag-on-In antisite, 1.1×10¹⁸ | 1.82 | under 1 | under 1 | under 1 | electrons, under 1 to 2.4×10⁰ |
| Zr-on-In substitute | O-poor | 2.20 | Ag-on-In antisite, 9.7×10¹⁷ | 2.28 | under 1 | 1.2×10⁶ | under 1 | electrons, 1.1×10⁴ to 2.7×10⁶ |
| Si-on-N substitute | O-rich | 1.15 | Ag-on-In antisite, 1.5×10¹⁷ | 1.32 | under 1 | under 1 | under 1 | holes, under 1 |
| Si-on-N substitute | O-poor | 1.26 | O vacancy, 1.6×10¹⁷ | 1.38 | under 1 | under 1 | under 1 | holes, under 1 |
| H interstitial | O-rich | 1.87 | Ag-on-In antisite, 1.1×10¹⁸ | 1.82 | under 1 | under 1 | under 1 | electrons, under 1 to 2.4×10⁰ |
| H interstitial | O-poor | 2.20 | Ag-on-In antisite, 9.9×10¹⁷ | 2.35 | under 1 | 1.9×10⁷ | under 1 | electrons, 4.1×10⁰ to 3.7×10⁷ |

### Limits

Each dopant was tried on one site, from one start for each charge, or from two spin states for a second carrier on an anion or in a d shell, and all of hydrogen's charges started from its neutral structure, and −1 was also started in the void furthest from the anions, where it may have bonded to a cation. One that would rather sit elsewhere, or pair with a native defect, could compensate itself, and that wasn't tested. The error bars leave out the cell's size and the functional.
